# Simulated properties of Ca5Mg4H14S2, polymorph F3

The nominal charges in Ca5Mg4H14S2 are Ca +2, Mg +2, H -1 and S -2. A structure search gave the polymorphs and their orderings their names. “The learned potential” is the interatomic potential of that search. Our DFT code, like VASP, is a plane-wave DFT code. These logs supplement a report on the compound, whose other calculations supply the inputs that aren't derived here.

F3-1, one ordering of polymorph F3, as relaxed in r²SCAN+rVV10 with no U, in fractional coordinates:
P1; a 7.321, b 8.899, c 9.748, α 79.5, β 78.1, γ 77.8
Ca 0.927 0.069 0.069
Ca 0.371 0.755 0.618
Ca 0.719 0.717 0.264
Ca 0.044 0.116 0.679
Ca 0.659 0.395 0.850
Ca 0.431 0.070 0.074
Ca 0.884 0.731 0.626
Ca 0.231 0.715 0.270
Ca 0.521 0.117 0.690
Ca 0.152 0.392 0.871
Mg 0.959 0.020 0.395
Mg 0.751 0.434 0.521
Mg 0.545 0.738 0.947
Mg 0.109 0.341 0.255
Mg 0.517 0.052 0.389
Mg 0.327 0.427 0.505
Mg 0.048 0.735 0.951
Mg 0.597 0.366 0.200
H 0.680 0.659 0.503
H 0.939 0.800 0.385
H 0.803 0.183 0.271
H 0.600 0.670 0.764
H 0.484 0.804 0.130
H 0.860 0.461 0.331
H 0.531 0.255 0.464
H 0.355 0.025 0.566
H 0.482 0.465 0.642
H 0.038 0.199 0.436
H 0.755 0.249 0.653
H 0.985 0.796 0.132
H 0.133 0.238 0.091
H 0.145 0.983 0.228
H 0.240 0.287 0.665
H 0.205 0.636 0.517
H 0.387 0.211 0.260
H 0.122 0.653 0.773
H 0.070 0.913 0.562
H 0.186 0.461 0.362
H 0.900 0.468 0.658
H 0.712 0.979 0.518
H 0.945 0.242 0.868
H 0.432 0.848 0.381
H 0.440 0.245 0.873
H 0.507 0.527 0.328
H 0.648 0.233 0.056
H 0.666 0.981 0.216
S 0.265 0.940 0.878
S 0.817 0.537 0.028
S 0.772 0.936 0.864
S 0.326 0.528 0.044
Ca has 7 to 9 H/S at 2.20–3.15 Å (uncounted ones from 2.54); Mg has 5 or 6 H/S at 1.84–2.84 Å (uncounted ones from 2.20).
By those neighbours, the Ca polyhedra share corners, edges and faces with one another and form a three-dimensional network; the Mg polyhedra share corners and edges with one another and form chains. All the bonds between cations and anions together form a three-dimensional network.

F3-5, an ordering of polymorph F3, as relaxed in r²SCAN+rVV10 with no U, in fractional coordinates:
P1; a 7.257, b 8.845, c 9.747, α 80.0, β 79.7, γ 78.3
Ca 0.933 0.069 0.063
Ca 0.079 0.340 0.235
Ca 0.372 0.755 0.626
Ca 0.718 0.719 0.273
Ca 0.040 0.115 0.681
Ca 0.659 0.390 0.849
Ca 0.441 0.068 0.064
Ca 0.884 0.730 0.628
Ca 0.233 0.720 0.273
Ca 0.159 0.390 0.854
Mg 0.950 0.021 0.401
Mg 0.737 0.424 0.527
Mg 0.550 0.733 0.950
Mg 0.509 0.053 0.397
Mg 0.323 0.429 0.503
Mg 0.050 0.732 0.952
Mg 0.590 0.368 0.200
Mg 0.522 0.118 0.692
H 0.674 0.660 0.512
H 0.938 0.803 0.387
H 0.823 0.202 0.261
H 0.607 0.662 0.769
H 0.488 0.804 0.131
H 0.834 0.471 0.346
H 0.541 0.264 0.469
H 0.370 0.030 0.579
H 0.473 0.473 0.647
H 0.013 0.202 0.454
H 0.732 0.240 0.664
H 0.988 0.797 0.133
H 0.156 0.220 0.050
H 0.143 0.002 0.236
H 0.249 0.281 0.659
H 0.204 0.639 0.519
H 0.395 0.211 0.261
H 0.117 0.652 0.774
H 0.074 0.911 0.565
H 0.175 0.473 0.362
H 0.900 0.459 0.663
H 0.713 0.990 0.526
H 0.944 0.240 0.864
H 0.431 0.853 0.387
H 0.448 0.234 0.852
H 0.498 0.534 0.327
H 0.649 0.231 0.054
H 0.677 0.986 0.226
S 0.269 0.934 0.876
S 0.828 0.527 0.036
S 0.767 0.935 0.861
S 0.333 0.525 0.039
Ca has 7 to 9 H/S at 2.13–3.05 Å (uncounted ones from 2.59); Mg has 5 to 7 H/S at 1.79–2.88 Å (uncounted ones from 2.32).
By those neighbours, the Ca polyhedra share corners, edges and faces with one another and form a three-dimensional network; the Mg polyhedra share corners and edges with one another and form sheets. All the bonds between cations and anions together form a three-dimensional network.

A calculation below may use another cell or other axes, or relax the structure again.

## Charges and bonding of Ca5Mg4H14S2 in polymorph F3

Values are weighted means over 2 orderings of this polymorph, ordering F3-1 (P1) (64%) and ordering F3-5 (P1) (36%), which together stand for 99% of its weight at 300 K. Each one's share includes the orderings that it stands for, which have no DFT of their own.

Bader's analysis divides space at the surfaces across which the electron density has no gradient, so that each nucleus has a basin. The basins were found in the density of all electrons, rebuilt from the projector-augmented waves, with the weights of Yu and Trinkle in critic2. The smooth valence density was then added up in them, since a grid can't resolve the cusps at the nuclei.

### Ordering F3-1 (P1)

The cell has 50 atoms, and these vectors in Å, which fix the axes x, y and z and all fractional coordinates: a₁ = (7.3213, 0.0024, 0.0140); a₂ = (1.8787, 8.6981, 0.0103); a₃ = (1.9835, 1.3721, 9.4448). The density is that of r²SCAN+rVV10 in VASP at 600 eV, on a 3×2×2 mesh of k-points, and is tabulated on a grid of 128×150×180 points.

```
       N       E                     dE             d eps       ncg     rms          rms(c)
DAV:   1    -0.313580598504E+03   -0.31358E+03   -0.70522E+00  2816   0.917E+00    0.261E+00
DAV:   2    -0.313566146262E+03    0.14452E-01   -0.63586E-01  3472   0.402E+00    0.194E+00
DAV:   3    -0.313537489027E+03    0.28657E-01   -0.55045E-02  3688   0.960E-01    0.169E+00
DAV:   4    -0.313528416572E+03    0.90725E-02   -0.17188E-02  3528   0.458E-01    0.470E-01
DAV:   5    -0.313526708025E+03    0.17085E-02   -0.14113E-02  3416   0.375E-01    0.209E-01
DAV:   6    -0.313526800977E+03   -0.92952E-04   -0.22953E-03  3448   0.172E-01    0.134E-01
DAV:   7    -0.313526774454E+03    0.26522E-04   -0.55612E-04  2632   0.546E-02    0.678E-02
DAV:   8    -0.313526739854E+03    0.34600E-04   -0.99274E-05  2768   0.412E-02    0.448E-02
DAV:   9    -0.313526728901E+03    0.10953E-04   -0.61564E-05  2704   0.311E-02
   1 F= -.31352673E+03 E0= -.31352673E+03  d E =-.462626E-14
```

This is critic2's table, with the atoms in order of atomic number. Volumes are in bohr³, each of 0.14818 Å³. The last column has the valence electrons in each basin, and the columns cp, ncp and mult, which label the sites, aren't used. Nor are Pop and Lap, the sums of the whole density and its Laplacian, which the cusps spoil.

```
* Integrated atomic properties
# Integrable properties 1 to 4
# Id   cp   ncp   Name  Z   mult     Volume            Pop             Lap          electrons
  1    1    1      H    1   --   7.00241456E+01  1.76080524E+00  8.26822019E-02  1.75399952E+00
  2    2    2      H    1   --   7.12403373E+01  1.75055427E+00 -4.90897732E-02  1.74493136E+00
  3    3    3      H    1   --   7.78508855E+01  1.80738584E+00  9.66293706E-02  1.79612309E+00
  4    4    4      H    1   --   7.51102534E+01  1.78028250E+00  4.27399107E-02  1.77312548E+00
  5    5    5      H    1   --   6.65983872E+01  1.76653883E+00 -1.78189764E-02  1.75907716E+00
  6    6    6      H    1   --   7.89479751E+01  1.81013203E+00  9.81323520E-02  1.79428993E+00
  7    7    7      H    1   --   7.51268337E+01  1.81444659E+00  2.22494436E-01  1.80184870E+00
  8    8    8      H    1   --   6.90324536E+01  1.75841486E+00 -4.19263983E-02  1.75033939E+00
  9    9    9      H    1   --   7.80446158E+01  1.79720337E+00  1.57495413E-01  1.78694549E+00
  10   10   10     H    1   --   8.43817806E+01  1.81186949E+00 -6.02007450E-01  1.79859602E+00
  11   11   11     H    1   --   6.84451379E+01  1.76946162E+00 -1.07225622E-01  1.76123481E+00
  12   12   12     H    1   --   7.00253178E+01  1.77033889E+00  4.02503710E-02  1.76207281E+00
  13   13   13     H    1   --   7.31901600E+01  1.76501358E+00 -2.58468174E-01  1.75750375E+00
  14   14   14     H    1   --   7.48516290E+01  1.76461870E+00  8.85565957E-02  1.75702276E+00
  15   15   15     H    1   --   7.20791266E+01  1.77172685E+00  9.27336913E-02  1.76384210E+00
  16   16   16     H    1   --   7.06419451E+01  1.76165416E+00 -8.56335477E-02  1.75376544E+00
  17   17   17     H    1   --   7.67222585E+01  1.82527363E+00 -1.49292983E-01  1.81073704E+00
  18   18   18     H    1   --   7.56032131E+01  1.77828028E+00 -7.48959081E-02  1.77118752E+00
  19   19   19     H    1   --   7.18620746E+01  1.75676140E+00 -3.42816421E-04  1.75022216E+00
  20   20   20     H    1   --   7.68455851E+01  1.81089703E+00 -9.84986248E-02  1.79386348E+00
  21   21   21     H    1   --   8.18080125E+01  1.75638969E+00  4.76207734E-01  1.75011714E+00
  22   22   22     H    1   --   7.78408298E+01  1.79597672E+00 -5.56865781E-02  1.78488778E+00
  23   23   23     H    1   --   6.54051119E+01  1.71911173E+00 -2.16942804E-01  1.71912261E+00
  24   24   24     H    1   --   7.65998443E+01  1.75299186E+00 -1.10200843E-01  1.74793552E+00
  25   25   25     H    1   --   6.56724343E+01  1.72293244E+00 -1.79584506E-01  1.72294886E+00
  26   26   26     H    1   --   7.51449844E+01  1.80123994E+00 -4.93584898E-02  1.79034202E+00
  27   27   27     H    1   --   6.38471168E+01  1.75111242E+00  1.01280180E-01  1.74390489E+00
  28   28   28     H    1   --   6.72119242E+01  1.75661843E+00 -1.06060197E-01  1.74951875E+00
  29   29   29     Mg   12  --   4.14087408E+01  1.05331912E+01  5.06965650E-01  3.98964493E-01
  30   30   30     Mg   12  --   4.29002160E+01  1.05257924E+01 -2.86387874E-01  3.86905305E-01
  31   31   31     Mg   12  --   3.76572241E+01  1.02823636E+01  3.66443202E-02  3.71348270E-01
  32   32   32     Mg   12  --   4.28140600E+01  1.06890897E+01  2.33128648E-01  3.59780908E-01
  33   33   33     Mg   12  --   4.11895360E+01  1.04858283E+01 -8.42693105E-02  3.87294481E-01
  34   34   34     Mg   12  --   4.05241989E+01  1.05692182E+01  9.48291145E-02  3.96048689E-01
  35   35   35     Mg   12  --   3.82674633E+01  1.02831355E+01 -3.32655146E-02  3.71138017E-01
  36   36   36     Mg   12  --   4.17713917E+01  1.03587183E+01  2.50785202E-02  3.55131995E-01
  37   37   37     S    16  --   1.97658504E+02  1.87890746E+01 -1.17757401E+00  7.53961540E+00
  38   38   38     S    16  --   1.98205874E+02  1.73529445E+01 -7.28140901E-01  7.56774976E+00
  39   39   39     S    16  --   2.01886574E+02  1.73389173E+01  9.50440355E-01  7.54085578E+00
  40   40   40     S    16  --   2.01622508E+02  1.77243947E+01  6.08823966E-01  7.57974371E+00
  41   41   41     Ca   20  --   8.66759463E+01  1.80687730E+01  1.37255084E-01  8.53553697E+00
  42   42   42     Ca   20  --   9.09470519E+01  1.81342286E+01  5.17497532E-02  8.51564330E+00
  43   43   43     Ca   20  --   8.79630606E+01  1.81496941E+01 -7.46026461E-02  8.52800294E+00
  44   44   44     Ca   20  --   8.74477682E+01  1.80973287E+01  8.97602641E-02  8.52680020E+00
  45   45   45     Ca   20  --   8.67741402E+01  1.83998556E+01  2.30003340E-01  8.54144376E+00
  46   46   46     Ca   20  --   8.81176180E+01  1.80734713E+01  6.43131769E-03  8.52131834E+00
  47   47   47     Ca   20  --   9.00921876E+01  1.83090043E+01 -1.07579990E-01  8.52374638E+00
  48   48   48     Ca   20  --   8.83986491E+01  1.80579439E+01  8.35333288E-02  8.52181866E+00
  49   49   49     Ca   20  --   8.49549034E+01  1.81330408E+01  3.83537892E-02  8.55681318E+00
  50   50   50     Ca   20  --   8.90142830E+01  1.82536331E+01  1.02654229E-01  8.52479380E+00
------------------------------------------------------------------------------------------------
  Sum                            4.05644627E+03  3.86297674E+02 -5.56295288E-12  1.68000000E+02
```

critic2 took 12.5 s, reading the grids included, with 16 threads (AMD EPYC).

The basins hold 167.999 of the cell's 168 valence electrons, and fill 601.10 of its 601.10 Å³. An atom's charge is the valence count that the calculation gives it, less the electrons N in its basin. Its radius is that of a sphere of the basin's volume.

| Site | Atoms | Fractional position | Valence | N | Charge (e) | Volume (Å³) | Radius (Å) |
| --- | --- | --- | --- | --- | --- | --- | --- |
| Ca1 | 1 | 0.927 0.069 0.069 | 10 | 8.536 | +1.464 | 12.84 | 1.45 |
| Ca2 | 1 | 0.371 0.755 0.618 | 10 | 8.516 | +1.484 | 13.48 | 1.48 |
| Ca3 | 1 | 0.719 0.717 0.264 | 10 | 8.528 | +1.472 | 13.03 | 1.46 |
| Ca4 | 1 | 0.044 0.116 0.679 | 10 | 8.527 | +1.473 | 12.96 | 1.46 |
| Ca5 | 1 | 0.659 0.395 0.850 | 10 | 8.541 | +1.459 | 12.86 | 1.45 |
| Ca6 | 1 | 0.431 0.070 0.074 | 10 | 8.521 | +1.479 | 13.06 | 1.46 |
| Ca7 | 1 | 0.884 0.731 0.626 | 10 | 8.524 | +1.476 | 13.35 | 1.47 |
| Ca8 | 1 | 0.231 0.715 0.270 | 10 | 8.522 | +1.478 | 13.10 | 1.46 |
| Ca9 | 1 | 0.521 0.117 0.690 | 10 | 8.557 | +1.443 | 12.59 | 1.44 |
| Ca10 | 1 | 0.152 0.392 0.871 | 10 | 8.525 | +1.475 | 13.19 | 1.47 |
| Mg1 | 1 | 0.959 0.020 0.395 | 2 | 0.399 | +1.601 | 6.14 | 1.14 |
| Mg2 | 1 | 0.751 0.434 0.521 | 2 | 0.387 | +1.613 | 6.36 | 1.15 |
| Mg3 | 1 | 0.545 0.738 0.947 | 2 | 0.371 | +1.629 | 5.58 | 1.10 |
| Mg4 | 1 | 0.109 0.341 0.255 | 2 | 0.360 | +1.640 | 6.34 | 1.15 |
| Mg5 | 1 | 0.517 0.052 0.389 | 2 | 0.387 | +1.613 | 6.10 | 1.13 |
| Mg6 | 1 | 0.327 0.427 0.505 | 2 | 0.396 | +1.604 | 6.01 | 1.13 |
| Mg7 | 1 | 0.048 0.735 0.951 | 2 | 0.371 | +1.629 | 5.67 | 1.11 |
| Mg8 | 1 | 0.597 0.366 0.200 | 2 | 0.355 | +1.645 | 6.19 | 1.14 |
| H1 | 1 | 0.680 0.659 0.503 | 1 | 1.754 | -0.754 | 10.38 | 1.35 |
| H2 | 1 | 0.939 0.800 0.385 | 1 | 1.745 | -0.745 | 10.56 | 1.36 |
| H3 | 1 | 0.803 0.183 0.271 | 1 | 1.796 | -0.796 | 11.54 | 1.40 |
| H4 | 1 | 0.600 0.670 0.764 | 1 | 1.773 | -0.773 | 11.13 | 1.39 |
| H5 | 1 | 0.484 0.804 0.130 | 1 | 1.759 | -0.759 | 9.87 | 1.33 |
| H6 | 1 | 0.860 0.461 0.331 | 1 | 1.794 | -0.794 | 11.70 | 1.41 |
| H7 | 1 | 0.531 0.255 0.464 | 1 | 1.802 | -0.802 | 11.13 | 1.39 |
| H8 | 1 | 0.355 0.025 0.566 | 1 | 1.750 | -0.750 | 10.23 | 1.35 |
| H9 | 1 | 0.482 0.465 0.642 | 1 | 1.787 | -0.787 | 11.57 | 1.40 |
| H10 | 1 | 0.038 0.199 0.436 | 1 | 1.799 | -0.799 | 12.50 | 1.44 |
| H11 | 1 | 0.755 0.249 0.653 | 1 | 1.761 | -0.761 | 10.14 | 1.34 |
| H12 | 1 | 0.985 0.796 0.132 | 1 | 1.762 | -0.762 | 10.38 | 1.35 |
| H13 | 1 | 0.133 0.238 0.091 | 1 | 1.758 | -0.758 | 10.85 | 1.37 |
| H14 | 1 | 0.145 0.983 0.228 | 1 | 1.757 | -0.757 | 11.09 | 1.38 |
| H15 | 1 | 0.240 0.287 0.665 | 1 | 1.764 | -0.764 | 10.68 | 1.37 |
| H16 | 1 | 0.205 0.636 0.517 | 1 | 1.754 | -0.754 | 10.47 | 1.36 |
| H17 | 1 | 0.387 0.211 0.260 | 1 | 1.811 | -0.811 | 11.37 | 1.39 |
| H18 | 1 | 0.122 0.653 0.773 | 1 | 1.771 | -0.771 | 11.20 | 1.39 |
| H19 | 1 | 0.070 0.913 0.562 | 1 | 1.750 | -0.750 | 10.65 | 1.36 |
| H20 | 1 | 0.186 0.461 0.362 | 1 | 1.794 | -0.794 | 11.39 | 1.40 |
| H21 | 1 | 0.900 0.468 0.658 | 1 | 1.750 | -0.750 | 12.12 | 1.43 |
| H22 | 1 | 0.712 0.979 0.518 | 1 | 1.785 | -0.785 | 11.53 | 1.40 |
| H23 | 1 | 0.945 0.242 0.868 | 1 | 1.719 | -0.719 | 9.69 | 1.32 |
| H24 | 1 | 0.432 0.848 0.381 | 1 | 1.748 | -0.748 | 11.35 | 1.39 |
| H25 | 1 | 0.440 0.245 0.873 | 1 | 1.723 | -0.723 | 9.73 | 1.32 |
| H26 | 1 | 0.507 0.527 0.328 | 1 | 1.790 | -0.790 | 11.14 | 1.39 |
| H27 | 1 | 0.648 0.233 0.056 | 1 | 1.744 | -0.744 | 9.46 | 1.31 |
| H28 | 1 | 0.666 0.981 0.216 | 1 | 1.750 | -0.750 | 9.96 | 1.33 |
| S1 | 1 | 0.265 0.940 0.878 | 6 | 7.540 | -1.540 | 29.29 | 1.91 |
| S2 | 1 | 0.817 0.537 0.028 | 6 | 7.568 | -1.568 | 29.37 | 1.91 |
| S3 | 1 | 0.772 0.936 0.864 | 6 | 7.541 | -1.541 | 29.92 | 1.93 |
| S4 | 1 | 0.326 0.528 0.044 | 6 | 7.580 | -1.580 | 29.88 | 1.92 |

For an error bar the charges were found again in r²SCAN with lighter settings: 500 eV, a 2×1×1 mesh, a grid of 108×128×144 points and no rVV10.

```
* Integrated atomic properties
# Integrable properties 1 to 4
# Id   cp   ncp   Name  Z   mult     Volume            Pop             Lap          electrons
  1    1    1      H    1   --   6.99068952E+01  1.75945861E+00 -2.54742878E-01  1.75269480E+00
  2    2    2      H    1   --   7.10506282E+01  1.74673839E+00  1.09504359E-01  1.74119412E+00
  3    3    3      H    1   --   7.78411537E+01  1.80800951E+00  4.17165037E-02  1.79682594E+00
  4    4    4      H    1   --   7.48502966E+01  1.77681775E+00 -5.03757814E-02  1.76963872E+00
  5    5    5      H    1   --   6.63612395E+01  1.76315009E+00 -3.80782455E-01  1.75568837E+00
  6    6    6      H    1   --   7.89126016E+01  1.81070766E+00 -3.29054700E-01  1.79470378E+00
  7    7    7      H    1   --   7.50000921E+01  1.81373797E+00 -2.02493529E-01  1.80120297E+00
  8    8    8      H    1   --   6.89447058E+01  1.75917428E+00 -1.05778405E-02  1.75110768E+00
  9    9    9      H    1   --   7.79136094E+01  1.79625803E+00  2.03661377E-01  1.78602521E+00
  10   10   10     H    1   --   8.43005201E+01  1.81098310E+00  2.07051644E-01  1.79768213E+00
  11   11   11     H    1   --   6.84937598E+01  1.77083377E+00  2.47492320E-02  1.76262771E+00
  12   12   12     H    1   --   6.97992645E+01  1.76719054E+00 -7.05543047E-01  1.75888902E+00
  13   13   13     H    1   --   7.32524375E+01  1.76687267E+00  3.29813516E-01  1.75937307E+00
  14   14   14     H    1   --   7.48212731E+01  1.76497344E+00 -1.08003117E-01  1.75738192E+00
  15   15   15     H    1   --   7.20402363E+01  1.77190602E+00 -1.76947159E-01  1.76406629E+00
  16   16   16     H    1   --   7.04748784E+01  1.75951541E+00  9.92965054E-02  1.75166428E+00
  17   17   17     H    1   --   7.66327150E+01  1.82533028E+00  3.56197530E-03  1.81089952E+00
  18   18   18     H    1   --   7.52890384E+01  1.77416635E+00 -3.28630821E-01  1.76707434E+00
  19   19   19     H    1   --   7.18421323E+01  1.75692898E+00 -8.55415968E-02  1.75041684E+00
  20   20   20     H    1   --   7.69481595E+01  1.81279101E+00 -8.09515203E-02  1.79553481E+00
  21   21   21     H    1   --   8.19005686E+01  1.75855207E+00  2.04174315E-01  1.75222930E+00
  22   22   22     H    1   --   7.77567283E+01  1.79617379E+00  4.66845791E-02  1.78507188E+00
  23   23   23     H    1   --   6.54388245E+01  1.72155470E+00 -2.49283622E-01  1.72163612E+00
  24   24   24     H    1   --   7.64171063E+01  1.74952688E+00 -3.24339909E-02  1.74451731E+00
  25   25   25     H    1   --   6.57034914E+01  1.72618372E+00  1.07885043E-02  1.72631772E+00
  26   26   26     H    1   --   7.49791743E+01  1.79913128E+00  1.39937048E-01  1.78826969E+00
  27   27   27     H    1   --   6.38664357E+01  1.75361094E+00 -2.76048914E-02  1.74643957E+00
  28   28   28     H    1   --   6.71408812E+01  1.75674766E+00 -2.29437325E-01  1.74966667E+00
  29   29   29     Mg   12  --   4.15493855E+01  1.02073034E+01 -1.00528950E-01  3.99458731E-01
  30   30   30     Mg   12  --   4.27974940E+01  1.03149083E+01 -1.97269128E-01  3.85364439E-01
  31   31   31     Mg   12  --   3.78378746E+01  1.01865314E+01  2.02145476E-02  3.73719757E-01
  32   32   32     Mg   12  --   4.29278078E+01  1.01930694E+01  1.07588196E-02  3.60557268E-01
  33   33   33     Mg   12  --   4.12185652E+01  1.03145748E+01  3.88018103E-01  3.86880255E-01
  34   34   34     Mg   12  --   4.06055725E+01  1.02492021E+01  4.23171167E-03  3.96903937E-01
  35   35   35     Mg   12  --   3.84452846E+01  1.05986535E+01 -2.62958884E-01  3.73076245E-01
  36   36   36     Mg   12  --   4.19725461E+01  1.02756373E+01  3.67264993E-02  3.56775843E-01
  37   37   37     S    16  --   1.97473737E+02  1.70801489E+01  1.12464619E-01  7.53787877E+00
  38   38   38     S    16  --   1.98030531E+02  1.78182441E+01 -4.32529567E-02  7.56586267E+00
  39   39   39     S    16  --   2.01556903E+02  1.72007508E+01 -4.46518296E-01  7.53656816E+00
  40   40   40     S    16  --   2.01509788E+02  1.73598327E+01  1.12053561E+00  7.57714290E+00
  41   41   41     Ca   20  --   8.68783556E+01  2.06251597E+01  8.89742710E-01  8.53635855E+00
  42   42   42     Ca   20  --   9.13355498E+01  1.86686978E+01  2.56219284E-01  8.51996013E+00
  43   43   43     Ca   20  --   8.82596669E+01  1.85863983E+01  5.41407999E-02  8.53121086E+00
  44   44   44     Ca   20  --   8.75730793E+01  1.83845223E+01  1.15450633E-01  8.52597668E+00
  45   45   45     Ca   20  --   8.69261602E+01  1.78212803E+01 -2.27247639E-02  8.54238237E+00
  46   46   46     Ca   20  --   8.83702974E+01  1.80398075E+01  8.13310567E-02  8.52293277E+00
  47   47   47     Ca   20  --   9.03790901E+01  1.78330628E+01  1.88642822E-01  8.52600055E+00
  48   48   48     Ca   20  --   8.87624880E+01  1.82304206E+01 -1.27272284E-01  8.52551070E+00
  49   49   49     Ca   20  --   8.50328246E+01  1.81657842E+01 -2.22561881E-01  8.55500718E+00
  50   50   50     Ca   20  --   8.91244252E+01  1.78615048E+01 -2.39253522E-02  8.52563164E+00
------------------------------------------------------------------------------------------------
  Sum                            4.05644627E+03  3.85692520E+02 -3.33511344E-12  1.68000000E+02
```

critic2 took 6.7 s, reading the grids included, with 16 threads (AMD EPYC).

Then they were found with those settings in the hybrid HSE06.

```
       N       E                     dE             d eps       ncg     rms          rms(c)
DAV:   1    -0.252927687369E+03   -0.25293E+03   -0.40457E+00   640   0.103E+01    0.273E+00
DAV:   2    -0.252961194713E+03   -0.33507E-01   -0.14243E-01   736   0.225E+00    0.241E+00
DAV:   3    -0.252954936513E+03    0.62582E-02   -0.70736E-03   576   0.401E-01    0.181E+00
DAV:   4    -0.252951404825E+03    0.35317E-02   -0.32176E-03   512   0.186E-01    0.135E+00
DAV:   5    -0.252949884626E+03    0.15202E-02   -0.19552E-03   472   0.167E-01    0.100E+00
DAV:   6    -0.252949255514E+03    0.62911E-03   -0.87584E-04   416   0.118E-01    0.739E-01
DAV:   7    -0.252948981260E+03    0.27425E-03   -0.34810E-04   336   0.127E-01    0.544E-01
DAV:   8    -0.252948857193E+03    0.12407E-03   -0.28172E-04   320   0.123E-01    0.402E-01
DAV:   9    -0.252948811068E+03    0.46125E-04   -0.28293E-04   296   0.129E-01    0.293E-01
DAV:  10    -0.252948804547E+03    0.65211E-05   -0.23583E-04   296   0.116E-01    0.214E-01
DAV:  11    -0.252948813594E+03   -0.90468E-05   -0.19063E-04   272   0.109E-01    0.154E-01
DAV:  12    -0.252948826986E+03   -0.13392E-04   -0.13991E-04   272   0.926E-02    0.111E-01
DAV:  13    -0.252948839507E+03   -0.12522E-04   -0.10037E-04   272   0.824E-02    0.784E-02
DAV:  14    -0.252948849546E+03   -0.10039E-04   -0.68734E-05   272   0.672E-02
   1 F= -.25294885E+03 E0= -.25294885E+03  d E =-.966771E-11
```

```
* Integrated atomic properties
# Integrable properties 1 to 4
# Id   cp   ncp   Name  Z   mult     Volume            Pop             Lap          electrons
  1    1    1      H    1   --   6.99399270E+01  1.75880045E+00 -2.42758033E-01  1.75208934E+00
  2    2    2      H    1   --   7.10659140E+01  1.74618132E+00  1.06988154E-01  1.74068122E+00
  3    3    3      H    1   --   7.76352086E+01  1.80127780E+00  2.41174111E-02  1.79031639E+00
  4    4    4      H    1   --   7.47768574E+01  1.77225964E+00 -4.46947823E-02  1.76509167E+00
  5    5    5      H    1   --   6.63625275E+01  1.75982918E+00 -3.93038524E-01  1.75237946E+00
  6    6    6      H    1   --   7.87339518E+01  1.80356134E+00 -3.51241124E-01  1.78798170E+00
  7    7    7      H    1   --   7.48363800E+01  1.80846094E+00 -1.97371613E-01  1.79616921E+00
  8    8    8      H    1   --   6.89571501E+01  1.75774765E+00  2.10777949E-04  1.74972312E+00
  9    9    9      H    1   --   7.77606037E+01  1.79166152E+00  1.94131896E-01  1.78161144E+00
  10   10   10     H    1   --   8.40872406E+01  1.80464043E+00  1.71905115E-01  1.79168981E+00
  11   11   11     H    1   --   6.85260927E+01  1.76890369E+00  3.37944656E-02  1.76071671E+00
  12   12   12     H    1   --   6.97728400E+01  1.76348053E+00 -6.61676456E-01  1.75523103E+00
  13   13   13     H    1   --   7.32285510E+01  1.76323405E+00  2.82482218E-01  1.75572596E+00
  14   14   14     H    1   --   7.47354916E+01  1.76190805E+00 -7.11473449E-02  1.75440850E+00
  15   15   15     H    1   --   7.19744664E+01  1.76877687E+00 -1.76520682E-01  1.76100089E+00
  16   16   16     H    1   --   7.05200567E+01  1.75872313E+00  1.09545278E-01  1.75093330E+00
  17   17   17     H    1   --   7.63758627E+01  1.81743690E+00  6.89514949E-03  1.80331248E+00
  18   18   18     H    1   --   7.52252355E+01  1.76971969E+00 -3.27982726E-01  1.76263649E+00
  19   19   19     H    1   --   7.17874130E+01  1.75477490E+00 -7.82594005E-02  1.74827542E+00
  20   20   20     H    1   --   7.68481926E+01  1.80729630E+00 -6.89804470E-02  1.79049422E+00
  21   21   21     H    1   --   8.17658958E+01  1.75560380E+00  1.80056429E-01  1.74936405E+00
  22   22   22     H    1   --   7.75725112E+01  1.79126220E+00  1.88421579E-02  1.78036022E+00
  23   23   23     H    1   --   6.55702465E+01  1.72270335E+00 -2.60531409E-01  1.72256013E+00
  24   24   24     H    1   --   7.63703342E+01  1.74852733E+00 -6.34995133E-02  1.74356106E+00
  25   25   25     H    1   --   6.58226897E+01  1.72681839E+00  9.69278156E-03  1.72673433E+00
  26   26   26     H    1   --   7.47572824E+01  1.79221878E+00  1.23532685E-01  1.78158155E+00
  27   27   27     H    1   --   6.39004634E+01  1.75204418E+00  1.11294342E-03  1.74481196E+00
  28   28   28     H    1   --   6.71223427E+01  1.75461894E+00 -2.03570082E-01  1.74755201E+00
  29   29   29     Mg   12  --   4.20550257E+01  1.02253315E+01 -9.29936440E-02  4.16536436E-01
  30   30   30     Mg   12  --   4.31767737E+01  1.03314756E+01 -1.87359217E-01  4.01050438E-01
  31   31   31     Mg   12  --   3.82076351E+01  1.02030882E+01  4.55825795E-02  3.89116488E-01
  32   32   32     Mg   12  --   4.33374069E+01  1.02091327E+01 -1.93437398E-03  3.75746035E-01
  33   33   33     Mg   12  --   4.16655448E+01  1.03317578E+01  4.11975157E-01  4.03096420E-01
  34   34   34     Mg   12  --   4.11105651E+01  1.02673961E+01 -4.66439645E-06  4.14113529E-01
  35   35   35     Mg   12  --   3.88279909E+01  1.06152431E+01 -1.40714136E-01  3.88489991E-01
  36   36   36     Mg   12  --   4.23414024E+01  1.02918337E+01  5.50607455E-02  3.72006190E-01
  37   37   37     S    16  --   1.97437466E+02  1.70850614E+01  8.04518635E-02  7.54279754E+00
  38   38   38     S    16  --   1.97966607E+02  1.78202184E+01 -7.67651528E-02  7.56809203E+00
  39   39   39     S    16  --   2.01524436E+02  1.72058152E+01 -5.94275084E-01  7.54159003E+00
  40   40   40     S    16  --   2.01376531E+02  1.73612895E+01  1.07473787E+00  7.57884423E+00
  41   41   41     Ca   20  --   8.67513800E+01  2.06198272E+01  1.02706898E+00  8.53130971E+00
  42   42   42     Ca   20  --   9.11804645E+01  1.86631710E+01  2.80713203E-01  8.51493394E+00
  43   43   43     Ca   20  --   8.81595059E+01  1.85811555E+01  5.54852260E-02  8.52652447E+00
  44   44   44     Ca   20  --   8.74908428E+01  1.83795998E+01  1.33235475E-01  8.52144708E+00
  45   45   45     Ca   20  --   8.67835761E+01  1.78153356E+01 -3.38213640E-02  8.53700619E+00
  46   46   46     Ca   20  --   8.82179015E+01  1.80340076E+01  4.44873199E-02  8.51763179E+00
  47   47   47     Ca   20  --   9.02754766E+01  1.78281377E+01  1.92726914E-01  8.52163335E+00
  48   48   48     Ca   20  --   8.86275515E+01  1.82247365E+01 -1.11557640E-01  8.52042153E+00
  49   49   49     Ca   20  --   8.49511966E+01  1.81609060E+01 -2.73868092E-01  8.55055504E+00
  50   50   50     Ca   20  --   8.89492653E+01  1.78554192E+01 -1.02672986E-02  8.52006405E+00
------------------------------------------------------------------------------------------------
  Sum                            4.05644627E+03  3.85692411E+02 -2.31892283E-12  1.68000000E+02
```

The error bar is the root of the sum of the squares of the two changes in each element's mean. It covers the settings and the choice between these two functionals, and not the choice of how to divide space.

| Element | First run (e) | Lighter settings (e) | HSE06 (e) | ± |
| --- | --- | --- | --- | --- |
| Ca | +1.470 | +1.469 | +1.474 | 0.005 |
| Mg | +1.622 | +1.621 | +1.605 | 0.016 |
| H | -0.766 | -0.766 | -0.762 | 0.003 |
| S | -1.557 | -1.554 | -1.558 | 0.004 |

Hirshfeld's rule divides space otherwise. It shares the density at each point among the atoms in proportion to their free, neutral densities, and usually gives smaller charges. Here it was applied to the smooth valence density of the first run.

```
* Integrated atomic properties
# Integrable properties 1 to 4
# Id   cp   ncp   Name  Z   mult     Volume            Pop             Lap          electrons
  1    1    1      H    1   --   3.51494283E+01  1.16012612E+00 -2.34584723E-01  1.14699336E+00
  2    2    2      H    1   --   3.55236440E+01  1.15670321E+00 -2.52684205E-01  1.14576404E+00
  3    3    3      H    1   --   3.66966490E+01  1.15100200E+00 -3.28205449E-01  1.13016060E+00
  4    4    4      H    1   --   3.63411307E+01  1.16411905E+00 -2.48431825E-01  1.15014024E+00
  5    5    5      H    1   --   3.41763033E+01  1.17170476E+00 -1.85301945E-01  1.15697839E+00
  6    6    6      H    1   --   3.68889092E+01  1.16582503E+00 -2.50199510E-01  1.13680132E+00
  7    7    7      H    1   --   3.54238408E+01  1.14971422E+00 -3.03858508E-01  1.12586546E+00
  8    8    8      H    1   --   3.47999948E+01  1.16390184E+00 -1.97668053E-01  1.14828678E+00
  9    9    9      H    1   --   3.58707936E+01  1.12302422E+00 -3.27744118E-01  1.10498367E+00
  10   10   10     H    1   --   3.83425944E+01  1.15480110E+00 -3.14803561E-01  1.13021474E+00
  11   11   11     H    1   --   3.42114148E+01  1.16453187E+00 -1.92995390E-01  1.14898549E+00
  12   12   12     H    1   --   3.50768145E+01  1.16887976E+00 -2.03116679E-01  1.15288338E+00
  13   13   13     H    1   --   3.62620230E+01  1.15966470E+00 -2.51246058E-01  1.14590120E+00
  14   14   14     H    1   --   3.65443136E+01  1.15309411E+00 -2.66075199E-01  1.13892352E+00
  15   15   15     H    1   --   3.48846319E+01  1.15881163E+00 -2.19890263E-01  1.14386036E+00
  16   16   16     H    1   --   3.51715829E+01  1.15772497E+00 -2.23761559E-01  1.14276185E+00
  17   17   17     H    1   --   3.52788242E+01  1.14773741E+00 -2.95961700E-01  1.12130596E+00
  18   18   18     H    1   --   3.65880019E+01  1.16231628E+00 -2.50602389E-01  1.14874133E+00
  19   19   19     H    1   --   3.55324016E+01  1.15527597E+00 -2.34193144E-01  1.14280168E+00
  20   20   20     H    1   --   3.59695773E+01  1.16993207E+00 -2.08419190E-01  1.13648345E+00
  21   21   21     H    1   --   3.83641731E+01  1.14157327E+00 -3.12957547E-01  1.12979187E+00
  22   22   22     H    1   --   3.55585003E+01  1.13563115E+00 -2.84442503E-01  1.11552988E+00
  23   23   23     H    1   --   3.48184561E+01  1.17753639E+00 -1.93287202E-01  1.17585585E+00
  24   24   24     H    1   --   3.71213823E+01  1.14832071E+00 -3.00201976E-01  1.13859930E+00
  25   25   25     H    1   --   3.46707468E+01  1.17798201E+00 -1.88407232E-01  1.17624918E+00
  26   26   26     H    1   --   3.55029795E+01  1.14169031E+00 -3.01604436E-01  1.12186380E+00
  27   27   27     H    1   --   3.35105141E+01  1.16831607E+00 -1.81164870E-01  1.15415348E+00
  28   28   28     H    1   --   3.41391662E+01  1.15764380E+00 -2.22558262E-01  1.14395671E+00
  29   29   29     Mg   12  --   1.18819675E+02  1.18333112E+01  3.15570982E-01  1.77101016E+00
  30   30   30     Mg   12  --   1.21014029E+02  1.18059650E+01  3.48878498E-01  1.73676289E+00
  31   31   31     Mg   12  --   1.07952403E+02  1.16608053E+01  1.02759143E+00  1.80935213E+00
  32   32   32     Mg   12  --   1.25318128E+02  1.19867708E+01  6.29272765E-01  1.70669417E+00
  33   33   33     Mg   12  --   1.17404141E+02  1.17877984E+01  3.31164279E-01  1.75905989E+00
  34   34   34     Mg   12  --   1.18606461E+02  1.18794792E+01  2.71881631E-01  1.77588771E+00
  35   35   35     Mg   12  --   1.09772629E+02  1.16503379E+01  1.02367492E+00  1.79820730E+00
  36   36   36     Mg   12  --   1.16241557E+02  1.16667338E+01  8.04529233E-01  1.71151341E+00
  37   37   37     S    16  --   1.23101046E+02  1.73984875E+01 -1.90223399E+00  6.15621851E+00
  38   38   38     S    16  --   1.23807220E+02  1.59579369E+01 -1.84956440E+00  6.17436993E+00
  39   39   39     S    16  --   1.25160258E+02  1.59529918E+01 -1.90797066E+00  6.16190381E+00
  40   40   40     S    16  --   1.24399068E+02  1.63141685E+01 -1.90445442E+00  6.17247155E+00
  41   41   41     Ca   20  --   1.58430980E+02  1.93155493E+01  1.02166185E+00  9.75035412E+00
  42   42   42     Ca   20  --   1.68535875E+02  1.93470134E+01  8.77633883E-01  9.70251132E+00
  43   43   43     Ca   20  --   1.64082813E+02  1.93920263E+01  9.27734713E-01  9.73485670E+00
  44   44   44     Ca   20  --   1.63365900E+02  1.93268195E+01  1.00805603E+00  9.73094044E+00
  45   45   45     Ca   20  --   1.57692966E+02  1.96346040E+01  1.03043652E+00  9.74470837E+00
  46   46   46     Ca   20  --   1.60273217E+02  1.93080069E+01  1.03573053E+00  9.72517255E+00
  47   47   47     Ca   20  --   1.68652729E+02  1.95283769E+01  8.83860532E-01  9.71493699E+00
  48   48   48     Ca   20  --   1.64777944E+02  1.92961037E+01  9.55571676E-01  9.72362636E+00
  49   49   49     Ca   20  --   1.56785552E+02  1.93688135E+01  9.78568408E-01  9.75978144E+00
  50   50   50     Ca   20  --   1.63832892E+02  1.94779902E+01  1.06677306E+00  9.72482327E+00
------------------------------------------------------------------------------------------------
  Sum                            4.05644627E+03  3.86297674E+02 -1.08721920E-10  1.68000000E+02
```

critic2 took 32.8 s, reading the grids included, with 16 threads (AMD EPYC).

| Element | Valence | Mean N | Hirshfeld charge (e) | Bader charge (e) |
| --- | --- | --- | --- | --- |
| Ca | 10 | 9.731 | +0.269 | +1.470 |
| Mg | 2 | 1.759 | +0.241 | +1.622 |
| H | 1 | 1.141 | -0.141 | -0.766 |
| S | 6 | 6.166 | -0.166 | -1.557 |

The nominal charges are oxidation states that were assumed with the composition, and not calculated, so they need not be this structure's. Against them the mean Bader charges are Ca +1.47 for +2 (74%), Mg +1.62 for +2 (81%), H -0.77 for -1 (77%) and S -1.56 for -2 (78%).

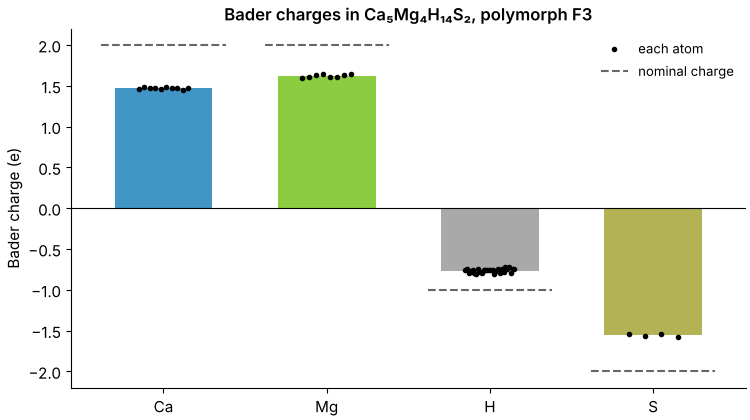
Ordering F3-1 (P1). The Bader charge of each atom (dots) and each element's mean (bars), with the assumed nominal charges (dashed).

Neighbours are pairs with no third atom in the sphere that they span, and within 1.2 times either atom's nearest distance, with each distance scaled by the two covalent radii. A contact with under a fifth of the density of the densest one between the same elements is left out, as is one whose line dips twice. Along each pair's straight line the density of all electrons was interpolated, and its least value found. That lies close to the bond critical point of an unbent bond. It is low where closed shells touch, and higher where electrons are shared. Its place divides the distance into two radii.

| Pair | Distance (Å) | In the cell | Least density (e/Å³) | First radius (Å) | Second radius (Å) |
| --- | --- | --- | --- | --- | --- |
| Mg6–H20 | 1.840 | 1 | 0.252 | 0.92 | 0.92 |
| Mg2–H6 | 1.852 | 1 | 0.255 | 0.93 | 0.93 |
| Mg4–H20 | 1.860 | 1 | 0.235 | 0.93 | 0.93 |
| Mg7–H12 | 1.879 | 1 | 0.240 | 0.94 | 0.94 |
| Mg5–H8 | 1.886 | 1 | 0.236 | 0.94 | 0.94 |
| Mg2–H11 | 1.891 | 1 | 0.233 | 0.95 | 0.95 |
| Mg6–H16 | 1.897 | 1 | 0.230 | 0.95 | 0.95 |
| Mg6–H15 | 1.903 | 1 | 0.223 | 0.95 | 0.95 |
| Mg3–H5 | 1.911 | 1 | 0.221 | 0.94 | 0.97 |
| Mg1–H14 | 1.924 | 1 | 0.222 | 0.94 | 0.98 |
| Mg8–H27 | 1.929 | 1 | 0.217 | 0.95 | 0.98 |
| Mg3–H4 | 1.930 | 1 | 0.213 | 0.95 | 0.98 |
| Mg5–H17 | 1.936 | 1 | 0.209 | 0.95 | 0.99 |
| Mg1–H10 | 1.937 | 1 | 0.212 | 0.95 | 0.99 |
| Mg6–H7 | 1.937 | 1 | 0.211 | 0.95 | 0.99 |
| Mg7–H18 | 1.940 | 1 | 0.210 | 0.95 | 0.99 |
| Mg4–H13 | 1.944 | 1 | 0.209 | 0.95 | 0.99 |
| Mg5–H28 | 1.944 | 1 | 0.210 | 0.95 | 0.99 |
| Mg2–H1 | 1.948 | 1 | 0.210 | 0.95 | 0.99 |
| Mg1–H19 | 1.967 | 1 | 0.201 | 0.96 | 1.00 |
| Mg4–H6 | 1.977 | 1 | 0.182 | 0.97 | 1.01 |
| Mg2–H21 | 1.987 | 1 | 0.197 | 0.97 | 1.01 |
| Mg8–H26 | 1.991 | 1 | 0.189 | 0.98 | 1.02 |
| Mg1–H22 | 2.014 | 1 | 0.176 | 0.99 | 1.03 |
| Mg1–H2 | 2.014 | 1 | 0.185 | 0.97 | 1.05 |
| Mg4–H10 | 2.015 | 1 | 0.172 | 0.99 | 1.03 |
| Mg1–H3 | 2.023 | 1 | 0.177 | 0.99 | 1.03 |
| Mg5–H22 | 2.027 | 1 | 0.173 | 0.97 | 1.05 |
| Mg6–H9 | 2.037 | 1 | 0.171 | 0.98 | 1.06 |
| Mg5–H24 | 2.058 | 1 | 0.170 | 0.99 | 1.07 |
| Mg2–H9 | 2.070 | 1 | 0.163 | 0.99 | 1.08 |
| Mg8–H3 | 2.100 | 1 | 0.150 | 1.01 | 1.09 |
| Mg5–H7 | 2.103 | 1 | 0.146 | 1.01 | 1.09 |
| Mg6–H26 | 2.122 | 1 | 0.141 | 1.02 | 1.10 |
| Mg4–H17 | 2.125 | 1 | 0.133 | 1.02 | 1.10 |
| Mg8–H17 | 2.203 | 1 | 0.121 | 1.04 | 1.17 |
| Mg3–S2 | 2.532 | 1 | 0.195 | 0.96 | 1.57 |
| Mg3–S1 | 2.544 | 1 | 0.186 | 0.97 | 1.58 |
| Mg7–S3 | 2.575 | 1 | 0.177 | 0.98 | 1.60 |
| Mg7–S1 | 2.576 | 1 | 0.175 | 0.98 | 1.60 |
| Mg3–S3 | 2.586 | 1 | 0.172 | 0.98 | 1.60 |
| Mg8–S2 | 2.588 | 1 | 0.174 | 0.98 | 1.60 |
| Mg7–S2 | 2.613 | 1 | 0.161 | 0.99 | 1.62 |
| Mg7–S4 | 2.627 | 1 | 0.158 | 1.00 | 1.63 |
| Mg3–S4 | 2.640 | 1 | 0.154 | 1.00 | 1.64 |
| Mg8–S4 | 2.749 | 1 | 0.124 | 1.02 | 1.73 |
| Mg4–S4 | 2.844 | 1 | 0.103 | 1.05 | 1.79 |
| Ca9–H25 | 2.200 | 1 | 0.209 | 1.25 | 0.95 |
| Ca9–H11 | 2.209 | 1 | 0.195 | 1.26 | 0.95 |
| Ca10–H23 | 2.229 | 1 | 0.197 | 1.25 | 0.98 |
| Ca2–H16 | 2.233 | 1 | 0.191 | 1.27 | 0.96 |
| Ca4–H11 | 2.234 | 1 | 0.185 | 1.27 | 0.96 |
| Ca10–H25 | 2.235 | 1 | 0.194 | 1.25 | 0.98 |
| Ca9–H8 | 2.240 | 1 | 0.194 | 1.25 | 0.99 |
| Ca4–H23 | 2.242 | 1 | 0.190 | 1.26 | 0.99 |
| Ca5–H27 | 2.243 | 1 | 0.186 | 1.26 | 0.99 |
| Ca7–H19 | 2.247 | 1 | 0.187 | 1.26 | 0.99 |
| Ca8–H2 | 2.247 | 1 | 0.189 | 1.26 | 0.99 |
| Ca5–H25 | 2.251 | 1 | 0.185 | 1.26 | 0.99 |
| Ca1–H27 | 2.256 | 1 | 0.179 | 1.26 | 0.99 |
| Ca1–H23 | 2.258 | 1 | 0.182 | 1.26 | 0.99 |
| Ca8–H5 | 2.261 | 1 | 0.178 | 1.27 | 0.99 |
| Ca5–H23 | 2.264 | 1 | 0.180 | 1.27 | 1.00 |
| Ca4–H19 | 2.266 | 1 | 0.180 | 1.27 | 1.00 |
| Ca3–H1 | 2.268 | 1 | 0.177 | 1.27 | 1.00 |
| Ca3–H12 | 2.269 | 1 | 0.174 | 1.27 | 1.00 |
| Ca3–H28 | 2.271 | 1 | 0.174 | 1.27 | 1.00 |
| Ca4–H15 | 2.271 | 1 | 0.171 | 1.27 | 1.00 |
| Ca6–H25 | 2.271 | 1 | 0.177 | 1.27 | 1.00 |
| Ca10–H15 | 2.280 | 1 | 0.171 | 1.28 | 1.00 |
| Ca6–H5 | 2.290 | 1 | 0.169 | 1.28 | 1.01 |
| Ca7–H21 | 2.291 | 1 | 0.172 | 1.28 | 1.01 |
| Ca7–H2 | 2.294 | 1 | 0.170 | 1.28 | 1.01 |
| Ca3–H5 | 2.295 | 1 | 0.164 | 1.29 | 1.01 |
| Ca2–H24 | 2.300 | 1 | 0.170 | 1.29 | 1.01 |
| Ca9–H22 | 2.311 | 1 | 0.160 | 1.29 | 1.02 |
| Ca9–H7 | 2.313 | 1 | 0.166 | 1.30 | 1.02 |
| Ca1–H3 | 2.314 | 1 | 0.164 | 1.30 | 1.02 |
| Ca9–H15 | 2.314 | 1 | 0.162 | 1.30 | 1.02 |
| Ca8–H14 | 2.318 | 1 | 0.160 | 1.30 | 1.02 |
| Ca6–H17 | 2.322 | 1 | 0.158 | 1.30 | 1.02 |
| Ca1–H28 | 2.325 | 1 | 0.151 | 1.30 | 1.02 |
| Ca10–H18 | 2.327 | 1 | 0.160 | 1.30 | 1.02 |
| Ca10–H13 | 2.328 | 1 | 0.154 | 1.30 | 1.02 |
| Ca2–H4 | 2.329 | 1 | 0.154 | 1.30 | 1.02 |
| Ca6–H27 | 2.330 | 1 | 0.152 | 1.30 | 1.03 |
| Ca3–H6 | 2.334 | 1 | 0.151 | 1.31 | 1.03 |
| Ca8–H20 | 2.342 | 1 | 0.149 | 1.31 | 1.03 |
| Ca2–H18 | 2.343 | 1 | 0.148 | 1.31 | 1.03 |
| Ca6–H28 | 2.345 | 1 | 0.154 | 1.31 | 1.03 |
| Ca7–H4 | 2.345 | 1 | 0.150 | 1.31 | 1.03 |
| Ca2–H8 | 2.346 | 1 | 0.151 | 1.31 | 1.03 |
| Ca7–H1 | 2.348 | 1 | 0.148 | 1.31 | 1.03 |
| Ca3–H24 | 2.349 | 1 | 0.153 | 1.32 | 1.03 |
| Ca4–H10 | 2.354 | 1 | 0.147 | 1.32 | 1.04 |
| Ca1–H12 | 2.361 | 1 | 0.146 | 1.30 | 1.06 |
| Ca8–H16 | 2.361 | 1 | 0.146 | 1.30 | 1.06 |
| Ca6–H13 | 2.362 | 1 | 0.147 | 1.30 | 1.06 |
| Ca2–H1 | 2.363 | 1 | 0.143 | 1.32 | 1.04 |
| Ca4–H8 | 2.364 | 1 | 0.138 | 1.32 | 1.04 |
| Ca1–H14 | 2.370 | 1 | 0.147 | 1.30 | 1.07 |
| Ca8–H12 | 2.379 | 1 | 0.137 | 1.33 | 1.05 |
| Ca7–H18 | 2.388 | 1 | 0.135 | 1.31 | 1.07 |
| Ca5–H21 | 2.390 | 1 | 0.144 | 1.31 | 1.08 |
| Ca1–H13 | 2.408 | 1 | 0.128 | 1.32 | 1.08 |
| Ca7–H16 | 2.415 | 1 | 0.124 | 1.33 | 1.09 |
| Ca5–H11 | 2.418 | 1 | 0.134 | 1.33 | 1.09 |
| Ca5–H4 | 2.423 | 1 | 0.130 | 1.33 | 1.09 |
| Ca8–H26 | 2.428 | 1 | 0.127 | 1.34 | 1.09 |
| Ca3–H26 | 2.446 | 1 | 0.118 | 1.35 | 1.10 |
| Ca2–H19 | 2.460 | 1 | 0.116 | 1.35 | 1.11 |
| Ca7–H22 | 2.470 | 1 | 0.113 | 1.36 | 1.11 |
| Ca3–H2 | 2.472 | 1 | 0.113 | 1.36 | 1.11 |
| Ca6–H14 | 2.490 | 1 | 0.108 | 1.37 | 1.12 |
| Ca2–H9 | 2.514 | 1 | 0.106 | 1.36 | 1.16 |
| Ca5–H9 | 2.542 | 1 | 0.101 | 1.37 | 1.17 |
| Ca8–H24 | 2.564 | 1 | 0.097 | 1.38 | 1.18 |
| Ca10–S2 | 2.803 | 1 | 0.189 | 1.26 | 1.54 |
| Ca9–S3 | 2.808 | 1 | 0.183 | 1.26 | 1.54 |
| Ca4–S1 | 2.821 | 1 | 0.179 | 1.27 | 1.55 |
| Ca9–S1 | 2.852 | 1 | 0.168 | 1.28 | 1.57 |
| Ca5–S2 | 2.856 | 1 | 0.170 | 1.29 | 1.57 |
| Ca10–S4 | 2.865 | 1 | 0.167 | 1.29 | 1.58 |
| Ca8–S4 | 2.886 | 1 | 0.158 | 1.30 | 1.59 |
| Ca1–S1 | 2.928 | 1 | 0.145 | 1.32 | 1.61 |
| Ca3–S2 | 2.930 | 1 | 0.144 | 1.32 | 1.61 |
| Ca4–S3 | 2.933 | 1 | 0.142 | 1.32 | 1.61 |
| Ca5–S4 | 2.934 | 1 | 0.145 | 1.32 | 1.61 |
| Ca6–S1 | 2.968 | 1 | 0.134 | 1.34 | 1.63 |
| Ca1–S3 | 2.998 | 1 | 0.126 | 1.35 | 1.65 |
| Ca6–S3 | 3.062 | 1 | 0.113 | 1.35 | 1.71 |
| Ca7–S3 | 3.084 | 1 | 0.108 | 1.36 | 1.73 |
| Ca2–S1 | 3.148 | 1 | 0.095 | 1.39 | 1.76 |
| Ca9–Mg3 | 3.810 | 1 | 0.065 | 1.60 | 2.21 |

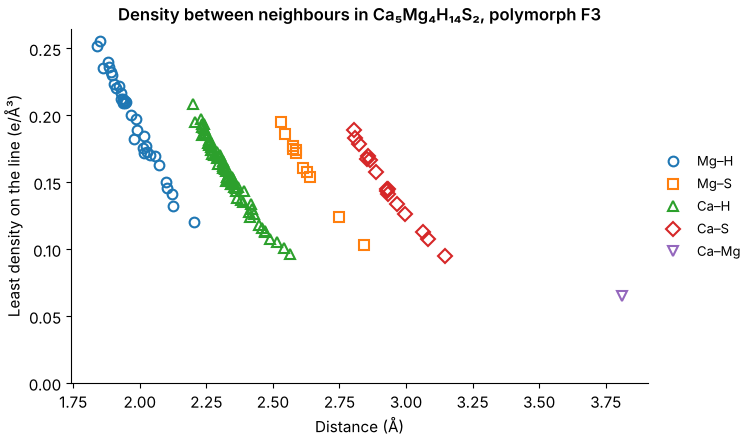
Ordering F3-1 (P1). The least electron density on the straight line between each pair of neighbours, against their distance.

This is the density in e/Å³ along the densest contact of each pair of elements, against the share of the way from the first atom to the second.

| Share | Mg–H, 1.85 Å | Mg–S, 2.53 Å | Ca–H, 2.20 Å | Ca–S, 2.80 Å | Ca–Mg, 3.81 Å |
| --- | --- | --- | --- | --- | --- |
| 0.15 | 21.5 | 9.05 | 8.49 | 5.8 | 3.56 |
| 0.20 | 9.83 | 2.86 | 5.52 | 3.74 | 1.36 |
| 0.25 | 4.25 | 0.925 | 3.9 | 1.91 | 0.45 |
| 0.30 | 1.83 | 0.357 | 2.36 | 0.885 | 0.161 |
| 0.35 | 0.83 | 0.21 | 1.31 | 0.416 | 0.0822 |
| 0.40 | 0.432 | 0.2 | 0.716 | 0.234 | 0.0657 |
| 0.45 | 0.288 | 0.242 | 0.405 | 0.189 | 0.0662 |
| 0.50 | 0.255 | 0.318 | 0.262 | 0.214 | 0.0708 |
| 0.55 | 0.275 | 0.431 | 0.212 | 0.288 | 0.0755 |
| 0.60 | 0.325 | 0.592 | 0.217 | 0.415 | 0.0789 |
| 0.65 | 0.397 | 0.803 | 0.26 | 0.606 | 0.0811 |
| 0.70 | 0.499 | 1.05 | 0.335 | 0.862 | 0.0855 |
| 0.75 | 0.644 | 1.3 | 0.452 | 1.15 | 0.115 |
| 0.80 | 0.847 | 1.79 | 0.637 | 1.48 | 0.316 |
| 0.85 | 1.13 | 5.59 | 0.913 | 3.44 | 1.57 |

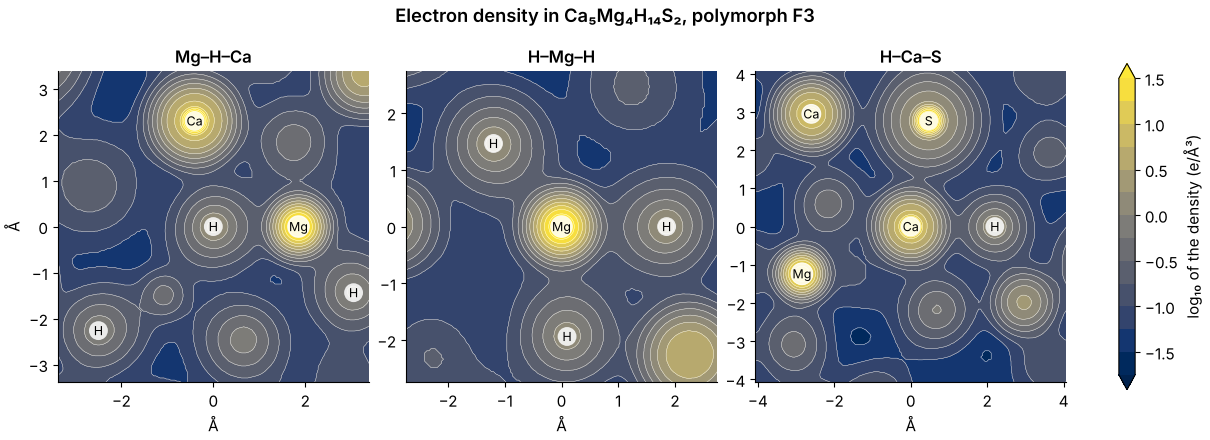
Ordering F3-1 (P1). The density of all electrons in planes through Mg–H–Ca, H–Mg–H and H–Ca–S, with contours a quarter of a decade apart. Atoms within 0.35 Å of a plane are labelled.

The electron localisation function, ELF, is near 1 where electrons pair, 0.5 in a uniform gas, and near 0 between closed shells. It was found from the smooth valence orbitals on a grid of 48×54×60 points, so it is only qualitative near a nucleus, and means nothing inside the cores. These are its values along the same lines.

| Share | Mg–H | Mg–S | Ca–H | Ca–S | Ca–Mg |
| --- | --- | --- | --- | --- | --- |
| 0.25 | 0.21 | 0.16 | 0.86 | 0.84 | 0.52 |
| 0.30 | 0.49 | 0.36 | 0.85 | 0.71 | 0.10 |
| 0.35 | 0.75 | 0.57 | 0.79 | 0.34 | 0.03 |
| 0.40 | 0.90 | 0.71 | 0.59 | 0.10 | 0.04 |
| 0.45 | 0.95 | 0.79 | 0.30 | 0.10 | 0.06 |
| 0.50 | 0.97 | 0.84 | 0.13 | 0.30 | 0.08 |
| 0.55 | 0.99 | 0.86 | 0.10 | 0.66 | 0.09 |
| 0.60 | 0.99 | 0.88 | 0.25 | 0.82 | 0.10 |
| 0.65 | 1.00 | 0.88 | 0.63 | 0.87 | 0.10 |
| 0.70 | 1.00 | 0.87 | 0.94 | 0.88 | 0.09 |
| 0.75 | 1.00 | 0.82 | 1.00 | 0.86 | 0.06 |

| Pair | Mean ELF where the density is least |
| --- | --- |
| Mg–H | 0.88 |
| Mg–S | 0.58 |
| Ca–H | 0.09 |
| Ca–S | 0.07 |
| Ca–Mg | 0.04 |

Only the outer shell of Mg counts in this ELF, which raises it beside that element even where a bond is ionic. A high value there doesn't show covalent bonding.

Its maxima above 0.6 that lie over 0.45 Å from every nucleus mark bonding pairs, lone pairs, or the closed outer shell of an anion or a cation. One this close to a heavy atom can lie inside its core. In a void with almost no density the function is unreliable. Those over 0.5 Å beyond the nearest atom's covalent radius aren't listed. This is the highest beside each site.

| Nearest site | ELF | Fractional position | Distance (Å) | Next nearest | Its distance (Å) |
| --- | --- | --- | --- | --- | --- |
| S2 | 0.88 | 0.771 0.463 0.100 | 0.93 | Mg8 | 1.72 |
| S1 | 0.88 | 0.375 0.870 0.900 | 0.95 | Mg3 | 1.60 |
| S3 | 0.88 | 0.875 0.870 0.900 | 0.94 | Mg7 | 1.64 |
| S4 | 0.88 | 0.292 0.481 0.983 | 0.88 | Ca10 | 2.00 |
| Ca2 | 0.87 | 0.396 0.685 0.617 | 0.61 | H9 | 1.91 |
| Ca8 | 0.87 | 0.250 0.741 0.317 | 0.60 | H16 | 1.99 |
| Ca6 | 0.87 | 0.417 0.037 0.133 | 0.59 | H5 | 2.03 |
| Ca10 | 0.87 | 0.146 0.333 0.917 | 0.63 | H13 | 1.75 |
| Ca7 | 0.87 | 0.833 0.796 0.617 | 0.62 | H22 | 1.88 |
| Ca3 | 0.87 | 0.729 0.759 0.300 | 0.58 | H28 | 1.99 |
| Ca5 | 0.87 | 0.688 0.333 0.833 | 0.58 | H23 | 1.96 |
| Ca4 | 0.87 | 0.042 0.185 0.667 | 0.60 | H15 | 1.86 |
| Ca1 | 0.87 | 0.896 0.037 0.033 | 0.59 | H12 | 2.20 |
| Ca9 | 0.87 | 0.500 0.185 0.667 | 0.61 | H15 | 1.93 |

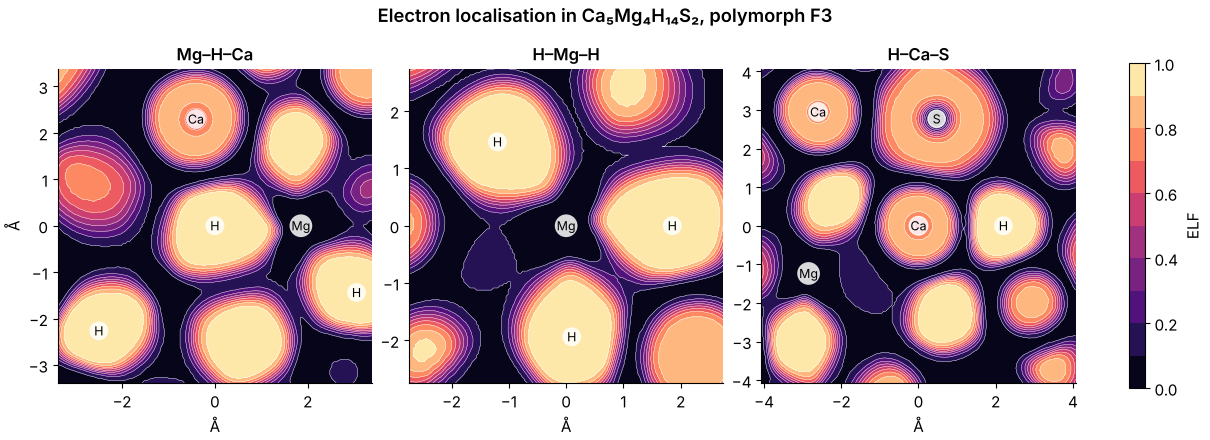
Ordering F3-1 (P1). The electron localisation function of the valence electrons in planes through Mg–H–Ca, H–Mg–H and H–Ca–S. Atoms within 0.35 Å of a plane are labelled, and values inside their cores mean nothing. Any specks or ragged edges where the density is low are numerical noise.

VASP averages an electron's electrostatic energy in the smooth density over a small sphere round each nucleus. Between atoms of one element, a lower energy tends to bind the core electrons more tightly. It isn't a core level, which also feels exchange and correlation, and the true shape of the atom's own shells inside its sphere. So calculated core levels can split by more or less. These are VASP's values in eV, with the atoms in order of atomic number.

```
 average (electrostatic) potential at core
       1 -30.7528       2 -30.5366       3 -30.7436       4 -30.8416       5 -30.8598
       6 -30.9885       7 -30.9846       8 -30.9079       9 -31.0685      10 -30.8727
      11 -31.1218      12 -30.7715      13 -30.8084      14 -30.6882      15 -31.1048
      16 -30.8438      17 -31.2037      18 -30.9607      19 -30.8507      20 -30.9854
      21 -30.6378      22 -31.2249      23 -30.5359      24 -30.4152      25 -30.6708
      26 -31.0872      27 -30.7642      28 -30.8003      29 -40.5802      30 -40.8617
      31 -40.5207      32 -41.0327      33 -40.7341      34 -40.5139      35 -40.6538
      36 -41.2464      37-140.0899      38-139.9905      39-139.9735      40-140.0450
      41 -99.6051      42 -99.9694      43 -99.6338      44 -99.7267      45 -99.6965
      46 -99.8470      47 -99.8247      48 -99.7200      49 -99.5194      50 -99.8361
```

| Site | Energy at the core (eV) | Below the element's mean (eV) | Madelung potential of the Bader charges (V) | Of the nominal charges (V) |
| --- | --- | --- | --- | --- |
| Ca1 | -99.605 | -0.13 | -14.92 | -20.20 |
| Ca2 | -99.969 | +0.23 | -14.50 | -19.31 |
| Ca3 | -99.634 | -0.10 | -14.78 | -20.01 |
| Ca4 | -99.727 | -0.01 | -15.08 | -20.08 |
| Ca5 | -99.697 | -0.04 | -14.52 | -19.55 |
| Ca6 | -99.847 | +0.11 | -14.80 | -19.87 |
| Ca7 | -99.825 | +0.09 | -14.57 | -19.50 |
| Ca8 | -99.720 | -0.02 | -14.72 | -19.85 |
| Ca9 | -99.519 | -0.22 | -14.67 | -19.68 |
| Ca10 | -99.836 | +0.10 | -14.82 | -19.74 |
| Mg1 | -40.580 | -0.19 | -17.04 | -21.72 |
| Mg2 | -40.862 | +0.09 | -16.87 | -21.26 |
| Mg3 | -40.521 | -0.25 | -17.28 | -21.59 |
| Mg4 | -41.033 | +0.26 | -17.80 | -22.32 |
| Mg5 | -40.734 | -0.03 | -17.02 | -21.58 |
| Mg6 | -40.514 | -0.25 | -17.31 | -21.83 |
| Mg7 | -40.654 | -0.11 | -17.37 | -21.72 |
| Mg8 | -41.246 | +0.48 | -17.07 | -21.38 |
| H1 | -30.753 | -0.11 | +9.27 | +12.23 |
| H2 | -30.537 | -0.32 | +8.60 | +11.38 |
| H3 | -30.744 | -0.11 | +9.80 | +11.90 |
| H4 | -30.842 | -0.02 | +9.84 | +12.90 |
| H5 | -30.860 | 0.00 | +9.71 | +12.64 |
| H6 | -30.988 | +0.13 | +10.24 | +12.51 |
| H7 | -30.985 | +0.13 | +10.52 | +13.02 |
| H8 | -30.908 | +0.05 | +9.44 | +12.62 |
| H9 | -31.069 | +0.21 | +9.73 | +12.50 |
| H10 | -30.873 | +0.01 | +10.17 | +12.45 |
| H11 | -31.122 | +0.26 | +9.79 | +13.09 |
| H12 | -30.771 | -0.09 | +9.49 | +12.30 |
| H13 | -30.808 | -0.05 | +8.75 | +11.41 |
| H14 | -30.688 | -0.17 | +9.02 | +11.72 |
| H15 | -31.105 | +0.25 | +9.68 | +12.92 |
| H16 | -30.844 | -0.01 | +9.12 | +12.04 |
| H17 | -31.204 | +0.35 | +10.82 | +12.98 |
| H18 | -30.961 | +0.10 | +9.67 | +12.66 |
| H19 | -30.851 | -0.01 | +9.07 | +12.07 |
| H20 | -30.985 | +0.13 | +10.59 | +12.99 |
| H21 | -30.638 | -0.22 | +8.61 | +11.46 |
| H22 | -31.225 | +0.37 | +10.18 | +13.01 |
| H23 | -30.536 | -0.32 | +7.89 | +11.29 |
| H24 | -30.415 | -0.44 | +8.36 | +10.97 |
| H25 | -30.671 | -0.19 | +8.25 | +11.84 |
| H26 | -31.087 | +0.23 | +10.15 | +12.62 |
| H27 | -30.764 | -0.09 | +8.97 | +11.87 |
| H28 | -30.800 | -0.06 | +9.25 | +12.10 |
| S1 | -140.090 | +0.07 | +12.53 | +16.41 |
| S2 | -139.990 | -0.03 | +13.06 | +16.48 |
| S3 | -139.974 | -0.05 | +12.25 | +16.05 |
| S4 | -140.045 | +0.02 | +13.02 | +16.33 |

The Madelung potentials are Ewald sums over point charges at the other nuclei. A higher one binds electrons more tightly, but it leaves out the atom's own charge and the shapes of its neighbours, so it need not follow small shifts. Their energy, E = ½ Σ qV, is -7.23 eV per atom with the Bader charges and -12.16 with the nominal ones.

### Ordering F3-5 (P1)

The cell has 50 atoms, and these vectors in Å, which fix the axes x, y and z and all fractional coordinates: a₁ = (7.2566, 0.0056, 0.0049); a₂ = (1.7910, 8.6614, 0.0053); a₃ = (1.7279, 1.3625, 9.4949). The density is that of r²SCAN+rVV10 in VASP at 600 eV, on a 3×2×2 mesh of k-points, and is tabulated on a grid of 128×150×180 points.

```
       N       E                     dE             d eps       ncg     rms          rms(c)
DAV:   1    -0.313548906472E+03   -0.31355E+03   -0.70306E+00  2736   0.913E+00    0.260E+00
DAV:   2    -0.313536295703E+03    0.12611E-01   -0.52863E-01  3560   0.387E+00    0.197E+00
DAV:   3    -0.313511593626E+03    0.24702E-01   -0.52527E-02  3616   0.889E-01    0.166E+00
DAV:   4    -0.313504013608E+03    0.75800E-02   -0.13504E-02  3568   0.396E-01    0.445E-01
DAV:   5    -0.313502445198E+03    0.15684E-02   -0.10593E-02  3416   0.318E-01    0.177E-01
DAV:   6    -0.313502438277E+03    0.69209E-05   -0.11417E-03  3304   0.145E-01    0.102E-01
DAV:   7    -0.313502460211E+03   -0.21933E-04   -0.42469E-04  2616   0.493E-02    0.464E-02
DAV:   8    -0.313502431273E+03    0.28938E-04   -0.72101E-05  2600   0.376E-02    0.280E-02
DAV:   9    -0.313502423347E+03    0.79256E-05   -0.52705E-05  2424   0.248E-02
   1 F= -.31350242E+03 E0= -.31350242E+03  d E =-.438694E-30
```

This is critic2's table, with the atoms in order of atomic number. Volumes are in bohr³, each of 0.14818 Å³. The last column has the valence electrons in each basin, and the columns cp, ncp and mult, which label the sites, aren't used. Nor are Pop and Lap, the sums of the whole density and its Laplacian, which the cusps spoil.

```
* Integrated atomic properties
# Integrable properties 1 to 4
# Id   cp   ncp   Name  Z   mult     Volume            Pop             Lap          electrons
  1    1    1      H    1   --   6.94716302E+01  1.75337983E+00  3.21410615E-01  1.74817367E+00
  2    2    2      H    1   --   7.04289831E+01  1.75602121E+00  3.64562781E-01  1.74971503E+00
  3    3    3      H    1   --   7.36682800E+01  1.79188841E+00 -3.51172335E-01  1.78245161E+00
  4    4    4      H    1   --   7.25448306E+01  1.77521923E+00  1.03338973E-01  1.76772561E+00
  5    5    5      H    1   --   6.85512299E+01  1.77098805E+00  9.64472723E-02  1.76391712E+00
  6    6    6      H    1   --   6.98250917E+01  1.76251924E+00  2.94958261E-01  1.75166542E+00
  7    7    7      H    1   --   7.80332304E+01  1.85449845E+00  3.76980015E-01  1.83926667E+00
  8    8    8      H    1   --   7.25495416E+01  1.80657682E+00 -3.56314853E-01  1.79247129E+00
  9    9    9      H    1   --   7.47083509E+01  1.79452609E+00 -1.59523942E-01  1.78436425E+00
  10   10   10     H    1   --   8.16777662E+01  1.77554507E+00 -4.20703848E-01  1.76749556E+00
  11   11   11     H    1   --   6.68851406E+01  1.79876825E+00 -1.68192938E-01  1.78533250E+00
  12   12   12     H    1   --   7.21984678E+01  1.77511986E+00 -4.58036671E-03  1.76725058E+00
  13   13   13     H    1   --   6.31223801E+01  1.71690411E+00 -2.38021339E-03  1.71689368E+00
  14   14   14     H    1   --   7.85574571E+01  1.76303721E+00 -4.15065613E-01  1.75573234E+00
  15   15   15     H    1   --   7.26146885E+01  1.79637595E+00  9.09329509E-02  1.78560362E+00
  16   16   16     H    1   --   6.97305567E+01  1.75785094E+00 -2.57146603E-01  1.75024190E+00
  17   17   17     H    1   --   7.87706635E+01  1.80681846E+00  2.33974903E-01  1.79450599E+00
  18   18   18     H    1   --   7.30948409E+01  1.77641245E+00 -1.20622755E-02  1.76919334E+00
  19   19   19     H    1   --   7.10386576E+01  1.75484223E+00  4.63025923E-02  1.74869265E+00
  20   20   20     H    1   --   7.64990112E+01  1.75976298E+00 -1.75290643E-01  1.75047044E+00
  21   21   21     H    1   --   8.15885011E+01  1.75553798E+00 -2.40195526E-02  1.74975404E+00
  22   22   22     H    1   --   7.96850467E+01  1.82635765E+00  5.81036807E-02  1.81161652E+00
  23   23   23     H    1   --   6.26028145E+01  1.71320015E+00  8.91084683E-03  1.71321013E+00
  24   24   24     H    1   --   7.71208160E+01  1.76018082E+00 -3.13163374E-01  1.75402527E+00
  25   25   25     H    1   --   6.56460859E+01  1.75545273E+00  1.76011825E-02  1.74866624E+00
  26   26   26     H    1   --   7.32074139E+01  1.79477082E+00  9.33459224E-02  1.78464941E+00
  27   27   27     H    1   --   6.35226021E+01  1.75096769E+00  1.40493378E-01  1.74468583E+00
  28   28   28     H    1   --   7.09582403E+01  1.76519498E+00  6.39363634E-01  1.75873391E+00
  29   29   29     Mg   12  --   4.10057776E+01  1.03987313E+01 -9.52354126E-02  4.00708108E-01
  30   30   30     Mg   12  --   4.18098644E+01  1.03062747E+01 -8.86555915E-02  3.84165236E-01
  31   31   31     Mg   12  --   3.75441834E+01  1.03823752E+01 -2.58792393E-01  3.69982606E-01
  32   32   32     Mg   12  --   4.21120744E+01  1.03480453E+01  1.05683645E-01  3.87466819E-01
  33   33   33     Mg   12  --   4.09035887E+01  1.02564991E+01  8.09213659E-02  3.94902173E-01
  34   34   34     Mg   12  --   3.82303288E+01  1.02699918E+01 -8.36627504E-02  3.69951269E-01
  35   35   35     Mg   12  --   4.11376222E+01  1.02974773E+01 -2.79556788E-01  3.52098121E-01
  36   36   36     Mg   12  --   4.10931469E+01  1.02636842E+01  1.77947187E-01  3.38590113E-01
  37   37   37     S    16  --   1.96979359E+02  1.74326992E+01 -1.16196963E-01  7.55427469E+00
  38   38   38     S    16  --   1.96689608E+02  1.76255065E+01 -7.00971182E-01  7.56915764E+00
  39   39   39     S    16  --   2.03233664E+02  1.79838988E+01  2.59020542E-01  7.56805296E+00
  40   40   40     S    16  --   1.98286555E+02  1.74586540E+01  5.27734172E-01  7.56538980E+00
  41   41   41     Ca   20  --   8.63959615E+01  1.80818040E+01 -5.12331324E-02  8.53912484E+00
  42   42   42     Ca   20  --   8.67635443E+01  1.87078477E+01  1.20009123E-02  8.53952873E+00
  43   43   43     Ca   20  --   8.98939374E+01  1.82643658E+01  3.47012088E-01  8.51870610E+00
  44   44   44     Ca   20  --   8.80050667E+01  1.98771106E+01 -6.33703608E-01  8.52967195E+00
  45   45   45     Ca   20  --   8.67184504E+01  1.83270872E+01  4.50659046E-02  8.52916418E+00
  46   46   46     Ca   20  --   8.56441708E+01  1.81478396E+01 -5.07194145E-02  8.55021284E+00
  47   47   47     Ca   20  --   8.81048506E+01  1.80862863E+01 -1.12361902E-01  8.52200087E+00
  48   48   48     Ca   20  --   8.99013363E+01  1.83401914E+01  5.15354829E-02  8.52288545E+00
  49   49   49     Ca   20  --   8.90884648E+01  1.95241202E+01  6.55568273E-01  8.52292222E+00
  50   50   50     Ca   20  --   8.79824492E+01  1.80975402E+01 -1.85108841E-02  8.53453866E+00
------------------------------------------------------------------------------------------------
  Sum                            4.02582632E+03  3.88146748E+02  3.74311693E-13  1.68000000E+02
```

critic2 took 13.1 s, reading the grids included, with 16 threads (AMD EPYC).

The basins hold 168.000 of the cell's 168 valence electrons, and fill 596.57 of its 596.57 Å³. An atom's charge is the valence count that the calculation gives it, less the electrons N in its basin. Its radius is that of a sphere of the basin's volume.

| Site | Atoms | Fractional position | Valence | N | Charge (e) | Volume (Å³) | Radius (Å) |
| --- | --- | --- | --- | --- | --- | --- | --- |
| Ca1 | 1 | 0.933 0.069 0.063 | 10 | 8.539 | +1.461 | 12.80 | 1.45 |
| Ca2 | 1 | 0.079 0.340 0.235 | 10 | 8.540 | +1.460 | 12.86 | 1.45 |
| Ca3 | 1 | 0.372 0.755 0.626 | 10 | 8.519 | +1.481 | 13.32 | 1.47 |
| Ca4 | 1 | 0.719 0.719 0.273 | 10 | 8.530 | +1.470 | 13.04 | 1.46 |
| Ca5 | 1 | 0.041 0.115 0.681 | 10 | 8.529 | +1.471 | 12.85 | 1.45 |
| Ca6 | 1 | 0.659 0.390 0.849 | 10 | 8.550 | +1.450 | 12.69 | 1.45 |
| Ca7 | 1 | 0.441 0.068 0.064 | 10 | 8.522 | +1.478 | 13.06 | 1.46 |
| Ca8 | 1 | 0.884 0.730 0.628 | 10 | 8.523 | +1.477 | 13.32 | 1.47 |
| Ca9 | 1 | 0.233 0.720 0.273 | 10 | 8.523 | +1.477 | 13.20 | 1.47 |
| Ca10 | 1 | 0.159 0.390 0.854 | 10 | 8.534 | +1.466 | 13.04 | 1.46 |
| Mg1 | 1 | 0.950 0.021 0.401 | 2 | 0.401 | +1.599 | 6.08 | 1.13 |
| Mg2 | 1 | 0.737 0.424 0.527 | 2 | 0.384 | +1.616 | 6.20 | 1.14 |
| Mg3 | 1 | 0.550 0.733 0.950 | 2 | 0.370 | +1.630 | 5.56 | 1.10 |
| Mg4 | 1 | 0.509 0.053 0.397 | 2 | 0.388 | +1.613 | 6.24 | 1.14 |
| Mg5 | 1 | 0.323 0.429 0.503 | 2 | 0.395 | +1.605 | 6.06 | 1.13 |
| Mg6 | 1 | 0.050 0.732 0.952 | 2 | 0.370 | +1.630 | 5.67 | 1.11 |
| Mg7 | 1 | 0.590 0.368 0.200 | 2 | 0.352 | +1.648 | 6.10 | 1.13 |
| Mg8 | 1 | 0.522 0.118 0.692 | 2 | 0.339 | +1.661 | 6.09 | 1.13 |
| H1 | 1 | 0.674 0.660 0.512 | 1 | 1.748 | -0.748 | 10.29 | 1.35 |
| H2 | 1 | 0.938 0.803 0.387 | 1 | 1.750 | -0.750 | 10.44 | 1.36 |
| H3 | 1 | 0.823 0.202 0.261 | 1 | 1.782 | -0.782 | 10.92 | 1.38 |
| H4 | 1 | 0.607 0.662 0.769 | 1 | 1.768 | -0.768 | 10.75 | 1.37 |
| H5 | 1 | 0.488 0.804 0.131 | 1 | 1.764 | -0.764 | 10.16 | 1.34 |
| H6 | 1 | 0.834 0.471 0.346 | 1 | 1.752 | -0.752 | 10.35 | 1.35 |
| H7 | 1 | 0.541 0.264 0.469 | 1 | 1.839 | -0.839 | 11.56 | 1.40 |
| H8 | 1 | 0.370 0.030 0.579 | 1 | 1.792 | -0.792 | 10.75 | 1.37 |
| H9 | 1 | 0.473 0.473 0.647 | 1 | 1.784 | -0.784 | 11.07 | 1.38 |
| H10 | 1 | 0.013 0.202 0.454 | 1 | 1.768 | -0.768 | 12.10 | 1.42 |
| H11 | 1 | 0.732 0.240 0.664 | 1 | 1.785 | -0.785 | 9.91 | 1.33 |
| H12 | 1 | 0.988 0.797 0.133 | 1 | 1.767 | -0.767 | 10.70 | 1.37 |
| H13 | 1 | 0.156 0.220 0.050 | 1 | 1.717 | -0.717 | 9.35 | 1.31 |
| H14 | 1 | 0.143 0.002 0.236 | 1 | 1.756 | -0.756 | 11.64 | 1.41 |
| H15 | 1 | 0.249 0.281 0.659 | 1 | 1.786 | -0.786 | 10.76 | 1.37 |
| H16 | 1 | 0.204 0.639 0.519 | 1 | 1.750 | -0.750 | 10.33 | 1.35 |
| H17 | 1 | 0.395 0.211 0.261 | 1 | 1.794 | -0.794 | 11.67 | 1.41 |
| H18 | 1 | 0.117 0.652 0.774 | 1 | 1.769 | -0.769 | 10.83 | 1.37 |
| H19 | 1 | 0.074 0.911 0.565 | 1 | 1.749 | -0.749 | 10.53 | 1.36 |
| H20 | 1 | 0.175 0.473 0.362 | 1 | 1.750 | -0.750 | 11.34 | 1.39 |
| H21 | 1 | 0.900 0.459 0.663 | 1 | 1.750 | -0.750 | 12.09 | 1.42 |
| H22 | 1 | 0.713 0.990 0.526 | 1 | 1.812 | -0.812 | 11.81 | 1.41 |
| H23 | 1 | 0.944 0.240 0.864 | 1 | 1.713 | -0.713 | 9.28 | 1.30 |
| H24 | 1 | 0.431 0.853 0.387 | 1 | 1.754 | -0.754 | 11.43 | 1.40 |
| H25 | 1 | 0.448 0.234 0.852 | 1 | 1.749 | -0.749 | 9.73 | 1.32 |
| H26 | 1 | 0.498 0.534 0.327 | 1 | 1.785 | -0.785 | 10.85 | 1.37 |
| H27 | 1 | 0.649 0.231 0.054 | 1 | 1.745 | -0.745 | 9.41 | 1.31 |
| H28 | 1 | 0.677 0.986 0.226 | 1 | 1.759 | -0.759 | 10.51 | 1.36 |
| S1 | 1 | 0.269 0.934 0.876 | 6 | 7.554 | -1.554 | 29.19 | 1.91 |
| S2 | 1 | 0.828 0.527 0.036 | 6 | 7.569 | -1.569 | 29.15 | 1.91 |
| S3 | 1 | 0.767 0.935 0.861 | 6 | 7.568 | -1.568 | 30.12 | 1.93 |
| S4 | 1 | 0.333 0.525 0.039 | 6 | 7.565 | -1.565 | 29.38 | 1.91 |

For an error bar the charges were found again in r²SCAN with lighter settings: 500 eV, a 2×1×1 mesh, a grid of 100×128×144 points and no rVV10.

```
* Integrated atomic properties
# Integrable properties 1 to 4
# Id   cp   ncp   Name  Z   mult     Volume            Pop             Lap          electrons
  1    1    1      H    1   --   6.93694557E+01  1.75109354E+00 -1.28998043E-01  1.74593415E+00
  2    2    2      H    1   --   7.02487892E+01  1.75290723E+00  2.60724245E-01  1.74663810E+00
  3    3    3      H    1   --   7.36171019E+01  1.79215211E+00  2.48126425E-01  1.78284973E+00
  4    4    4      H    1   --   7.23478371E+01  1.77130442E+00 -7.71942577E-02  1.76377221E+00
  5    5    5      H    1   --   6.83834700E+01  1.76735607E+00 -1.29602697E-01  1.76025470E+00
  6    6    6      H    1   --   6.96272247E+01  1.76273481E+00 -2.02936055E-02  1.75185736E+00
  7    7    7      H    1   --   7.80771188E+01  1.85415905E+00  1.94448426E-02  1.83906028E+00
  8    8    8      H    1   --   7.23801932E+01  1.80712341E+00 -3.09098360E-01  1.79295855E+00
  9    9    9      H    1   --   7.44602624E+01  1.79196754E+00 -1.03078299E-02  1.78184965E+00
  10   10   10     H    1   --   8.16587057E+01  1.77407488E+00  7.11076727E-02  1.76606757E+00
  11   11   11     H    1   --   6.68615342E+01  1.79977471E+00 -3.93934568E-02  1.78632672E+00
  12   12   12     H    1   --   7.20084922E+01  1.77208822E+00 -2.32706751E-02  1.76416243E+00
  13   13   13     H    1   --   6.32109801E+01  1.71965434E+00 -5.61864440E-01  1.71971609E+00
  14   14   14     H    1   --   7.84703633E+01  1.76349061E+00 -6.64346034E-02  1.75615966E+00
  15   15   15     H    1   --   7.24959377E+01  1.79577956E+00 -2.30108045E-01  1.78506573E+00
  16   16   16     H    1   --   6.95722955E+01  1.75526609E+00  1.32904738E-01  1.74767770E+00
  17   17   17     H    1   --   7.85592996E+01  1.80574229E+00  3.65483649E-01  1.79352296E+00
  18   18   18     H    1   --   7.29094273E+01  1.77306136E+00 -7.46989447E-01  1.76583016E+00
  19   19   19     H    1   --   7.09353012E+01  1.75442906E+00 -6.08898956E-03  1.74828519E+00
  20   20   20     H    1   --   7.64863995E+01  1.76060999E+00  5.27246131E-02  1.75125262E+00
  21   21   21     H    1   --   8.15352453E+01  1.75625657E+00  3.52456421E-01  1.75043902E+00
  22   22   22     H    1   --   7.93381908E+01  1.82426113E+00 -1.50980200E-01  1.80953829E+00
  23   23   23     H    1   --   6.26612305E+01  1.71556863E+00 -2.67409443E-01  1.71562947E+00
  24   24   24     H    1   --   7.69230545E+01  1.75691328E+00 -1.75269250E-01  1.75076036E+00
  25   25   25     H    1   --   6.56586773E+01  1.75736127E+00  5.34716439E-02  1.75056615E+00
  26   26   26     H    1   --   7.29479357E+01  1.79175047E+00 -2.18597630E-01  1.78170543E+00
  27   27   27     H    1   --   6.36127208E+01  1.75448325E+00 -1.81808440E-02  1.74820514E+00
  28   28   28     H    1   --   7.08345848E+01  1.76503841E+00  8.14408727E-02  1.75860879E+00
  29   29   29     Mg   12  --   4.13351784E+01  1.03172390E+01 -4.44190832E-01  4.02921784E-01
  30   30   30     Mg   12  --   4.19431652E+01  1.03501622E+01 -1.47766210E-01  3.84565285E-01
  31   31   31     Mg   12  --   3.77750038E+01  1.04416831E+01 -3.92771895E-01  3.72902621E-01
  32   32   32     Mg   12  --   4.24176889E+01  1.07146937E+01  4.46564270E-01  3.89058485E-01
  33   33   33     Mg   12  --   4.10955201E+01  1.02876262E+01  3.12393027E-02  3.96459443E-01
  34   34   34     Mg   12  --   3.84527301E+01  1.05088605E+01 -4.41022239E-02  3.72518167E-01
  35   35   35     Mg   12  --   4.13901410E+01  1.09481301E+01 -3.00165767E-01  3.54286192E-01
  36   36   36     Mg   12  --   4.12945738E+01  1.02742009E+01 -1.37215042E-01  3.40525730E-01
  37   37   37     S    16  --   1.96686498E+02  1.75429569E+01 -2.62420757E-01  7.55176404E+00
  38   38   38     S    16  --   1.96342824E+02  1.73688973E+01 -6.96470332E-02  7.56580741E+00
  39   39   39     S    16  --   2.02863336E+02  1.73029468E+01  3.39364511E-01  7.56467317E+00
  40   40   40     S    16  --   1.97945263E+02  1.73699076E+01  2.13085708E-01  7.56120531E+00
  41   41   41     Ca   20  --   8.66063399E+01  1.91293996E+01  2.76637054E-01  8.54040759E+00
  42   42   42     Ca   20  --   8.68505280E+01  1.83517978E+01  4.86783779E-02  8.53883555E+00
  43   43   43     Ca   20  --   9.03083393E+01  1.83382260E+01  8.22380184E-02  8.52366419E+00
  44   44   44     Ca   20  --   8.84082299E+01  1.88886909E+01  2.36072636E-01  8.53342397E+00
  45   45   45     Ca   20  --   8.68212568E+01  1.97315377E+01  7.40984556E-01  8.52835045E+00
  46   46   46     Ca   20  --   8.58703194E+01  1.99711638E+01  2.31873544E-02  8.55163139E+00
  47   47   47     Ca   20  --   8.83682386E+01  1.87730813E+01  1.98321992E-01  8.52420780E+00
  48   48   48     Ca   20  --   9.02316407E+01  1.76472862E+01  3.03400832E-02  8.52601314E+00
  49   49   49     Ca   20  --   8.94835993E+01  1.80320536E+01 -1.29333457E-01  8.52670273E+00
  50   50   50     Ca   20  --   8.81440798E+01  2.19866288E+01  8.03096045E-01  8.53538110E+00
------------------------------------------------------------------------------------------------
  Sum                            4.02582632E+03  3.93923572E+02 -1.58761893E-14  1.68000000E+02
```

critic2 took 8.0 s, reading the grids included, with 16 threads (AMD EPYC).

Then they were found with those settings in the hybrid HSE06.

```
       N       E                     dE             d eps       ncg     rms          rms(c)
DAV:   1    -0.252875801909E+03   -0.25288E+03   -0.40564E+00   640   0.103E+01    0.271E+00
DAV:   2    -0.252909589988E+03   -0.33788E-01   -0.14449E-01   736   0.227E+00    0.241E+00
DAV:   3    -0.252903258665E+03    0.63313E-02   -0.72891E-03   640   0.412E-01    0.183E+00
DAV:   4    -0.252899694909E+03    0.35638E-02   -0.31620E-03   512   0.161E-01    0.136E+00
DAV:   5    -0.252898160346E+03    0.15346E-02   -0.19296E-03   480   0.150E-01    0.100E+00
DAV:   6    -0.252897522886E+03    0.63746E-03   -0.83897E-04   416   0.111E-01    0.743E-01
DAV:   7    -0.252897242608E+03    0.28028E-03   -0.34128E-04   320   0.125E-01    0.543E-01
DAV:   8    -0.252897116856E+03    0.12575E-03   -0.30227E-04   320   0.123E-01    0.403E-01
DAV:   9    -0.252897071448E+03    0.45408E-04   -0.29345E-04   312   0.130E-01    0.290E-01
DAV:  10    -0.252897065970E+03    0.54776E-05   -0.24930E-04   272   0.117E-01    0.213E-01
DAV:  11    -0.252897076036E+03   -0.10066E-04   -0.19726E-04   272   0.111E-01    0.151E-01
DAV:  12    -0.252897090089E+03   -0.14052E-04   -0.14596E-04   272   0.936E-02    0.110E-01
DAV:  13    -0.252897103077E+03   -0.12988E-04   -0.10358E-04   272   0.838E-02    0.762E-02
DAV:  14    -0.252897113346E+03   -0.10269E-04   -0.71033E-05   272   0.681E-02
   1 F= -.25289711E+03 E0= -.25289711E+03  d E =-.900206E-20
```

```
* Integrated atomic properties
# Integrable properties 1 to 4
# Id   cp   ncp   Name  Z   mult     Volume            Pop             Lap          electrons
  1    1    1      H    1   --   6.94070147E+01  1.75091184E+00 -1.36155738E-01  1.74579917E+00
  2    2    2      H    1   --   7.02756294E+01  1.75210614E+00  2.41824264E-01  1.74591058E+00
  3    3    3      H    1   --   7.34648458E+01  1.78669217E+00  2.53508598E-01  1.77752355E+00
  4    4    4      H    1   --   7.22833032E+01  1.76691393E+00 -6.93002435E-02  1.75945169E+00
  5    5    5      H    1   --   6.83749017E+01  1.76369078E+00 -1.45605798E-01  1.75663080E+00
  6    6    6      H    1   --   6.96168201E+01  1.76000046E+00 -4.36989544E-02  1.74925429E+00
  7    7    7      H    1   --   7.78589450E+01  1.84681387E+00  1.68883942E-01  1.83204476E+00
  8    8    8      H    1   --   7.23360183E+01  1.80309396E+00 -2.55971631E-01  1.78915278E+00
  9    9    9      H    1   --   7.43072617E+01  1.78698228E+00 -1.96006009E-02  1.77706111E+00
  10   10   10     H    1   --   8.15012729E+01  1.77000003E+00  6.66137586E-02  1.76214034E+00
  11   11   11     H    1   --   6.68582419E+01  1.79587776E+00 -7.54953081E-02  1.78261349E+00
  12   12   12     H    1   --   7.19685311E+01  1.76811260E+00 -1.51220627E-02  1.76024445E+00
  13   13   13     H    1   --   6.33443749E+01  1.72094588E+00 -5.72475017E-01  1.72084797E+00
  14   14   14     H    1   --   7.83491558E+01  1.76024734E+00 -6.20216505E-02  1.75302360E+00
  15   15   15     H    1   --   7.23901066E+01  1.79131968E+00 -2.29760577E-01  1.78077617E+00
  16   16   16     H    1   --   6.96231235E+01  1.75493606E+00  1.38311148E-01  1.74742146E+00
  17   17   17     H    1   --   7.83515768E+01  1.79919539E+00  3.10335087E-01  1.78718288E+00
  18   18   18     H    1   --   7.28690770E+01  1.76881142E+00 -7.68579514E-01  1.76162797E+00
  19   19   19     H    1   --   7.08841031E+01  1.75230313E+00  2.05438654E-03  1.74622660E+00
  20   20   20     H    1   --   7.64408675E+01  1.75851752E+00  4.58927016E-02  1.74931406E+00
  21   21   21     H    1   --   8.13747300E+01  1.75290971E+00  3.38089612E-01  1.74717345E+00
  22   22   22     H    1   --   7.90937915E+01  1.81731475E+00 -1.54816258E-01  1.80292178E+00
  23   23   23     H    1   --   6.27993836E+01  1.71708191E+00 -3.16593131E-01  1.71698469E+00
  24   24   24     H    1   --   7.68566053E+01  1.75510280E+00 -2.39082050E-01  1.74902754E+00
  25   25   25     H    1   --   6.56960062E+01  1.75519145E+00  7.65068085E-02  1.74837053E+00
  26   26   26     H    1   --   7.27403058E+01  1.78545981E+00 -2.97876327E-01  1.77556641E+00
  27   27   27     H    1   --   6.36593131E+01  1.75308333E+00 -1.63071189E-02  1.74677027E+00
  28   28   28     H    1   --   7.07732587E+01  1.76221727E+00  4.55411454E-02  1.75583453E+00
  29   29   29     Mg   12  --   4.18235833E+01  1.03353623E+01 -4.20442555E-01  4.20100654E-01
  30   30   30     Mg   12  --   4.23417957E+01  1.03670379E+01 -1.67422013E-01  4.00537650E-01
  31   31   31     Mg   12  --   3.81392450E+01  1.04579875E+01 -3.63026227E-01  3.88112126E-01
  32   32   32     Mg   12  --   4.28951354E+01  1.07319815E+01  4.19118894E-01  4.05370835E-01
  33   33   33     Mg   12  --   4.15801028E+01  1.03055028E+01  5.02090943E-02  4.13351539E-01
  34   34   34     Mg   12  --   3.88366653E+01  1.05255873E+01 -1.99086313E-02  3.88125543E-01
  35   35   35     Mg   12  --   4.17406230E+01  1.09642154E+01 -1.77985812E-01  3.69350663E-01
  36   36   36     Mg   12  --   4.16042334E+01  1.02890273E+01 -1.75185486E-01  3.54434810E-01
  37   37   37     S    16  --   1.96619105E+02  1.75462454E+01 -2.32811450E-01  7.55522546E+00
  38   38   38     S    16  --   1.96249184E+02  1.73710316E+01 -1.18831650E-01  7.56819380E+00
  39   39   39     S    16  --   2.02770393E+02  1.73052258E+01  3.42966665E-01  7.56711393E+00
  40   40   40     S    16  --   1.97864969E+02  1.73725048E+01  1.93048870E-01  7.56399417E+00
  41   41   41     Ca   20  --   8.64702875E+01  1.91240439E+01  3.25174840E-01  8.53543966E+00
  42   42   42     Ca   20  --   8.67988364E+01  1.83468635E+01  5.46510137E-02  8.53430591E+00
  43   43   43     Ca   20  --   9.01599254E+01  1.83325758E+01  9.63258229E-02  8.51851509E+00
  44   44   44     Ca   20  --   8.83041025E+01  1.88838465E+01  3.02078801E-01  8.52900911E+00
  45   45   45     Ca   20  --   8.67372767E+01  1.97265392E+01  6.50200612E-01  8.52364551E+00
  46   46   46     Ca   20  --   8.57496858E+01  1.99658638E+01  6.33239419E-02  8.54664810E+00
  47   47   47     Ca   20  --   8.81992131E+01  1.87671022E+01  1.82881106E-01  8.51862505E+00
  48   48   48     Ca   20  --   9.01313052E+01  1.76423259E+01  2.69283853E-02  8.52159726E+00
  49   49   49     Ca   20  --   8.93469523E+01  1.80265728E+01 -1.44724545E-01  8.52172300E+00
  50   50   50     Ca   20  --   8.79651379E+01  2.19807985E+01  8.44330853E-01  8.52968298E+00
------------------------------------------------------------------------------------------------
  Sum                            4.02582632E+03  3.93924075E+02  4.44089210E-13  1.68000000E+02
```

The error bar is the root of the sum of the squares of the two changes in each element's mean. It covers the settings and the choice between these two functionals, and not the choice of how to divide space.

| Element | First run (e) | Lighter settings (e) | HSE06 (e) | ± |
| --- | --- | --- | --- | --- |
| Ca | +1.469 | +1.467 | +1.472 | 0.005 |
| Mg | +1.625 | +1.623 | +1.608 | 0.016 |
| H | -0.766 | -0.765 | -0.762 | 0.003 |
| S | -1.564 | -1.561 | -1.564 | 0.004 |

Hirshfeld's rule divides space otherwise. It shares the density at each point among the atoms in proportion to their free, neutral densities, and usually gives smaller charges. Here it was applied to the smooth valence density of the first run.

```
* Integrated atomic properties
# Integrable properties 1 to 4
# Id   cp   ncp   Name  Z   mult     Volume            Pop             Lap          electrons
  1    1    1      H    1   --   3.50279911E+01  1.16217653E+00 -2.39676672E-01  1.15156698E+00
  2    2    2      H    1   --   3.51388378E+01  1.15594484E+00 -2.40678924E-01  1.14387715E+00
  3    3    3      H    1   --   3.53754900E+01  1.14460258E+00 -3.03315736E-01  1.12730504E+00
  4    4    4      H    1   --   3.58000250E+01  1.16813984E+00 -2.28139669E-01  1.15347774E+00
  5    5    5      H    1   --   3.46675347E+01  1.17107287E+00 -1.96862058E-01  1.15706340E+00
  6    6    6      H    1   --   3.48342397E+01  1.17758171E+00 -1.54214667E-01  1.15670179E+00
  7    7    7      H    1   --   3.55804126E+01  1.14693586E+00 -3.60940349E-01  1.11932455E+00
  8    8    8      H    1   --   3.49206470E+01  1.16028848E+00 -2.30947682E-01  1.13512468E+00
  9    9    9      H    1   --   3.51570375E+01  1.13111628E+00 -3.09988027E-01  1.11299396E+00
  10   10   10     H    1   --   3.80907049E+01  1.15876421E+00 -2.75805877E-01  1.14339360E+00
  11   11   11     H    1   --   3.33734666E+01  1.15893201E+00 -2.13126540E-01  1.13410053E+00
  12   12   12     H    1   --   3.55183167E+01  1.16513520E+00 -2.23260250E-01  1.14991597E+00
  13   13   13     H    1   --   3.40823548E+01  1.18118355E+00 -1.70229448E-01  1.17938691E+00
  14   14   14     H    1   --   3.72378054E+01  1.13503840E+00 -3.00294434E-01  1.12174036E+00
  15   15   15     H    1   --   3.45926306E+01  1.16045171E+00 -2.37884615E-01  1.14042904E+00
  16   16   16     H    1   --   3.48399705E+01  1.15702455E+00 -2.20746455E-01  1.14245932E+00
  17   17   17     H    1   --   3.61675061E+01  1.14517055E+00 -2.84277635E-01  1.12337249E+00
  18   18   18     H    1   --   3.58063866E+01  1.16399516E+00 -2.32518202E-01  1.15007233E+00
  19   19   19     H    1   --   3.54223548E+01  1.15797693E+00 -2.29518431E-01  1.14607497E+00
  20   20   20     H    1   --   3.67968134E+01  1.17389731E+00 -1.93658280E-01  1.15570331E+00
  21   21   21     H    1   --   3.81395262E+01  1.13499367E+00 -3.22353449E-01  1.12423328E+00
  22   22   22     H    1   --   3.58414412E+01  1.13629868E+00 -3.14882319E-01  1.10988637E+00
  23   23   23     H    1   --   3.39027714E+01  1.17965112E+00 -1.67097752E-01  1.17785975E+00
  24   24   24     H    1   --   3.71659483E+01  1.14826372E+00 -2.94592724E-01  1.13668894E+00
  25   25   25     H    1   --   3.39124502E+01  1.16596803E+00 -1.98712601E-01  1.15268776E+00
  26   26   26     H    1   --   3.49607646E+01  1.14282813E+00 -2.92730530E-01  1.12423157E+00
  27   27   27     H    1   --   3.33445976E+01  1.16979155E+00 -1.84218441E-01  1.15706327E+00
  28   28   28     H    1   --   3.51824423E+01  1.15293141E+00 -2.66382890E-01  1.14029347E+00
  29   29   29     Mg   12  --   1.17347994E+02  1.17017036E+01  2.99628901E-01  1.78097806E+00
  30   30   30     Mg   12  --   1.17636912E+02  1.15999617E+01  3.48492732E-01  1.74865447E+00
  31   31   31     Mg   12  --   1.07900217E+02  1.17657336E+01  1.04978988E+00  1.81088455E+00
  32   32   32     Mg   12  --   1.20586306E+02  1.16424351E+01  3.43789618E-01  1.74035514E+00
  33   33   33     Mg   12  --   1.18709341E+02  1.15667146E+01  2.75712690E-01  1.77067679E+00
  34   34   34     Mg   12  --   1.09296299E+02  1.16334102E+01  1.01649206E+00  1.79349311E+00
  35   35   35     Mg   12  --   1.13646322E+02  1.16050265E+01  7.79190107E-01  1.71374842E+00
  36   36   36     Mg   12  --   1.14813586E+02  1.15773305E+01  7.37694506E-01  1.70513134E+00
  37   37   37     S    16  --   1.22911021E+02  1.60370278E+01 -1.89097942E+00  6.16305037E+00
  38   38   38     S    16  --   1.22159415E+02  1.62009700E+01 -1.91394007E+00  6.14801309E+00
  39   39   39     S    16  --   1.25242588E+02  1.65733599E+01 -1.91951578E+00  6.16111976E+00
  40   40   40     S    16  --   1.23237927E+02  1.60483319E+01 -1.91091763E+00  6.15938730E+00
  41   41   41     Ca   20  --   1.56486183E+02  1.93232751E+01  1.00205668E+00  9.75376845E+00
  42   42   42     Ca   20  --   1.64378215E+02  1.99493607E+01  9.59339305E-01  9.74950999E+00
  43   43   43     Ca   20  --   1.66557578E+02  1.94909826E+01  9.11084716E-01  9.71555352E+00
  44   44   44     Ca   20  --   1.63468855E+02  2.11118760E+01  8.69424992E-01  9.73336773E+00
  45   45   45     Ca   20  --   1.62299760E+02  1.95706807E+01  1.02641285E+00  9.73919794E+00
  46   46   46     Ca   20  --   1.55057485E+02  1.93892757E+01  1.02462335E+00  9.75421585E+00
  47   47   47     Ca   20  --   1.59740684E+02  1.93201186E+01  1.05378812E+00  9.72687189E+00
  48   48   48     Ca   20  --   1.68062699E+02  1.95639450E+01  8.97662948E-01  9.71663441E+00
  49   49   49     Ca   20  --   1.65414090E+02  2.07480708E+01  9.04885490E-01  9.71519970E+00
  50   50   50     Ca   20  --   1.59992379E+02  1.93210029E+01  1.02233861E+00  9.73315959E+00
------------------------------------------------------------------------------------------------
  Sum                            4.02582632E+03  3.88146748E+02  6.33686437E-11  1.68000000E+02
```

critic2 took 35.2 s, reading the grids included, with 16 threads (AMD EPYC).

| Element | Valence | Mean N | Hirshfeld charge (e) | Bader charge (e) |
| --- | --- | --- | --- | --- |
| Ca | 10 | 9.734 | +0.266 | +1.469 |
| Mg | 2 | 1.758 | +0.242 | +1.625 |
| H | 1 | 1.142 | -0.142 | -0.766 |
| S | 6 | 6.158 | -0.158 | -1.564 |

The nominal charges are oxidation states that were assumed with the composition, and not calculated, so they need not be this structure's. Against them the mean Bader charges are Ca +1.47 for +2 (73%), Mg +1.63 for +2 (81%), H -0.77 for -1 (77%) and S -1.56 for -2 (78%).

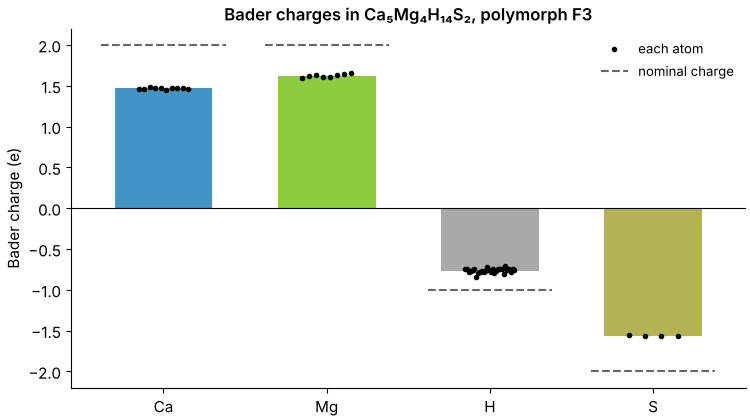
Ordering F3-5 (P1). The Bader charge of each atom (dots) and each element's mean (bars), with the assumed nominal charges (dashed).

Neighbours are pairs with no third atom in the sphere that they span, and within 1.2 times either atom's nearest distance, with each distance scaled by the two covalent radii. A contact with under a fifth of the density of the densest one between the same elements is left out, as is one whose line dips twice. Along each pair's straight line the density of all electrons was interpolated, and its least value found. That lies close to the bond critical point of an unbent bond. It is low where closed shells touch, and higher where electrons are shared. Its place divides the distance into two radii.

| Pair | Distance (Å) | In the cell | Least density (e/Å³) | First radius (Å) | Second radius (Å) |
| --- | --- | --- | --- | --- | --- |
| Mg2–H6 | 1.794 | 1 | 0.288 | 0.91 | 0.88 |
| Mg5–H20 | 1.834 | 1 | 0.262 | 0.92 | 0.92 |
| Mg4–H8 | 1.880 | 1 | 0.237 | 0.94 | 0.94 |
| Mg6–H12 | 1.897 | 1 | 0.230 | 0.95 | 0.95 |
| Mg5–H15 | 1.903 | 1 | 0.222 | 0.95 | 0.95 |
| Mg5–H16 | 1.906 | 1 | 0.225 | 0.95 | 0.95 |
| Mg3–H4 | 1.913 | 1 | 0.221 | 0.94 | 0.98 |
| Mg4–H17 | 1.916 | 1 | 0.219 | 0.94 | 0.98 |
| Mg2–H11 | 1.917 | 1 | 0.219 | 0.94 | 0.98 |
| Mg3–H5 | 1.931 | 1 | 0.211 | 0.95 | 0.98 |
| Mg1–H10 | 1.932 | 1 | 0.219 | 0.95 | 0.99 |
| Mg6–H18 | 1.932 | 1 | 0.213 | 0.95 | 0.99 |
| Mg1–H14 | 1.937 | 1 | 0.216 | 0.95 | 0.99 |
| Mg5–H7 | 1.948 | 1 | 0.206 | 0.95 | 0.99 |
| Mg8–H25 | 1.952 | 1 | 0.204 | 0.96 | 1.00 |
| Mg1–H22 | 1.964 | 1 | 0.197 | 0.96 | 1.00 |
| Mg7–H27 | 1.969 | 1 | 0.197 | 0.96 | 1.00 |
| Mg1–H2 | 1.977 | 1 | 0.198 | 0.97 | 1.01 |
| Mg4–H28 | 1.982 | 1 | 0.196 | 0.97 | 1.01 |
| Mg1–H19 | 1.984 | 1 | 0.194 | 0.97 | 1.01 |
| Mg8–H11 | 1.992 | 1 | 0.179 | 0.98 | 1.02 |
| Mg4–H24 | 1.994 | 1 | 0.192 | 0.98 | 1.02 |
| Mg7–H26 | 2.019 | 1 | 0.177 | 0.99 | 1.03 |
| Mg2–H21 | 2.021 | 1 | 0.184 | 0.97 | 1.05 |
| Mg2–H1 | 2.030 | 1 | 0.176 | 0.97 | 1.06 |
| Mg8–H8 | 2.031 | 1 | 0.172 | 0.97 | 1.06 |
| Mg4–H22 | 2.035 | 1 | 0.169 | 0.98 | 1.06 |
| Mg5–H9 | 2.058 | 1 | 0.165 | 0.99 | 1.07 |
| Mg2–H9 | 2.062 | 1 | 0.167 | 0.99 | 1.07 |
| Mg1–H3 | 2.092 | 1 | 0.155 | 1.00 | 1.09 |
| Mg7–H3 | 2.099 | 1 | 0.149 | 1.01 | 1.09 |
| Mg7–H17 | 2.117 | 1 | 0.142 | 1.02 | 1.10 |
| Mg5–H26 | 2.137 | 1 | 0.139 | 1.03 | 1.11 |
| Mg4–H7 | 2.166 | 1 | 0.130 | 1.02 | 1.15 |
| Mg8–H15 | 2.235 | 1 | 0.113 | 1.05 | 1.18 |
| Mg8–H22 | 2.241 | 1 | 0.108 | 1.05 | 1.19 |
| Mg8–H7 | 2.323 | 1 | 0.098 | 1.07 | 1.25 |
| Mg3–S1 | 2.543 | 1 | 0.187 | 0.97 | 1.58 |
| Mg3–S3 | 2.558 | 1 | 0.182 | 0.97 | 1.59 |
| Mg6–S1 | 2.561 | 1 | 0.181 | 0.97 | 1.59 |
| Mg3–S2 | 2.581 | 1 | 0.173 | 0.98 | 1.60 |
| Mg6–S2 | 2.593 | 1 | 0.167 | 0.99 | 1.61 |
| Mg3–S4 | 2.596 | 1 | 0.169 | 0.99 | 1.61 |
| Mg7–S2 | 2.599 | 1 | 0.167 | 0.99 | 1.61 |
| Mg6–S3 | 2.610 | 1 | 0.164 | 0.99 | 1.62 |
| Mg6–S4 | 2.618 | 1 | 0.160 | 0.99 | 1.62 |
| Mg7–S4 | 2.666 | 1 | 0.146 | 1.01 | 1.65 |
| Mg8–S3 | 2.732 | 1 | 0.129 | 1.04 | 1.69 |
| Mg8–S1 | 2.878 | 1 | 0.097 | 1.06 | 1.81 |
| Ca2–H20 | 2.127 | 1 | 0.232 | 1.23 | 0.89 |
| Ca2–H6 | 2.137 | 1 | 0.225 | 1.24 | 0.90 |
| Ca2–H13 | 2.187 | 1 | 0.216 | 1.25 | 0.94 |
| Ca5–H23 | 2.197 | 1 | 0.211 | 1.25 | 0.94 |
| Ca10–H13 | 2.209 | 1 | 0.202 | 1.26 | 0.95 |
| Ca3–H16 | 2.220 | 1 | 0.196 | 1.27 | 0.95 |
| Ca10–H15 | 2.220 | 1 | 0.196 | 1.27 | 0.95 |
| Ca4–H6 | 2.225 | 1 | 0.191 | 1.27 | 0.96 |
| Ca10–H23 | 2.227 | 1 | 0.197 | 1.25 | 0.98 |
| Ca6–H27 | 2.233 | 1 | 0.190 | 1.27 | 0.96 |
| Ca6–H23 | 2.235 | 1 | 0.191 | 1.25 | 0.98 |
| Ca1–H23 | 2.240 | 1 | 0.188 | 1.25 | 0.99 |
| Ca7–H13 | 2.240 | 1 | 0.191 | 1.25 | 0.99 |
| Ca5–H19 | 2.241 | 1 | 0.192 | 1.28 | 0.96 |
| Ca5–H10 | 2.242 | 1 | 0.189 | 1.28 | 0.96 |
| Ca6–H25 | 2.254 | 1 | 0.182 | 1.26 | 0.99 |
| Ca8–H19 | 2.257 | 1 | 0.183 | 1.26 | 0.99 |
| Ca1–H27 | 2.261 | 1 | 0.178 | 1.27 | 0.99 |
| Ca7–H27 | 2.265 | 1 | 0.178 | 1.27 | 1.00 |
| Ca10–H25 | 2.265 | 1 | 0.177 | 1.27 | 1.00 |
| Ca9–H2 | 2.268 | 1 | 0.179 | 1.27 | 1.00 |
| Ca4–H1 | 2.271 | 1 | 0.175 | 1.27 | 1.00 |
| Ca5–H15 | 2.273 | 1 | 0.169 | 1.27 | 1.00 |
| Ca1–H13 | 2.280 | 1 | 0.173 | 1.28 | 1.00 |
| Ca9–H5 | 2.280 | 1 | 0.171 | 1.28 | 1.00 |
| Ca4–H5 | 2.283 | 1 | 0.168 | 1.28 | 1.00 |
| Ca7–H5 | 2.284 | 1 | 0.172 | 1.28 | 1.00 |
| Ca8–H1 | 2.284 | 1 | 0.173 | 1.28 | 1.00 |
| Ca2–H10 | 2.287 | 1 | 0.167 | 1.28 | 1.01 |
| Ca4–H28 | 2.288 | 1 | 0.170 | 1.28 | 1.01 |
| Ca10–H18 | 2.295 | 1 | 0.170 | 1.29 | 1.01 |
| Ca9–H20 | 2.297 | 1 | 0.169 | 1.29 | 1.01 |
| Ca8–H2 | 2.306 | 1 | 0.164 | 1.29 | 1.01 |
| Ca5–H11 | 2.311 | 1 | 0.156 | 1.29 | 1.02 |
| Ca7–H25 | 2.314 | 1 | 0.158 | 1.30 | 1.02 |
| Ca3–H4 | 2.325 | 1 | 0.155 | 1.30 | 1.02 |
| Ca8–H18 | 2.329 | 1 | 0.153 | 1.30 | 1.02 |
| Ca4–H12 | 2.330 | 1 | 0.152 | 1.30 | 1.03 |
| Ca3–H1 | 2.335 | 1 | 0.153 | 1.31 | 1.03 |
| Ca3–H24 | 2.337 | 1 | 0.155 | 1.31 | 1.03 |
| Ca9–H26 | 2.338 | 1 | 0.154 | 1.31 | 1.03 |
| Ca6–H11 | 2.342 | 1 | 0.154 | 1.31 | 1.03 |
| Ca8–H21 | 2.344 | 1 | 0.153 | 1.31 | 1.03 |
| Ca8–H4 | 2.351 | 1 | 0.147 | 1.32 | 1.03 |
| Ca1–H12 | 2.355 | 1 | 0.149 | 1.32 | 1.04 |
| Ca9–H12 | 2.355 | 1 | 0.145 | 1.32 | 1.04 |
| Ca3–H18 | 2.362 | 1 | 0.142 | 1.32 | 1.04 |
| Ca9–H16 | 2.365 | 1 | 0.145 | 1.30 | 1.06 |
| Ca1–H3 | 2.368 | 1 | 0.146 | 1.30 | 1.07 |
| Ca4–H24 | 2.368 | 1 | 0.146 | 1.30 | 1.07 |
| Ca1–H28 | 2.372 | 1 | 0.138 | 1.33 | 1.04 |
| Ca6–H4 | 2.372 | 1 | 0.144 | 1.30 | 1.07 |
| Ca6–H21 | 2.373 | 1 | 0.149 | 1.31 | 1.07 |
| Ca2–H3 | 2.376 | 1 | 0.143 | 1.31 | 1.07 |
| Ca2–H17 | 2.381 | 1 | 0.131 | 1.33 | 1.05 |
| Ca4–H2 | 2.387 | 1 | 0.134 | 1.34 | 1.05 |
| Ca1–H14 | 2.393 | 1 | 0.139 | 1.32 | 1.08 |
| Ca3–H8 | 2.395 | 1 | 0.134 | 1.32 | 1.08 |
| Ca8–H16 | 2.412 | 1 | 0.126 | 1.33 | 1.09 |
| Ca7–H17 | 2.422 | 1 | 0.129 | 1.33 | 1.09 |
| Ca3–H19 | 2.429 | 1 | 0.123 | 1.34 | 1.09 |
| Ca9–H14 | 2.429 | 1 | 0.130 | 1.34 | 1.09 |
| Ca3–H9 | 2.433 | 1 | 0.123 | 1.34 | 1.09 |
| Ca5–H8 | 2.438 | 1 | 0.116 | 1.34 | 1.10 |
| Ca4–H26 | 2.446 | 1 | 0.119 | 1.35 | 1.10 |
| Ca7–H28 | 2.449 | 1 | 0.126 | 1.35 | 1.10 |
| Ca6–H9 | 2.501 | 1 | 0.111 | 1.38 | 1.13 |
| Ca8–H22 | 2.511 | 1 | 0.105 | 1.38 | 1.13 |
| Ca9–H24 | 2.525 | 1 | 0.103 | 1.36 | 1.16 |
| Ca7–H14 | 2.595 | 1 | 0.088 | 1.40 | 1.19 |
| Ca10–H21 | 2.790 | 1 | 0.064 | 1.45 | 1.34 |
| Ca10–H9 | 2.890 | 1 | 0.055 | 1.50 | 1.39 |
| Ca5–S1 | 2.808 | 1 | 0.184 | 1.26 | 1.54 |
| Ca10–S4 | 2.902 | 1 | 0.155 | 1.31 | 1.60 |
| Ca10–S2 | 2.903 | 1 | 0.153 | 1.31 | 1.60 |
| Ca6–S2 | 2.913 | 1 | 0.151 | 1.31 | 1.60 |
| Ca6–S4 | 2.915 | 1 | 0.151 | 1.31 | 1.60 |
| Ca7–S1 | 2.919 | 1 | 0.147 | 1.31 | 1.61 |
| Ca2–S4 | 2.935 | 1 | 0.140 | 1.32 | 1.61 |
| Ca5–S3 | 2.941 | 1 | 0.138 | 1.32 | 1.62 |
| Ca1–S1 | 2.944 | 1 | 0.141 | 1.32 | 1.62 |
| Ca2–S2 | 2.959 | 1 | 0.132 | 1.33 | 1.63 |
| Ca7–S3 | 2.981 | 1 | 0.133 | 1.34 | 1.64 |
| Ca1–S3 | 2.991 | 1 | 0.130 | 1.35 | 1.65 |
| Ca9–S4 | 2.997 | 1 | 0.125 | 1.35 | 1.65 |
| Ca4–S2 | 3.002 | 1 | 0.124 | 1.35 | 1.65 |
| Ca3–S1 | 3.033 | 1 | 0.119 | 1.33 | 1.70 |
| Ca8–S3 | 3.050 | 1 | 0.114 | 1.34 | 1.71 |

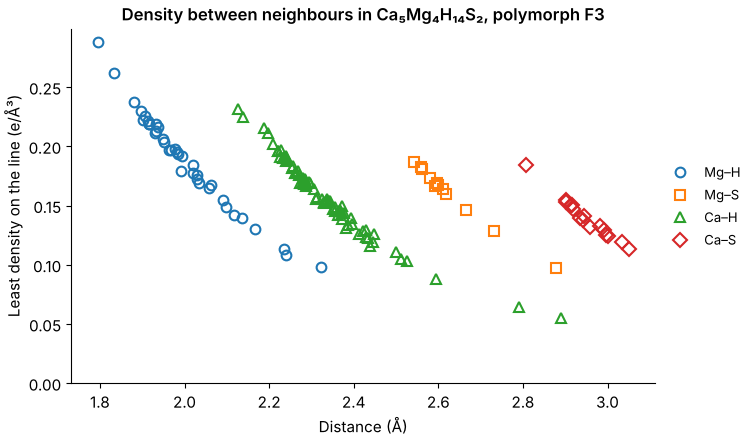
Ordering F3-5 (P1). The least electron density on the straight line between each pair of neighbours, against their distance.

This is the density in e/Å³ along the densest contact of each pair of elements, against the share of the way from the first atom to the second.

| Share | Mg–H, 1.79 Å | Mg–S, 2.54 Å | Ca–H, 2.13 Å | Ca–S, 2.81 Å |
| --- | --- | --- | --- | --- |
| 0.15 | 23 | 8.92 | 9.35 | 5.79 |
| 0.20 | 10.9 | 2.8 | 5.71 | 3.73 |
| 0.25 | 4.85 | 0.902 | 4.17 | 1.91 |
| 0.30 | 2.14 | 0.345 | 2.63 | 0.878 |
| 0.35 | 0.987 | 0.202 | 1.51 | 0.411 |
| 0.40 | 0.513 | 0.191 | 0.844 | 0.229 |
| 0.45 | 0.335 | 0.232 | 0.484 | 0.184 |
| 0.50 | 0.288 | 0.307 | 0.309 | 0.208 |
| 0.55 | 0.304 | 0.417 | 0.24 | 0.281 |
| 0.60 | 0.355 | 0.577 | 0.236 | 0.405 |
| 0.65 | 0.432 | 0.789 | 0.273 | 0.594 |
| 0.70 | 0.54 | 1.04 | 0.346 | 0.848 |
| 0.75 | 0.694 | 1.29 | 0.464 | 1.14 |
| 0.80 | 0.904 | 1.77 | 0.649 | 1.47 |
| 0.85 | 1.19 | 5.47 | 0.925 | 3.41 |

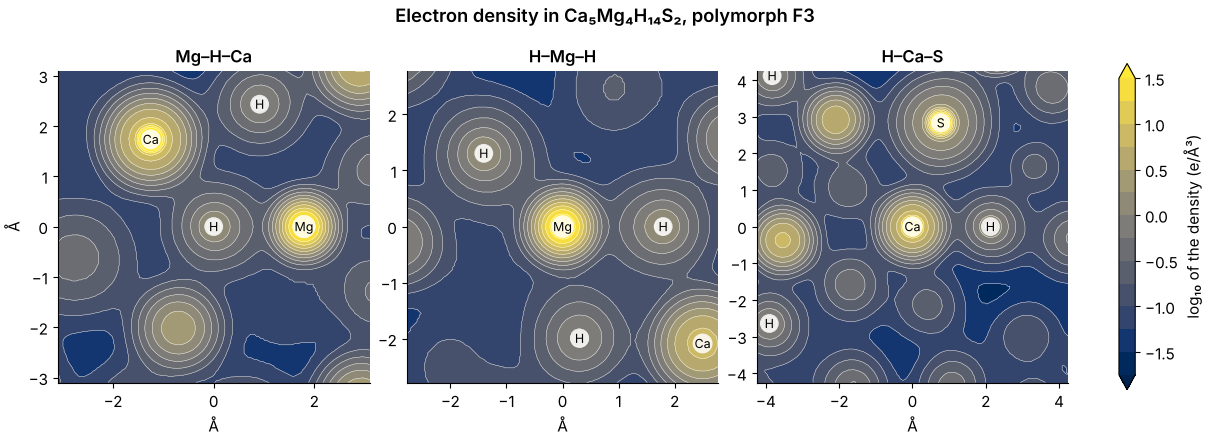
Ordering F3-5 (P1). The density of all electrons in planes through Mg–H–Ca, H–Mg–H and H–Ca–S, with contours a quarter of a decade apart. Atoms within 0.35 Å of a plane are labelled.

The electron localisation function, ELF, is near 1 where electrons pair, 0.5 in a uniform gas, and near 0 between closed shells. It was found from the smooth valence orbitals on a grid of 48×54×60 points, so it is only qualitative near a nucleus, and means nothing inside the cores. These are its values along the same lines.

| Share | Mg–H | Mg–S | Ca–H | Ca–S |
| --- | --- | --- | --- | --- |
| 0.25 | 0.20 | 0.14 | 0.86 | 0.84 |
| 0.30 | 0.49 | 0.33 | 0.86 | 0.71 |
| 0.35 | 0.76 | 0.54 | 0.81 | 0.34 |
| 0.40 | 0.90 | 0.69 | 0.65 | 0.10 |
| 0.45 | 0.95 | 0.78 | 0.37 | 0.09 |
| 0.50 | 0.98 | 0.83 | 0.16 | 0.29 |
| 0.55 | 0.99 | 0.86 | 0.11 | 0.64 |
| 0.60 | 0.99 | 0.88 | 0.22 | 0.81 |
| 0.65 | 1.00 | 0.88 | 0.56 | 0.86 |
| 0.70 | 1.00 | 0.87 | 0.88 | 0.87 |
| 0.75 | 1.00 | 0.82 | 0.99 | 0.85 |

| Pair | Mean ELF where the density is least |
| --- | --- |
| Mg–H | 0.83 |
| Mg–S | 0.57 |
| Ca–H | 0.09 |
| Ca–S | 0.07 |

Only the outer shell of Mg counts in this ELF, which raises it beside that element even where a bond is ionic. A high value there doesn't show covalent bonding.

Its maxima above 0.6 that lie over 0.45 Å from every nucleus mark bonding pairs, lone pairs, or the closed outer shell of an anion or a cation. One this close to a heavy atom can lie inside its core. In a void with almost no density the function is unreliable. Those over 0.5 Å beyond the nearest atom's covalent radius aren't listed. This is the highest beside each site.

| Nearest site | ELF | Fractional position | Distance (Å) | Next nearest | Its distance (Å) |
| --- | --- | --- | --- | --- | --- |
| S1 | 0.88 | 0.375 0.870 0.900 | 0.90 | Mg3 | 1.65 |
| S3 | 0.88 | 0.688 0.870 0.900 | 0.88 | Mg3 | 1.68 |
| S2 | 0.88 | 0.729 0.593 0.000 | 0.91 | Mg3 | 1.68 |
| S4 | 0.88 | 0.417 0.593 0.000 | 0.93 | Mg3 | 1.68 |
| Ca8 | 0.87 | 0.812 0.778 0.617 | 0.61 | H22 | 1.98 |
| Ca3 | 0.87 | 0.396 0.685 0.633 | 0.60 | H9 | 1.83 |
| Ca2 | 0.87 | 0.083 0.389 0.183 | 0.61 | H13 | 2.08 |
| Ca7 | 0.87 | 0.521 0.037 0.050 | 0.59 | H27 | 2.12 |
| Ca1 | 0.87 | 0.917 0.130 0.083 | 0.59 | H3 | 1.91 |
| Ca5 | 0.87 | 0.979 0.074 0.700 | 0.61 | H19 | 2.05 |
| Ca10 | 0.87 | 0.104 0.426 0.817 | 0.60 | H18 | 1.99 |
| Ca9 | 0.87 | 0.229 0.759 0.317 | 0.59 | H16 | 2.07 |
| Ca6 | 0.87 | 0.708 0.426 0.867 | 0.59 | H23 | 2.12 |
| Ca4 | 0.87 | 0.792 0.704 0.300 | 0.61 | H2 | 1.89 |

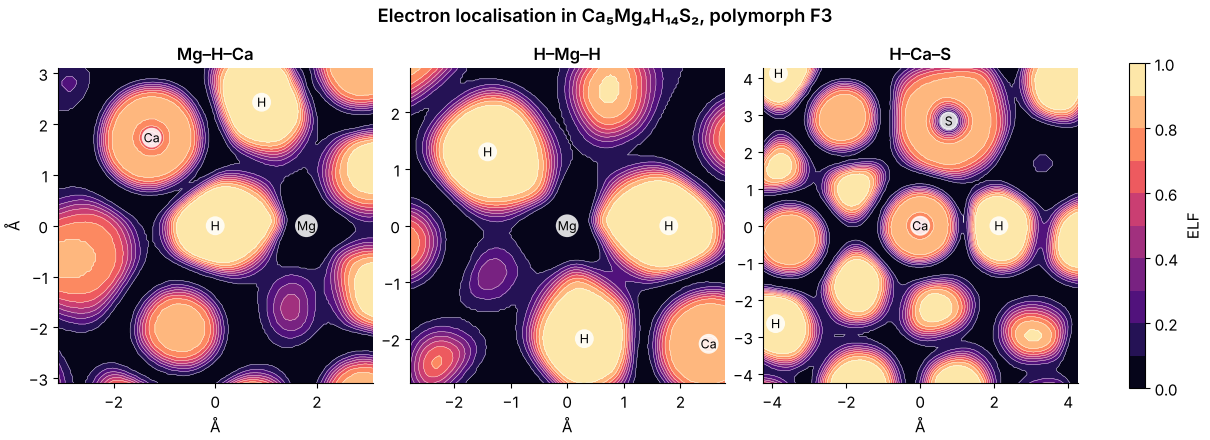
Ordering F3-5 (P1). The electron localisation function of the valence electrons in planes through Mg–H–Ca, H–Mg–H and H–Ca–S. Atoms within 0.35 Å of a plane are labelled, and values inside their cores mean nothing. Any specks or ragged edges where the density is low are numerical noise.

VASP averages an electron's electrostatic energy in the smooth density over a small sphere round each nucleus. Between atoms of one element, a lower energy tends to bind the core electrons more tightly. It isn't a core level, which also feels exchange and correlation, and the true shape of the atom's own shells inside its sphere. So calculated core levels can split by more or less. These are VASP's values in eV, with the atoms in order of atomic number.

```
 average (electrostatic) potential at core
       1 -30.5496       2 -30.6286       3 -30.8397       4 -30.7459       5 -30.8881
       6 -30.8227       7 -30.8889       8 -31.0204       9 -30.9136      10 -30.7252
      11 -31.0821      12 -30.7683      13 -30.5337      14 -30.7707      15 -31.0587
      16 -30.7054      17 -31.1514      18 -30.9268      19 -30.7659      20 -30.5937
      21 -30.6012      22 -31.2086      23 -30.5055      24 -30.4924      25 -30.8042
      26 -30.9131      27 -30.7350      28 -30.6698      29 -40.5643      30 -40.6916
      31 -40.4990      32 -40.7676      33 -40.4179      34 -40.6426      35 -41.1894
      36 -41.3051      37-139.9672      38-140.0684      39-139.9758      40-140.0160
      41 -99.5392      42 -99.4417      43 -99.8117      44 -99.5579      45 -99.6005
      46 -99.5387      47 -99.7991      48 -99.7485      49 -99.7415      50 -99.6805
```

| Site | Energy at the core (eV) | Below the element's mean (eV) | Madelung potential of the Bader charges (V) | Of the nominal charges (V) |
| --- | --- | --- | --- | --- |
| Ca1 | -99.539 | -0.11 | -14.88 | -20.07 |
| Ca2 | -99.442 | -0.20 | -15.20 | -20.51 |
| Ca3 | -99.812 | +0.17 | -14.61 | -19.52 |
| Ca4 | -99.558 | -0.09 | -14.78 | -19.95 |
| Ca5 | -99.600 | -0.05 | -15.13 | -20.26 |
| Ca6 | -99.539 | -0.11 | -14.54 | -19.72 |
| Ca7 | -99.799 | +0.15 | -14.80 | -19.83 |
| Ca8 | -99.749 | +0.10 | -14.60 | -19.59 |
| Ca9 | -99.742 | +0.10 | -14.63 | -19.67 |
| Ca10 | -99.680 | +0.03 | -14.80 | -19.83 |
| Mg1 | -40.564 | -0.20 | -16.96 | -21.55 |
| Mg2 | -40.692 | -0.07 | -17.04 | -21.61 |
| Mg3 | -40.499 | -0.26 | -17.27 | -21.59 |
| Mg4 | -40.768 | +0.01 | -16.93 | -21.32 |
| Mg5 | -40.418 | -0.34 | -17.22 | -21.85 |
| Mg6 | -40.643 | -0.12 | -17.38 | -21.60 |
| Mg7 | -41.189 | +0.43 | -17.18 | -21.39 |
| Mg8 | -41.305 | +0.55 | -17.55 | -21.64 |
| H1 | -30.550 | -0.25 | +9.02 | +11.92 |
| H2 | -30.629 | -0.17 | +8.92 | +11.82 |
| H3 | -30.840 | +0.04 | +9.63 | +12.10 |
| H4 | -30.746 | -0.05 | +9.81 | +12.81 |
| H5 | -30.888 | +0.09 | +9.90 | +12.95 |
| H6 | -30.823 | +0.03 | +9.54 | +12.40 |
| H7 | -30.889 | +0.09 | +11.03 | +12.93 |
| H8 | -31.020 | +0.22 | +10.22 | +12.77 |
| H9 | -30.914 | +0.12 | +9.79 | +12.44 |
| H10 | -30.725 | -0.07 | +9.41 | +12.14 |
| H11 | -31.082 | +0.29 | +10.31 | +12.95 |
| H12 | -30.768 | -0.03 | +9.55 | +12.50 |
| H13 | -30.534 | -0.26 | +8.04 | +11.47 |
| H14 | -30.771 | -0.03 | +8.88 | +11.72 |
| H15 | -31.059 | +0.26 | +10.13 | +12.86 |
| H16 | -30.705 | -0.09 | +9.00 | +11.86 |
| H17 | -31.151 | +0.35 | +10.31 | +12.86 |
| H18 | -30.927 | +0.13 | +9.77 | +12.82 |
| H19 | -30.766 | -0.03 | +9.03 | +12.07 |
| H20 | -30.594 | -0.20 | +9.14 | +11.97 |
| H21 | -30.601 | -0.20 | +8.54 | +11.31 |
| H22 | -31.209 | +0.41 | +10.72 | +13.09 |
| H23 | -30.506 | -0.29 | +7.90 | +11.37 |
| H24 | -30.492 | -0.30 | +8.64 | +11.37 |
| H25 | -30.804 | +0.01 | +8.97 | +11.94 |
| H26 | -30.913 | +0.12 | +10.00 | +12.47 |
| H27 | -30.735 | -0.06 | +8.99 | +12.02 |
| H28 | -30.670 | -0.13 | +9.18 | +12.04 |
| S1 | -139.967 | -0.04 | +12.64 | +16.21 |
| S2 | -140.068 | +0.06 | +13.04 | +16.59 |
| S3 | -139.976 | -0.03 | +12.65 | +16.09 |
| S4 | -140.016 | +0.01 | +12.90 | +16.48 |

The Madelung potentials are Ewald sums over point charges at the other nuclei. A higher one binds electrons more tightly, but it leaves out the atom's own charge and the shapes of its neighbours, so it need not follow small shifts. Their energy, E = ½ Σ qV, is -7.24 eV per atom with the Bader charges and -12.17 with the nominal ones.

### Means over the orderings

The weights are scaled to add to one: 0.640 and 0.360. The spread is the weighted standard deviation.

| Element | Bader charge (e) | Spread between orderings (e) | Volume (Å³) |
| --- | --- | --- | --- |
| Ca | +1.470 | 0.001 | 13.04 |
| Mg | +1.623 | 0.002 | 6.03 |
| H | -0.766 | 0.000 | 10.81 |
| S | -1.560 | 0.003 | 29.56 |

| Pair | Distance (Å) | Least density (e/Å³) | Orderings that have it |
| --- | --- | --- | --- |
| Mg–H | 1.986 | 0.194 | F3-1 (P1) and F3-5 (P1) |
| Mg–S | 2.626 | 0.161 | F3-1 (P1) and F3-5 (P1) |
| Ca–H | 2.334 | 0.157 | F3-1 (P1) and F3-5 (P1) |
| Ca–S | 2.937 | 0.145 | F3-1 (P1) and F3-5 (P1) |
| Ca–Mg | 3.810 | 0.065 | F3-1 (P1) |

## Thermal expansion and heat capacity of polymorph F3

The phonons here are calculated in the learned interatomic potential that was used for the structure search.

A harmonic crystal doesn't expand. A real one does because its frequencies change with strain, so that straining it can lower the phonons' free energy at the cost of some elastic energy. Two routes are taken. The first expands to first order about the static structure, which gives every direction. The second finds the least of the free energy over several volumes, which also gives the bulk modulus against temperature, but it keeps the static shape of the cell at each volume. Neither includes the change of frequency that the phonons' own amplitudes bring.

Polymorph F3 is an ensemble of orderings. The values are for ordering F3-1 (P1, 50 atoms) and ordering F3-5 (P1, 50 atoms), which stand for 64% and 36% of its weight at 300 K, each for itself and for any uncalculated orderings that are assigned to it. Its values are their averages with those weights, scaled to add up to one, at every temperature, and a spread is their weighted standard deviation. Each is a periodic ordering, so disorder within a crystal isn't included.

### Ordering F3-1

The ordering (P1, 50 atoms) was taken from DFT and relaxed again in the learned potential, since phonons need a structure at rest in the forces that are used. Its volume went from 12.022 to 12.024 Å³ per atom, a change of 0.0%, and the furthest that an atom moved within the cell was 0.057 Å. The conventional cell is then a = 7.310, b = 8.913 and c = 9.748 Å, with α = 79.5°, β = 78.1° and γ = 77.9°.

The force constants come from moving each of the 50 atoms of the primitive cell by ±0.02 Å along three axes, in a supercell of 3350 atoms whose shortest repeat is 36.8 Å. On a mesh of 8×6×6 wave vectors, which avoids Γ, the frequencies reach 48.31 THz and average 19.10 THz. The lowest is 0.51 THz, so none is imaginary.

The mesh's modes are spread as follows, per atom of the crystal. Each mode is divided among the elements by their shares of its kinetic energy.

| Frequency (THz) | All | H | Mg | S | Ca |
| --- | --- | --- | --- | --- | --- |
| 0.00 to 1.61 | 0.0075 | 0.0003 | 0.0021 | 0.0012 | 0.0039 |
| 1.61 to 3.22 | 0.1026 | 0.0032 | 0.0454 | 0.0117 | 0.0424 |
| 3.22 to 4.83 | 0.2849 | 0.0053 | 0.0856 | 0.0373 | 0.1567 |
| 4.83 to 6.44 | 0.3744 | 0.0051 | 0.0957 | 0.0652 | 0.2084 |
| 6.44 to 8.05 | 0.2940 | 0.0052 | 0.0961 | 0.0727 | 0.1201 |
| 8.05 to 9.66 | 0.2161 | 0.0048 | 0.1135 | 0.0454 | 0.0524 |
| 9.66 to 11.27 | 0.0404 | 0.0008 | 0.0263 | 0.0047 | 0.0087 |
| 11.27 to 12.88 | 0.0050 | 0.0042 | 0.0007 | 0.0000 | 0.0001 |
| 12.88 to 14.49 | 0.0146 | 0.0133 | 0.0010 | 0.0001 | 0.0003 |
| 14.49 to 16.10 | 0.0207 | 0.0190 | 0.0011 | 0.0001 | 0.0005 |
| 16.10 to 17.71 | 0.0397 | 0.0376 | 0.0015 | 0.0001 | 0.0005 |
| 17.71 to 19.32 | 0.0332 | 0.0323 | 0.0005 | 0.0000 | 0.0004 |
| 19.32 to 20.94 | 0.0821 | 0.0803 | 0.0010 | 0.0001 | 0.0007 |
| 20.94 to 22.55 | 0.0650 | 0.0637 | 0.0007 | 0.0001 | 0.0004 |
| 22.55 to 24.16 | 0.1188 | 0.1171 | 0.0009 | 0.0002 | 0.0006 |
| 24.16 to 25.77 | 0.1218 | 0.1203 | 0.0009 | 0.0002 | 0.0004 |
| 25.77 to 27.38 | 0.1211 | 0.1197 | 0.0008 | 0.0001 | 0.0005 |
| 27.38 to 28.99 | 0.1626 | 0.1610 | 0.0008 | 0.0002 | 0.0006 |
| 28.99 to 30.60 | 0.1504 | 0.1490 | 0.0007 | 0.0002 | 0.0005 |
| 30.60 to 32.21 | 0.1599 | 0.1584 | 0.0008 | 0.0001 | 0.0005 |
| 32.21 to 33.82 | 0.1454 | 0.1441 | 0.0008 | 0.0001 | 0.0005 |
| 33.82 to 35.43 | 0.1058 | 0.1049 | 0.0005 | 0.0000 | 0.0003 |
| 35.43 to 37.04 | 0.1339 | 0.1329 | 0.0008 | 0.0000 | 0.0002 |
| 37.04 to 38.65 | 0.0800 | 0.0792 | 0.0007 | 0.0000 | 0.0001 |
| 38.65 to 40.26 | 0.0797 | 0.0789 | 0.0007 | 0.0000 | 0.0001 |
| 40.26 to 41.87 | 0.0203 | 0.0201 | 0.0001 | 0.0000 | 0.0000 |
| 46.70 to 48.31 | 0.0200 | 0.0198 | 0.0002 | 0.0000 | 0.0000 |

#### Heat capacity and entropy

With x = hν/kT, a mode adds k·x²eˣ/(eˣ − 1)² to the heat capacity, k[x/(eˣ − 1) − ln(1 − e⁻ˣ)] to the entropy, and hν/2 + kT ln(1 − e⁻ˣ) to the free energy. These are averaged over the mesh, and given per atom. The mean square frequency is 524.71 THz², which corresponds to a Debye temperature of (h/k)·√(5⟨ν²⟩/3) = 1419 K.

| T (K) | Free energy (meV) | Energy (meV) | Entropy (k) | Cv (k) | Cv (J/(g K)) |
| --- | --- | --- | --- | --- | --- |
| 0 | 118.46 | 118.46 | 0.0000 | 0.0000 | 0.0000 |
| 30 | 118.45 | 118.49 | 0.0171 | 0.0575 | 0.0318 |
| 40 | 118.42 | 118.57 | 0.0431 | 0.1317 | 0.0728 |
| 50 | 118.37 | 118.73 | 0.0825 | 0.2273 | 0.1257 |
| 75 | 118.05 | 119.50 | 0.2239 | 0.4859 | 0.2687 |
| 100 | 117.38 | 120.79 | 0.3949 | 0.7045 | 0.3896 |
| 125 | 116.34 | 122.49 | 0.5709 | 0.8716 | 0.4821 |
| 150 | 114.93 | 124.52 | 0.7419 | 1.0038 | 0.5552 |
| 200 | 111.03 | 129.33 | 1.0614 | 1.2214 | 0.6755 |
| 250 | 105.82 | 135.02 | 1.3554 | 1.4199 | 0.7853 |
| 300 | 99.38 | 141.55 | 1.6311 | 1.6087 | 0.8897 |
| 350 | 91.78 | 148.86 | 1.8924 | 1.7831 | 0.9861 |
| 400 | 83.09 | 156.89 | 2.1409 | 1.9386 | 1.0722 |
| 450 | 73.35 | 165.54 | 2.3773 | 2.0740 | 1.1470 |
| 500 | 62.62 | 174.73 | 2.6020 | 2.1902 | 1.2113 |
| 600 | 38.37 | 194.44 | 3.0184 | 2.3733 | 1.3126 |
| 700 | 10.72 | 215.49 | 3.3947 | 2.5059 | 1.3859 |
| 800 | −20.03 | 237.52 | 3.7360 | 2.6030 | 1.4396 |
| 900 | −53.59 | 260.28 | 4.0470 | 2.6754 | 1.4796 |
| 1000 | −89.70 | 283.58 | 4.3318 | 2.7304 | 1.5100 |

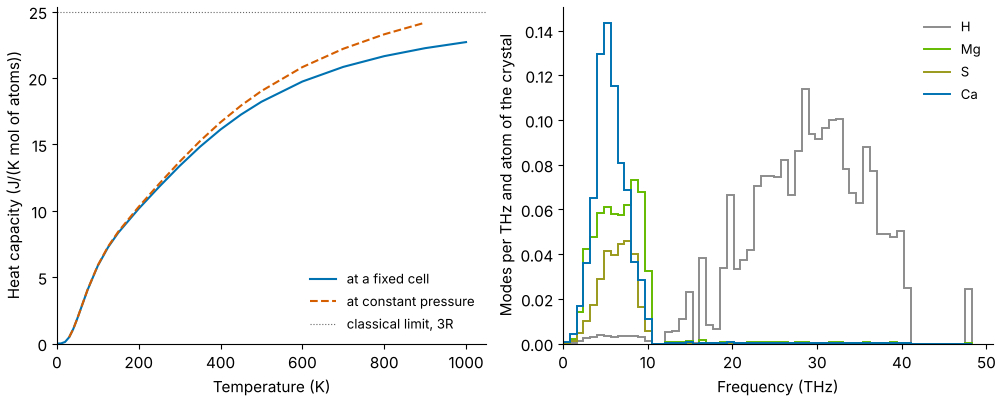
The lattice's heat capacity in ordering F3-1 (left), and the density of the phonons from which it comes, divided among the elements by their shares of each mode's kinetic energy (right). The curve at constant pressure ends before the strain from warming passes 1.7% in the mean or 3% in one direction.

#### Stiffness

The cell was strained by ±0.6% in each of the six Voigt directions, with shears as engineering strains, and its atoms were relaxed each time. x, y and z are the Cartesian axes in which the conventional cell's unit vectors are a = (1.000, 0.000, 0.002), b = (0.210, 0.978, 0.002), c = (0.204, 0.141, 0.969). Stresses are in GPa, and positive in tension.

| Strain | xx | yy | zz | yz | xz | xy | Energy (meV/atom) | Largest shift (Å) |
| --- | --- | --- | --- | --- | --- | --- | --- | --- |
| +xx | 0.609 | 0.150 | 0.125 | −0.008 | −0.011 | −0.030 | 0.139 | 0.015 |
| −xx | −0.635 | −0.158 | −0.132 | 0.010 | 0.014 | 0.026 | 0.142 | 0.016 |
| +yy | 0.156 | 0.592 | 0.183 | −0.025 | −0.021 | 0.011 | 0.134 | 0.018 |
| −yy | −0.161 | −0.606 | −0.186 | 0.027 | 0.020 | −0.008 | 0.136 | 0.017 |
| +zz | 0.124 | 0.177 | 0.652 | 0.032 | 0.030 | −0.007 | 0.148 | 0.019 |
| −zz | −0.134 | −0.187 | −0.680 | −0.034 | −0.028 | 0.003 | 0.152 | 0.016 |
| +yz | −0.010 | −0.027 | 0.030 | 0.213 | −0.016 | −0.001 | 0.048 | 0.016 |
| −yz | 0.008 | 0.023 | −0.034 | −0.211 | 0.019 | 0.002 | 0.048 | 0.017 |
| +xz | −0.012 | −0.020 | 0.026 | −0.016 | 0.169 | 0.002 | 0.038 | 0.023 |
| −xz | 0.013 | 0.020 | −0.034 | 0.021 | −0.158 | 0.001 | 0.036 | 0.027 |
| +xy | −0.032 | 0.002 | −0.007 | −0.002 | 0.001 | 0.234 | 0.053 | 0.016 |
| −xy | 0.023 | −0.010 | 0.001 | 0.003 | 0.000 | −0.237 | 0.053 | 0.013 |

Each column of the stiffness is the difference between two such stresses over 0.012. So C₁₁ = (0.609 − (−0.635))/0.012 = 103.7 GPa. Making the matrix symmetric and giving it the relaxed structure's symmetry changes no entry by more than 0.4 GPa.

| C (GPa) | xx | yy | zz | yz | xz | xy |
| --- | --- | --- | --- | --- | --- | --- |
| xx | 103.7 | 26.0 | 21.5 | −1.5 | −2.1 | −4.6 |
| yy | 26.0 | 99.8 | 30.6 | −4.2 | −3.4 | 1.3 |
| zz | 21.5 | 30.6 | 111.0 | 5.4 | 4.9 | −0.7 |
| yz | −1.5 | −4.2 | 5.4 | 35.4 | −3.0 | −0.3 |
| xz | −2.1 | −3.4 | 4.9 | −3.0 | 27.2 | 0.1 |
| xy | −4.6 | 1.3 | −0.7 | −0.3 | 0.1 | 39.3 |

Its least eigenvalue is 24.9 GPa, so it resists every strain. Its inverse is the compliance S, and one over the sum of S's upper left nine entries is the static bulk modulus under even pressure, 52.2 GPa.

#### Grüneisen parameters

The force constants were calculated again in each of the twelve strained cells. A mode with eigenvector e and angular frequency ω then has γᵢ = −⟨e|∂D/∂εᵢ|e⟩/(2ω²) = −∂ln ω/∂εᵢ, where D is the dynamical matrix, and its volume parameter is the mean of γ along x, y and z. The optical modes at Γ are these. Modes within 0.005 THz share their mean. No separate long-range electric term is added to the phonons, so the splitting of longitudinal from transverse optical modes is missing at Γ and rough near it.

| Mode | THz | Mostly | γ xx | γ yy | γ zz | γ volume |
| --- | --- | --- | --- | --- | --- | --- |
| 4 | 2.60 | Mg 67% | −1.91 | 4.54 | 13.57 | 5.40 |
| 5 | 2.82 | Mg 58% | 0.13 | 7.38 | 13.06 | 6.85 |
| 6 | 3.26 | Mg 50% | 0.81 | 3.15 | 0.79 | 1.58 |
| 7 | 3.28 | Mg 64% | −0.13 | 2.21 | 1.95 | 1.34 |
| 8 | 3.51 | Ca 47% | 1.13 | 1.75 | 2.33 | 1.74 |
| 9 | 3.72 | Mg 57% | −0.99 | 3.21 | 1.96 | 1.39 |
| 10 | 3.86 | Ca 67% | 1.97 | 1.39 | 1.45 | 1.60 |
| 11 | 3.94 | Ca 75% | 1.06 | 1.44 | 1.03 | 1.18 |
| 12 | 4.04 | Ca 53% | 0.78 | 2.37 | 1.58 | 1.57 |
| 13 | 4.16 | Ca 62% | 0.62 | 2.14 | 3.41 | 2.06 |
| 14 | 4.29 | Ca 64% | 0.39 | 1.03 | 0.87 | 0.77 |
| 15 | 4.34 | Ca 61% | 1.10 | 2.52 | 1.79 | 1.81 |
| 16 | 4.48 | Ca 70% | 1.81 | 1.39 | 1.78 | 1.66 |
| 17 | 4.55 | Ca 67% | 1.31 | 0.95 | 1.12 | 1.13 |
| 18 | 4.64 | Ca 58% | 1.41 | 1.37 | 1.50 | 1.43 |
| 19 | 4.73 | Ca 59% | 1.05 | 0.81 | 1.19 | 1.02 |
| 20 | 4.83 | Ca 57% | 0.85 | 1.11 | 1.47 | 1.14 |
| 21 | 4.90 | Ca 74% | 1.21 | 1.25 | 1.00 | 1.15 |
| 22 | 4.92 | Ca 53% | 1.13 | 1.12 | 1.48 | 1.24 |
| 23 | 5.00 | Ca 50% | 0.94 | 1.28 | 1.62 | 1.28 |
| 24 | 5.06 | Ca 63% | 0.99 | 0.72 | 1.71 | 1.14 |
| 25 | 5.09 | Ca 66% | 0.82 | 0.92 | 1.35 | 1.03 |
| 26 | 5.21 | Ca 50% | 1.59 | 1.23 | 1.75 | 1.52 |
| 27 | 5.36 | Ca 60% | 0.99 | 1.46 | 0.85 | 1.10 |
| 28 | 5.41 | Ca 61% | 0.88 | 1.20 | 1.19 | 1.09 |
| 29 | 5.47 | Ca 58% | 0.94 | 1.04 | 1.24 | 1.07 |
| 30 | 5.54 | S 48% | 1.53 | 1.56 | 1.42 | 1.50 |
| 31 | 5.61 | Ca 56% | 0.93 | 1.45 | 1.93 | 1.44 |
| 32 | 5.76 | Ca 34% | 1.25 | 1.09 | 1.44 | 1.26 |
| 33 | 5.78 | Ca 52% | 1.05 | 1.45 | 0.83 | 1.11 |
| 34 | 5.87 | Mg 48% | 0.65 | 1.16 | 0.73 | 0.85 |
| 35 | 6.15 | Ca 55% | 1.49 | 1.84 | 1.57 | 1.63 |
| 36 | 6.18 | Mg 43% | 0.81 | 2.78 | 1.74 | 1.78 |
| 37 | 6.29 | Ca 43% | 1.73 | 1.19 | 1.50 | 1.47 |
| 38 | 6.35 | Ca 48% | 1.01 | 1.20 | 1.49 | 1.23 |
| 39 | 6.47 | Ca 50% | 1.56 | 1.34 | 1.05 | 1.32 |
| 40 | 6.61 | Ca 58% | 1.17 | 0.95 | 1.08 | 1.07 |
| 41 | 6.76 | S 48% | 1.26 | 0.96 | 1.45 | 1.22 |
| 42 | 6.77 | Ca 51% | 0.96 | 1.50 | 1.81 | 1.42 |
| 43 | 6.91 | Ca 41% | 1.72 | 1.24 | 1.13 | 1.36 |
| 44 | 6.92 | Ca 42% | 1.71 | 1.41 | 1.19 | 1.44 |
| 45 | 7.11 | Ca 43% | 0.98 | 1.48 | 1.81 | 1.42 |
| 46 | 7.22 | Ca 53% | 1.00 | 1.66 | 1.22 | 1.29 |
| 47 | 7.35 | Mg 43% | 1.67 | 1.46 | 1.19 | 1.44 |
| 48 | 7.38 | Ca 43% | 1.39 | 1.60 | 1.27 | 1.42 |
| 49 | 7.52 | S 35% | 1.90 | 1.74 | 1.03 | 1.56 |
| 50 | 7.65 | Ca 49% | 1.54 | 1.44 | 1.14 | 1.38 |
| 51 | 7.76 | Ca 55% | 1.32 | 0.86 | 1.69 | 1.29 |
| 52 | 7.84 | Ca 60% | 1.24 | 1.16 | 1.30 | 1.24 |
| 53 | 7.91 | Mg 54% | 0.68 | 1.25 | 1.48 | 1.14 |
| 54 | 8.23 | Mg 48% | 1.09 | 1.18 | 1.56 | 1.28 |
| 55 | 8.28 | Mg 53% | 1.05 | 1.35 | 1.08 | 1.16 |
| 56 | 8.41 | Mg 64% | 0.99 | 1.14 | 1.16 | 1.10 |
| 57 | 8.52 | Mg 46% | 1.84 | 1.24 | 0.99 | 1.36 |
| 58 | 8.60 | Mg 40% | 1.57 | 1.17 | 0.91 | 1.22 |
| 59 | 8.65 | Mg 35% | 1.23 | 1.02 | 0.99 | 1.08 |
| 60 | 8.86 | Mg 43% | 1.58 | 1.21 | 0.89 | 1.23 |
| 61 | 9.04 | Mg 53% | 1.02 | 1.10 | 1.33 | 1.15 |
| 62 | 9.19 | Mg 59% | 0.67 | 0.65 | 1.15 | 0.82 |
| 63 | 9.33 | Mg 60% | 0.88 | 1.34 | 1.45 | 1.22 |
| 64 | 9.53 | Mg 58% | 1.02 | 1.07 | 1.16 | 1.09 |
| 65 | 9.72 | Mg 71% | 0.53 | 0.85 | 1.55 | 0.98 |
| 66 | 9.96 | Mg 71% | 1.38 | 1.47 | 0.74 | 1.20 |
| 67 | 12.28 | H 83% | −0.80 | 0.38 | 0.16 | −0.09 |
| 68 | 14.89 | H 91% | 0.27 | 2.25 | 2.68 | 1.73 |
| 69 | 16.08 | H 94% | 0.06 | 3.85 | 4.20 | 2.70 |
| 70 | 16.68 | H 94% | 0.21 | 1.60 | 2.04 | 1.28 |
| 71 | 18.38 | H 97% | 1.29 | 1.28 | 1.06 | 1.21 |
| 72 | 19.04 | H 96% | 0.78 | 0.46 | 1.22 | 0.82 |
| 73 | 19.58 | H 98% | 1.65 | 1.36 | 1.59 | 1.53 |
| 74 | 19.75 | H 98% | 1.07 | 0.47 | 1.11 | 0.88 |
| 75 | 19.97 | H 98% | 1.12 | 1.39 | 1.15 | 1.22 |
| 76 | 20.67 | H 98% | 1.46 | 1.61 | 1.22 | 1.43 |
| 77 | 21.19 | H 98% | 1.02 | 1.68 | 1.32 | 1.34 |
| 78 | 22.03 | H 98% | 1.38 | 1.33 | 1.44 | 1.38 |
| 79 | 22.29 | H 97% | 1.07 | 1.08 | 1.07 | 1.07 |
| 80 | 22.68 | H 98% | 1.19 | 0.88 | 1.29 | 1.12 |
| 81 | 23.01 | H 99% | 1.32 | 0.77 | 0.59 | 0.89 |
| 82 | 23.39 | H 99% | 0.89 | 1.08 | 1.34 | 1.10 |
| 83 | 23.52 | H 98% | 0.99 | 1.49 | 1.08 | 1.18 |
| 84 | 23.60 | H 99% | 1.14 | 0.84 | 1.15 | 1.04 |
| 85 | 23.92 | H 99% | 1.24 | 2.10 | 0.70 | 1.35 |
| 86 | 24.07 | H 99% | 0.92 | 1.22 | 0.82 | 0.99 |
| 87 | 24.31 | H 99% | 1.18 | 1.69 | 0.83 | 1.23 |
| 88 | 24.67 | H 98% | 0.30 | 0.90 | 0.79 | 0.66 |
| 89 | 24.99 | H 99% | 1.00 | 1.26 | 1.38 | 1.21 |
| 90 | 25.30 | H 99% | 1.29 | 0.89 | 0.93 | 1.04 |
| 91 | 25.60 | H 98% | 0.73 | 1.43 | 1.11 | 1.09 |
| 92 | 25.75 | H 99% | 1.28 | 1.36 | 0.52 | 1.05 |
| 93 | 25.83 | H 99% | 1.26 | 0.85 | 0.88 | 1.00 |
| 94 | 26.32 | H 98% | 0.90 | 1.36 | 1.11 | 1.12 |
| 95 | 26.40 | H 99% | 0.94 | 1.07 | 1.26 | 1.09 |
| 96 | 26.82 | H 99% | 0.92 | 1.12 | 1.04 | 1.03 |
| 97 | 27.09 | H 99% | 1.02 | 1.00 | 1.06 | 1.03 |
| 98 | 27.31 | H 99% | 0.86 | 1.29 | 1.32 | 1.16 |
| 99 | 27.65 | H 99% | 0.84 | 1.25 | 1.17 | 1.08 |
| 100 | 27.71 | H 99% | 0.93 | 0.69 | 1.02 | 0.88 |
| 101 | 28.13 | H 99% | 0.92 | 1.25 | 0.92 | 1.03 |
| 102 | 28.28 | H 99% | 0.95 | 0.75 | 1.06 | 0.92 |
| 103 | 28.45 | H 99% | 1.03 | 0.73 | 1.35 | 1.04 |
| 104 | 28.65 | H 99% | 1.00 | 0.78 | 1.19 | 0.99 |
| 105 | 28.80 | H 99% | 0.92 | 0.99 | 1.05 | 0.99 |
| 106 | 28.93 | H 99% | 0.77 | 1.15 | 1.01 | 0.98 |
| 107 | 29.04 | H 99% | 0.80 | 1.19 | 1.03 | 1.01 |
| 108 | 29.34 | H 99% | 0.82 | 1.24 | 0.79 | 0.95 |
| 109 | 29.58 | H 99% | 0.90 | 1.12 | 0.88 | 0.97 |
| 110 | 29.72 | H 99% | 0.84 | 1.04 | 1.44 | 1.11 |
| 111 | 29.98 | H 99% | 0.57 | 1.09 | 1.08 | 0.91 |
| 112 | 30.19 | H 99% | 0.81 | 0.89 | 0.87 | 0.85 |
| 113 | 30.26 | H 99% | 0.61 | 1.03 | 0.58 | 0.74 |
| 114 | 30.50 | H 99% | 0.93 | 1.10 | 0.87 | 0.97 |
| 115 | 30.95 | H 99% | 0.70 | 0.88 | 0.94 | 0.84 |
| 116 | 31.14 | H 99% | 0.67 | 0.90 | 0.93 | 0.83 |
| 117 | 31.29 | H 99% | 0.65 | 0.99 | 1.07 | 0.90 |
| 118 | 31.46 | H 99% | 0.71 | 0.99 | 0.92 | 0.87 |
| 119 | 31.64 | H 99% | 0.64 | 1.22 | 0.98 | 0.95 |
| 120 | 31.94 | H 99% | 0.69 | 1.02 | 0.79 | 0.83 |
| 121 | 32.01 | H 99% | 0.74 | 0.93 | 0.96 | 0.88 |
| 122 | 32.31 | H 99% | 0.61 | 0.78 | 0.84 | 0.74 |
| 123 | 32.47 | H 99% | 0.81 | 1.06 | 0.72 | 0.86 |
| 124 | 32.63 | H 99% | 0.66 | 0.88 | 1.23 | 0.92 |
| 125 | 32.84 | H 99% | 0.54 | 1.06 | 0.85 | 0.82 |
| 126 | 32.99 | H 99% | 0.69 | 0.91 | 1.10 | 0.90 |
| 127 | 33.11 | H 99% | 0.43 | 0.94 | 1.01 | 0.79 |
| 128 | 33.21 | H 99% | 0.67 | 1.04 | 0.93 | 0.88 |
| 129 | 33.91 | H 99% | 0.40 | 1.03 | 0.96 | 0.80 |
| 130 | 34.22 | H 99% | 0.67 | 0.83 | 0.71 | 0.74 |
| 131 | 34.54 | H 99% | 0.35 | 0.70 | 1.08 | 0.71 |
| 132 | 34.66 | H 99% | 0.40 | 0.55 | 1.08 | 0.68 |
| 133 | 35.14 | H 99% | 0.56 | 0.67 | 1.25 | 0.82 |
| 134 | 35.45 | H 99% | 0.62 | 0.63 | 1.24 | 0.83 |
| 135 | 35.69 | H 99% | 0.21 | 0.97 | 0.69 | 0.63 |
| 136 | 35.91 | H 99% | 0.80 | 0.55 | 0.89 | 0.75 |
| 137 | 36.17 | H 99% | 0.26 | 0.78 | 1.01 | 0.68 |
| 138 | 36.23 | H 99% | 0.88 | 0.86 | 0.75 | 0.83 |
| 139 | 36.56 | H 99% | 0.40 | 0.49 | 1.33 | 0.74 |
| 140 | 36.86 | H 99% | 0.38 | 0.69 | 0.96 | 0.68 |
| 141 | 37.06 | H 99% | 0.47 | 0.67 | 1.39 | 0.84 |
| 142 | 37.53 | H 99% | 0.48 | 0.53 | 1.54 | 0.85 |
| 143 | 38.18 | H 99% | 0.40 | 0.69 | 0.76 | 0.62 |
| 144 | 38.44 | H 99% | 0.64 | 0.81 | 0.86 | 0.77 |
| 145 | 39.00 | H 99% | 0.76 | 1.05 | 0.95 | 0.92 |
| 146 | 39.35 | H 99% | 0.30 | 0.40 | 1.46 | 0.72 |
| 147 | 39.78 | H 99% | 0.52 | 0.90 | 0.76 | 0.73 |
| 148 | 40.05 | H 99% | 0.66 | 0.77 | 1.22 | 0.89 |
| 149 | 40.41 | H 99% | 0.75 | 0.84 | 0.86 | 0.81 |
| 150 | 48.16 | H 99% | 0.06 | 0.30 | 1.00 | 0.46 |

Over the whole mesh, with the branches numbered by frequency at each wave vector:

| Branch | Range (THz) | Mean γ | Its standard deviation | Heat capacity at 300 K (k) | Mostly |
| --- | --- | --- | --- | --- | --- |
| 1 | 0.51 to 2.56 | 3.51 | 2.10 | 0.992 | Ca 44% |
| 2 | 0.60 to 2.72 | 3.46 | 2.25 | 0.990 | Ca 46% |
| 3 | 0.86 to 2.99 | 4.10 | 2.47 | 0.986 | Mg 46% |
| 4 | 2.39 to 3.13 | 3.41 | 2.12 | 0.983 | Mg 47% |
| 5 | 2.62 to 3.26 | 2.90 | 2.08 | 0.981 | Mg 45% |
| 6 | 2.88 to 3.54 | 1.91 | 0.88 | 0.978 | Ca 43% |
| 7 | 3.12 to 3.62 | 1.57 | 0.48 | 0.975 | Ca 44% |
| 8 | 3.30 to 3.76 | 1.47 | 0.38 | 0.973 | Ca 47% |
| 9 | 3.57 to 3.89 | 1.39 | 0.45 | 0.971 | Ca 49% |
| 10 | 3.74 to 4.06 | 1.36 | 0.36 | 0.969 | Ca 51% |
| 11 | 3.88 to 4.12 | 1.44 | 0.35 | 0.967 | Ca 55% |
| 12 | 3.97 to 4.25 | 1.32 | 0.26 | 0.965 | Ca 57% |
| 13 | 4.00 to 4.39 | 1.34 | 0.23 | 0.963 | Ca 57% |
| 14 | 4.18 to 4.50 | 1.31 | 0.21 | 0.961 | Ca 58% |
| 15 | 4.29 to 4.57 | 1.29 | 0.18 | 0.960 | Ca 59% |
| 16 | 4.38 to 4.61 | 1.30 | 0.18 | 0.958 | Ca 61% |
| 17 | 4.48 to 4.68 | 1.31 | 0.17 | 0.957 | Ca 60% |
| 18 | 4.52 to 4.76 | 1.31 | 0.15 | 0.955 | Ca 59% |
| 19 | 4.64 to 4.83 | 1.31 | 0.14 | 0.953 | Ca 60% |
| 20 | 4.71 to 4.90 | 1.28 | 0.14 | 0.952 | Ca 58% |
| 21 | 4.78 to 5.02 | 1.25 | 0.13 | 0.951 | Ca 60% |
| 22 | 4.84 to 5.06 | 1.29 | 0.14 | 0.949 | Ca 58% |
| 23 | 4.90 to 5.17 | 1.28 | 0.14 | 0.947 | Ca 58% |
| 24 | 5.02 to 5.27 | 1.29 | 0.14 | 0.946 | Ca 59% |
| 25 | 5.10 to 5.34 | 1.31 | 0.13 | 0.944 | Ca 59% |
| 26 | 5.14 to 5.43 | 1.35 | 0.15 | 0.943 | Ca 59% |
| 27 | 5.26 to 5.52 | 1.33 | 0.14 | 0.941 | Ca 57% |
| 28 | 5.35 to 5.60 | 1.32 | 0.14 | 0.939 | Ca 57% |
| 29 | 5.43 to 5.67 | 1.27 | 0.15 | 0.937 | Ca 56% |
| 30 | 5.53 to 5.72 | 1.26 | 0.14 | 0.936 | Ca 57% |
| 31 | 5.58 to 5.80 | 1.28 | 0.16 | 0.934 | Ca 57% |
| 32 | 5.64 to 5.87 | 1.29 | 0.15 | 0.932 | Ca 56% |
| 33 | 5.76 to 6.00 | 1.26 | 0.13 | 0.930 | Ca 55% |
| 34 | 5.86 to 6.06 | 1.28 | 0.12 | 0.928 | Ca 55% |
| 35 | 5.95 to 6.15 | 1.31 | 0.11 | 0.925 | Ca 56% |
| 36 | 6.07 to 6.24 | 1.28 | 0.12 | 0.923 | Ca 52% |
| 37 | 6.14 to 6.37 | 1.33 | 0.11 | 0.921 | Ca 48% |
| 38 | 6.23 to 6.44 | 1.36 | 0.12 | 0.919 | Ca 50% |
| 39 | 6.33 to 6.58 | 1.35 | 0.15 | 0.916 | Ca 47% |
| 40 | 6.45 to 6.66 | 1.32 | 0.12 | 0.913 | Ca 45% |
| 41 | 6.54 to 6.78 | 1.33 | 0.11 | 0.911 | Ca 45% |
| 42 | 6.63 to 6.90 | 1.31 | 0.11 | 0.908 | Ca 43% |
| 43 | 6.68 to 6.99 | 1.37 | 0.15 | 0.905 | Ca 42% |
| 44 | 6.83 to 7.12 | 1.35 | 0.12 | 0.902 | Ca 43% |
| 45 | 6.93 to 7.21 | 1.37 | 0.14 | 0.900 | Ca 43% |
| 46 | 7.05 to 7.30 | 1.35 | 0.14 | 0.897 | Ca 41% |
| 47 | 7.18 to 7.42 | 1.30 | 0.09 | 0.893 | Ca 40% |
| 48 | 7.33 to 7.55 | 1.31 | 0.11 | 0.890 | Ca 41% |
| 49 | 7.42 to 7.66 | 1.31 | 0.11 | 0.887 | Ca 41% |
| 50 | 7.54 to 7.73 | 1.32 | 0.13 | 0.884 | Ca 41% |
| 51 | 7.61 to 7.83 | 1.36 | 0.10 | 0.882 | Ca 39% |
| 52 | 7.75 to 7.92 | 1.29 | 0.12 | 0.879 | Mg 37% |
| 53 | 7.89 to 8.06 | 1.28 | 0.12 | 0.875 | Mg 41% |
| 54 | 7.99 to 8.31 | 1.23 | 0.12 | 0.871 | Mg 41% |
| 55 | 8.14 to 8.43 | 1.22 | 0.11 | 0.866 | Mg 44% |
| 56 | 8.24 to 8.49 | 1.19 | 0.12 | 0.863 | Mg 52% |
| 57 | 8.36 to 8.58 | 1.25 | 0.12 | 0.860 | Mg 51% |
| 58 | 8.47 to 8.67 | 1.19 | 0.10 | 0.857 | Mg 49% |
| 59 | 8.63 to 8.86 | 1.24 | 0.10 | 0.852 | Mg 47% |
| 60 | 8.77 to 8.93 | 1.17 | 0.08 | 0.848 | Mg 51% |
| 61 | 8.92 to 9.11 | 1.05 | 0.07 | 0.843 | Mg 56% |
| 62 | 9.03 to 9.28 | 1.00 | 0.07 | 0.838 | Mg 59% |
| 63 | 9.22 to 9.50 | 1.13 | 0.07 | 0.832 | Mg 62% |
| 64 | 9.35 to 9.78 | 1.00 | 0.07 | 0.827 | Mg 64% |
| 65 | 9.62 to 9.86 | 1.03 | 0.05 | 0.821 | Mg 64% |
| 66 | 9.74 to 10.19 | 1.15 | 0.05 | 0.813 | Mg 66% |
| 67 | 12.35 to 14.51 | 0.12 | 0.18 | 0.689 | H 89% |
| 68 | 14.68 to 15.28 | 1.57 | 0.29 | 0.635 | H 92% |
| 69 | 16.09 to 16.92 | 1.58 | 0.66 | 0.574 | H 94% |
| 70 | 16.69 to 17.18 | 2.30 | 0.58 | 0.563 | H 95% |
| 71 | 18.40 to 19.06 | 1.18 | 0.06 | 0.498 | H 97% |
| 72 | 18.78 to 19.55 | 0.96 | 0.11 | 0.481 | H 97% |
| 73 | 19.37 to 19.81 | 1.14 | 0.19 | 0.469 | H 98% |
| 74 | 19.64 to 20.07 | 1.09 | 0.17 | 0.459 | H 98% |
| 75 | 19.98 to 20.53 | 1.17 | 0.11 | 0.448 | H 98% |
| 76 | 20.55 to 21.08 | 1.16 | 0.09 | 0.427 | H 98% |
| 77 | 21.01 to 21.53 | 1.43 | 0.07 | 0.413 | H 98% |
| 78 | 21.55 to 22.15 | 1.26 | 0.09 | 0.394 | H 98% |
| 79 | 22.14 to 22.71 | 1.19 | 0.10 | 0.378 | H 98% |
| 80 | 22.42 to 22.95 | 1.05 | 0.08 | 0.368 | H 98% |
| 81 | 22.86 to 23.28 | 1.09 | 0.09 | 0.357 | H 99% |
| 82 | 23.15 to 23.47 | 1.13 | 0.07 | 0.351 | H 99% |
| 83 | 23.27 to 23.66 | 1.12 | 0.08 | 0.346 | H 99% |
| 84 | 23.66 to 24.01 | 1.12 | 0.09 | 0.336 | H 99% |
| 85 | 23.92 to 24.27 | 1.23 | 0.08 | 0.329 | H 99% |
| 86 | 24.12 to 24.53 | 1.15 | 0.09 | 0.322 | H 99% |
| 87 | 24.33 to 24.69 | 1.08 | 0.12 | 0.316 | H 99% |
| 88 | 24.60 to 24.97 | 0.97 | 0.13 | 0.310 | H 99% |
| 89 | 24.94 to 25.38 | 1.01 | 0.08 | 0.302 | H 99% |
| 90 | 25.24 to 25.53 | 0.95 | 0.08 | 0.294 | H 99% |
| 91 | 25.51 to 25.78 | 0.99 | 0.11 | 0.288 | H 99% |
| 92 | 25.70 to 26.04 | 0.99 | 0.06 | 0.282 | H 99% |
| 93 | 25.88 to 26.23 | 0.99 | 0.06 | 0.277 | H 99% |
| 94 | 26.12 to 26.54 | 0.99 | 0.05 | 0.272 | H 99% |
| 95 | 26.31 to 26.87 | 1.09 | 0.06 | 0.264 | H 99% |
| 96 | 26.74 to 27.15 | 1.12 | 0.09 | 0.257 | H 99% |
| 97 | 27.06 to 27.43 | 1.11 | 0.07 | 0.249 | H 99% |
| 98 | 27.28 to 27.65 | 1.04 | 0.09 | 0.244 | H 99% |
| 99 | 27.52 to 27.88 | 0.98 | 0.07 | 0.240 | H 99% |
| 100 | 27.76 to 28.15 | 1.01 | 0.04 | 0.233 | H 99% |
| 101 | 28.03 to 28.28 | 0.99 | 0.04 | 0.229 | H 99% |
| 102 | 28.14 to 28.43 | 0.98 | 0.04 | 0.227 | H 99% |
| 103 | 28.31 to 28.72 | 1.00 | 0.04 | 0.223 | H 99% |
| 104 | 28.51 to 28.80 | 1.00 | 0.05 | 0.219 | H 99% |
| 105 | 28.72 to 28.95 | 1.00 | 0.05 | 0.216 | H 99% |
| 106 | 28.90 to 29.16 | 0.97 | 0.04 | 0.212 | H 99% |
| 107 | 29.06 to 29.38 | 0.96 | 0.04 | 0.208 | H 99% |
| 108 | 29.27 to 29.61 | 0.97 | 0.05 | 0.204 | H 99% |
| 109 | 29.54 to 29.85 | 0.92 | 0.04 | 0.199 | H 99% |
| 110 | 29.74 to 30.16 | 0.92 | 0.06 | 0.194 | H 99% |
| 111 | 29.94 to 30.28 | 0.90 | 0.04 | 0.191 | H 99% |
| 112 | 30.13 to 30.43 | 0.87 | 0.04 | 0.188 | H 99% |
| 113 | 30.29 to 30.77 | 0.89 | 0.05 | 0.183 | H 99% |
| 114 | 30.51 to 30.94 | 0.90 | 0.04 | 0.179 | H 99% |
| 115 | 30.87 to 31.14 | 0.90 | 0.07 | 0.175 | H 99% |
| 116 | 31.08 to 31.40 | 0.93 | 0.05 | 0.171 | H 99% |
| 117 | 31.24 to 31.54 | 0.89 | 0.04 | 0.169 | H 99% |
| 118 | 31.48 to 31.72 | 0.89 | 0.05 | 0.165 | H 99% |
| 119 | 31.64 to 31.87 | 0.87 | 0.04 | 0.163 | H 99% |
| 120 | 31.80 to 32.11 | 0.86 | 0.04 | 0.160 | H 99% |
| 121 | 31.93 to 32.32 | 0.85 | 0.05 | 0.156 | H 99% |
| 122 | 32.17 to 32.53 | 0.82 | 0.05 | 0.153 | H 99% |
| 123 | 32.37 to 32.80 | 0.83 | 0.04 | 0.150 | H 99% |
| 124 | 32.62 to 32.89 | 0.83 | 0.04 | 0.147 | H 99% |
| 125 | 32.82 to 33.08 | 0.84 | 0.05 | 0.144 | H 99% |
| 126 | 32.94 to 33.31 | 0.83 | 0.04 | 0.142 | H 99% |
| 127 | 33.12 to 33.44 | 0.80 | 0.05 | 0.139 | H 99% |
| 128 | 33.22 to 33.83 | 0.83 | 0.06 | 0.136 | H 99% |
| 129 | 33.80 to 34.09 | 0.75 | 0.02 | 0.131 | H 99% |
| 130 | 33.94 to 34.48 | 0.72 | 0.03 | 0.127 | H 99% |
| 131 | 34.38 to 34.78 | 0.72 | 0.04 | 0.122 | H 99% |
| 132 | 34.69 to 35.00 | 0.68 | 0.06 | 0.119 | H 99% |
| 133 | 35.08 to 35.31 | 0.78 | 0.04 | 0.114 | H 99% |
| 134 | 35.33 to 35.65 | 0.74 | 0.06 | 0.111 | H 99% |
| 135 | 35.62 to 35.80 | 0.69 | 0.03 | 0.109 | H 99% |
| 136 | 35.70 to 36.09 | 0.66 | 0.04 | 0.107 | H 99% |
| 137 | 36.11 to 36.29 | 0.78 | 0.04 | 0.103 | H 99% |
| 138 | 36.23 to 36.49 | 0.80 | 0.03 | 0.101 | H 99% |
| 139 | 36.46 to 36.77 | 0.74 | 0.05 | 0.098 | H 99% |
| 140 | 36.71 to 37.03 | 0.73 | 0.04 | 0.096 | H 99% |
| 141 | 37.04 to 37.19 | 0.82 | 0.03 | 0.093 | H 99% |
| 142 | 37.50 to 37.70 | 0.85 | 0.01 | 0.089 | H 99% |
| 143 | 38.01 to 38.33 | 0.72 | 0.08 | 0.083 | H 99% |
| 144 | 38.34 to 38.60 | 0.65 | 0.09 | 0.081 | H 99% |
| 145 | 38.92 to 39.05 | 0.90 | 0.02 | 0.076 | H 99% |
| 146 | 39.24 to 39.49 | 0.71 | 0.01 | 0.074 | H 99% |
| 147 | 39.67 to 40.06 | 0.76 | 0.03 | 0.070 | H 99% |
| 148 | 40.06 to 40.32 | 0.88 | 0.03 | 0.068 | H 99% |
| 149 | 40.40 to 40.65 | 0.83 | 0.01 | 0.064 | H 99% |
| 150 | 48.17 to 48.31 | 0.46 | 0.00 | 0.027 | H 99% |

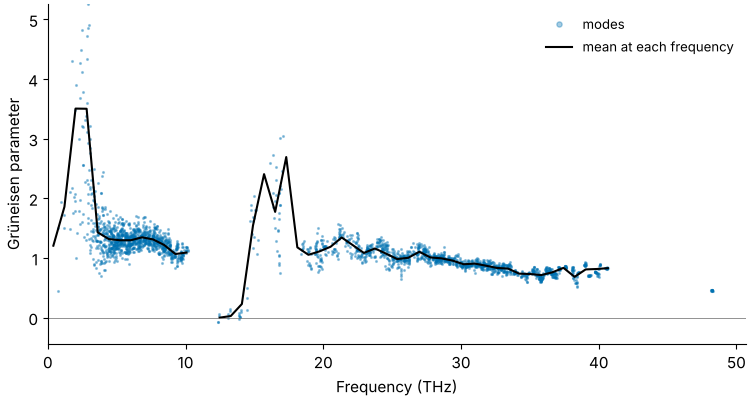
The volume Grüneisen parameters of 2,500 modes of ordering F3-1 picked at random from the mesh, of which 22 lie outside the plot. A positive one softens as the crystal swells. Modes with a negative one hold 0.2% of the heat capacity at 300 K.

#### Expansion to first order

Warming at a fixed cell builds up a thermal pressure, positive in compression, whose slope with temperature is Σ c·γᵢ/V over the modes, where c is a mode's heat capacity. Letting the cell yield turns that into α = S·Σ c·γ/V. At 300 K, Cv = 1.6087 k per atom and V = 12.024 Å³ per atom, so Cv/V = 1.8472 MPa/K.

| Direction | γ, weighted by heat capacity | Thermal pressure's slope (MPa/K) | α (10⁻⁶/K) |
| --- | --- | --- | --- |
| xx | 1.021 | 1.886 | 8.37 |
| yy | 1.453 | 2.684 | 16.61 |
| zz | 1.638 | 3.026 | 22.60 |
| yz | −0.160 | −0.296 | −11.55 |
| xz | −0.300 | −0.554 | −22.97 |
| xy | −0.177 | −0.327 | −7.51 |

The first three add up to a volume coefficient of 47.6×10⁻⁶/K, and the shears are engineering strains. The tensor's principal values are −0.3, 18.0, 29.9×10⁻⁶/K. Zero-point motion alone swells the static cell by 2.92% in volume. The heat capacity at constant pressure adds T·V·α·C·α, which is 0.0385 k per atom at 300 K.

| T (K) | γ = αBV/Cv | α along a (10⁻⁶/K) | along b | along c | α volume | Volume over the static one (%) | Cp (J/(K mol of atoms)) |
| --- | --- | --- | --- | --- | --- | --- | --- |
| 30 | 2.358 | −0.69 | 0.54 | 1.13 | 2.98 | 2.918 | 0.478 |
| 40 | 2.057 | −0.83 | 1.27 | 2.24 | 5.96 | 2.923 | 1.096 |
| 50 | 1.863 | −0.57 | 2.18 | 3.41 | 9.32 | 2.930 | 1.893 |
| 75 | 1.637 | 0.91 | 4.62 | 6.06 | 17.51 | 2.964 | 4.055 |
| 100 | 1.548 | 2.46 | 6.65 | 8.06 | 24.01 | 3.016 | 5.891 |
| 125 | 1.502 | 3.67 | 8.19 | 9.53 | 28.82 | 3.083 | 7.303 |
| 150 | 1.471 | 4.60 | 9.40 | 10.66 | 32.51 | 3.160 | 8.429 |
| 200 | 1.424 | 6.03 | 11.37 | 12.48 | 38.30 | 3.337 | 10.302 |
| 250 | 1.382 | 7.23 | 13.10 | 14.08 | 43.19 | 3.541 | 12.031 |
| 300 | 1.343 | 8.31 | 14.68 | 15.56 | 47.58 | 3.768 | 13.696 |
| 350 | 1.311 | 9.26 | 16.08 | 16.91 | 51.47 | 4.016 | 15.254 |
| 400 | 1.285 | 10.07 | 17.30 | 18.10 | 54.84 | 4.282 | 16.667 |
| 450 | 1.264 | 10.76 | 18.34 | 19.13 | 57.72 | 4.564 | 17.920 |
| 500 | 1.247 | 11.33 | 19.22 | 20.02 | 60.15 | 4.858 | 19.019 |
| 600 | 1.223 | 12.21 | 20.58 | 21.41 | 63.92 | 5.480 | 20.817 |
| 700 | 1.207 | 12.83 | 21.55 | 22.42 | 66.61 | 6.133 | 22.200 |
| 800 | 1.196 | 13.28 | 22.25 | 23.16 | 68.56 | 6.810 | 23.288 |
| 900 | 1.189 | 13.61 | 22.76 | 23.71 | 70.01 | 7.503 | 24.168 |

Under 30 K the mesh is too coarse for the few modes that count. By 1000 K the strain from warming has passed 1.7% in the mean or 3% in one direction, and a theory of first order gives no value.

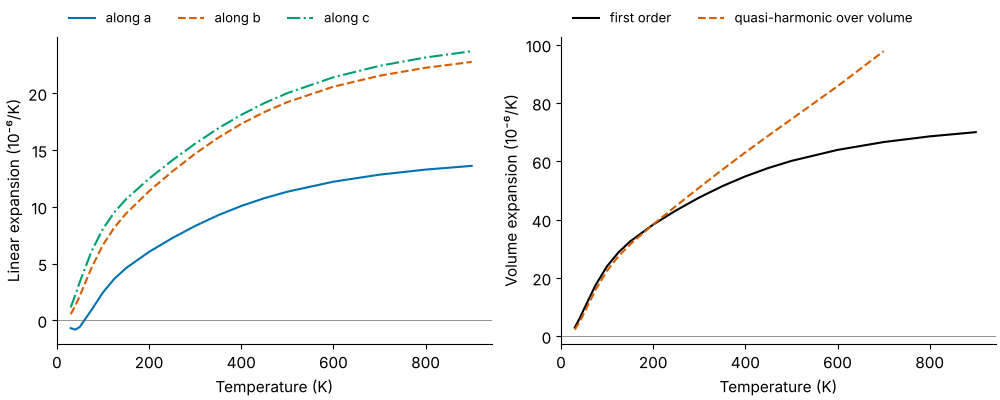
The coefficients of thermal expansion of ordering F3-1, along the conventional cell's axes to first order (left) and of its volume (right). The first-order curves end before the strain from warming passes 1.7% in the mean or 3% in one direction. The quasi-harmonic curve ends where its least free energy leaves the volumes in the fit, or at 1,000 K.

#### The quasi-harmonic approximation over volume

At each of these volumes the cell's shape and the atoms were relaxed in the static potential, and the phonons were calculated again. Energies are in meV per atom, the static one being measured from the static minimum.

| Change (%) | Volume (Å³/atom) | Static energy | Static pressure (GPa) | Lowest mode (THz) | Mean (THz) | Phonons' free energy at 0 K | 300 K | 600 K | 900 K | In the fit |
| --- | --- | --- | --- | --- | --- | --- | --- | --- | --- | --- |
| −3.5 | 11.603 | 2.53 | 1.976 | 0.52 | 19.700 | 122.21 | 103.84 | 44.53 | −45.32 | yes |
| −2.0 | 11.783 | 0.81 | 1.093 | 0.52 | 19.441 | 120.60 | 101.98 | 42.02 | −48.67 | yes |
| −1.0 | 11.903 | 0.20 | 0.534 | 0.52 | 19.270 | 119.54 | 100.72 | 40.27 | −51.01 | yes |
| 0.0 | 12.024 | 0.00 | 0.000 | 0.51 | 19.095 | 118.46 | 99.38 | 38.37 | −53.59 | yes |
| 1.0 | 12.144 | 0.19 | −0.504 | 0.52 | 18.921 | 117.38 | 98.04 | 36.48 | −56.16 | yes |
| 2.0 | 12.264 | 0.75 | −0.989 | 0.50 | 18.757 | 116.36 | 96.76 | 34.64 | −58.66 | yes |
| 3.5 | 12.444 | 2.26 | −1.671 | 0.49 | 18.502 | 114.77 | 94.73 | 31.68 | −62.71 | yes |
| 5.0 | 12.625 | 4.49 | −2.301 | 0.49 | 18.261 | 113.28 | 92.81 | 28.90 | −66.53 | yes |
| 7.0 | 12.865 | 8.54 | −3.068 | 0.47 | 17.942 | 111.30 | 90.15 | 24.92 | −72.03 | yes |
| 9.5 | 13.166 | 12.32 | −3.251 | 0.44 | 17.786 | 110.33 | 89.08 | 23.42 | −74.09 | no |

Modes that are imaginary or under 0.1 THz are left out of the sums, and take their entropy with them. So the fit uses the longest run of volumes round the static one in which a real lowest mode keeps a third of its frequency, the share that is left out changes by under 0.05%, the cell relaxed, and the results lie on smooth curves.

The static energy is fitted by a third-order Birch–Murnaghan curve, which gives the calculated pressures within 0.01 GPa, and the phonons' free energy by a parabola, which misses it at 300 K by at most 0.059 meV per atom. Their sum F is least at the equilibrium volume. There B = V·∂²F/∂V², α = (∂s/∂V)/B with s the entropy, and Cp = Cv + T·V·B·α².

| T (K) | Volume (Å³/atom) | B (GPa) | α volume (10⁻⁶/K) | The same to first order | Cp (J/(K mol of atoms)) |
| --- | --- | --- | --- | --- | --- |
| 0 | 12.3644 | 47.9 | 0.0 | 0.0 | 0.000 |
| 50 | 12.3657 | 47.8 | 7.9 | 9.3 | 2.034 |
| 75 | 12.3695 | 47.6 | 15.9 | 17.5 | 4.255 |
| 100 | 12.3754 | 47.3 | 22.5 | 24.0 | 6.089 |
| 125 | 12.3830 | 47.0 | 27.5 | 28.8 | 7.484 |
| 150 | 12.3922 | 46.6 | 31.5 | 32.5 | 8.600 |
| 200 | 12.4140 | 45.9 | 38.3 | 38.3 | 10.485 |
| 250 | 12.4398 | 45.0 | 44.7 | 43.2 | 12.251 |
| 300 | 12.4695 | 44.1 | 51.0 | 47.6 | 13.955 |
| 350 | 12.5033 | 43.1 | 57.1 | 51.5 | 15.550 |
| 400 | 12.5412 | 42.1 | 63.1 | 54.8 | 16.998 |
| 450 | 12.5825 | 41.0 | 68.8 | 57.7 | 18.291 |
| 500 | 12.6276 | 39.9 | 74.5 | 60.1 | 19.438 |
| 600 | 12.7293 | 37.5 | 85.8 | 63.9 | 21.383 |
| 700 | 12.8464 | 35.0 | 97.8 | 66.6 | 23.015 |

By 800 K the least free energy has left the volumes in the fit, and no value is given.

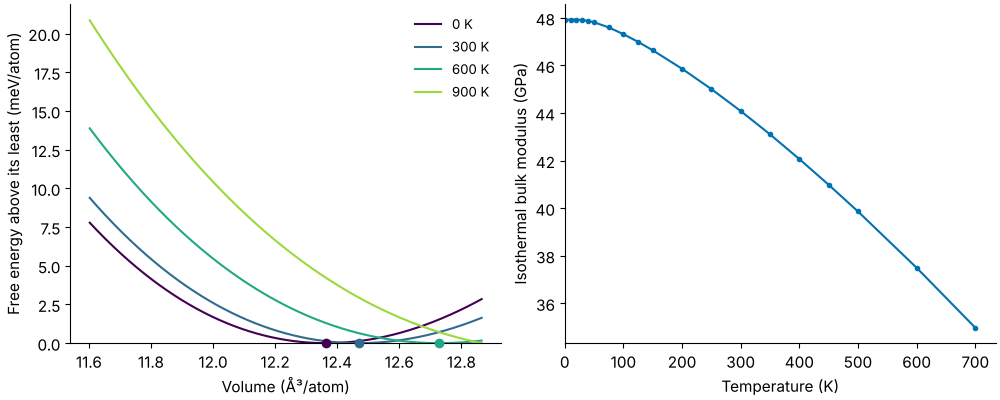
The fitted quasi-harmonic free energy of ordering F3-1 against volume, each curve measured from its own lowest value, with a dot on each minimum that lies inside the range (left). The bulk modulus is the curvature at the minimum (right).

#### Error bars

The first-order calculation was repeated with a supercell of 1500 atoms, a mesh of 6×4×4 and strains of ±1.0%. Its lowest mode is 0.77 THz. At 300 K the two runs give the following.

| Run | α along a (10⁻⁶/K) | along b | along c | α volume | γ = αBV/Cv | Static B (GPa) | Cp (J/(K mol of atoms)) | Entropy (J/(K mol of atoms)) |
| --- | --- | --- | --- | --- | --- | --- | --- | --- |
| Main | 8.31 | 14.68 | 15.56 | 47.58 | 1.34 | 52.15 | 13.70 | 13.56 |
| Repeated | 10.82 | 12.14 | 8.18 | 38.69 | 1.09 | 51.97 | 13.59 | 13.55 |

The fit over volume was repeated without an outer volume.

| Fit | B (GPa) | α volume (10⁻⁶/K) |
| --- | --- | --- |
| All volumes | 44.09 | 51.01 |
| Without the smallest | 44.78 | 50.00 |
| Without the largest | 43.77 | 51.96 |

| Value | Source | Arithmetic | Change |
| --- | --- | --- | --- |
| Volume expansion, first order (10⁻⁶/K) | supercell, mesh and strain | 38.69 − 47.58 | −8.89 |
| Volume expansion, first order (10⁻⁶/K) | the two theories | 51.01 − 47.58 | 3.43 |
| Volume expansion, quasi-harmonic over volume (10⁻⁶/K) | the two theories | 47.58 − 51.01 | −3.43 |
| Volume expansion, quasi-harmonic over volume (10⁻⁶/K) | the fit's range | 50.00 − 51.01 | −1.01 |
| Grüneisen parameter, αBV/Cv | supercell, mesh and strain | 1.09 − 1.34 | −0.25 |
| Grüneisen parameter, αBV/Cv | the two theories | 3.43 × 0.0282, which is BV/Cv in 10⁶ K | 0.10 |
| Cp (J/(K mol of atoms)) | supercell, mesh and strain | 13.59 − 13.70 | −0.11 |
| Cp (J/(K mol of atoms)) | the expansion's bar | 2 × 9.53/48.13 × 0.32, which is Cp − Cv; 48.13 is the sum of the principal expansions without their signs | 0.13 |
| Vibrational entropy (J/(K mol of atoms)) | supercell, mesh and strain | 13.55 − 13.56 | −0.01 |
| Static bulk modulus (GPa) | supercell, mesh and strain | 51.97 − 52.15 | −0.18 |
| Bulk modulus, quasi-harmonic over volume (GPa) | the fit's range | 44.78 − 44.09 | 0.69 |

A value's bar is the root of the sum of the squares of its changes, and at least one in the last place that is printed.

### Ordering F3-5

The ordering (P1, 50 atoms) was taken from DFT and relaxed again in the learned potential, since phonons need a structure at rest in the forces that are used. Its volume went from 11.931 to 11.959 Å³ per atom, a change of 0.2%, and the furthest that an atom moved within the cell was 0.100 Å. The conventional cell is then a = 7.251, b = 8.869 and c = 9.741 Å, with α = 80.1°, β = 80.0° and γ = 78.3°.

The force constants come from moving each of the 50 atoms of the primitive cell by ±0.02 Å along three axes, in a supercell of 3400 atoms whose shortest repeat is 35.9 Å. On a mesh of 8×6×6 wave vectors, which avoids Γ, the frequencies reach 47.07 THz and average 19.05 THz. The lowest is 0.53 THz, so none is imaginary.

The mesh's modes are spread as follows, per atom of the crystal. Each mode is divided among the elements by their shares of its kinetic energy.

| Frequency (THz) | All | H | Mg | S | Ca |
| --- | --- | --- | --- | --- | --- |
| 0.00 to 1.57 | 0.0075 | 0.0003 | 0.0022 | 0.0012 | 0.0038 |
| 1.57 to 3.14 | 0.0978 | 0.0034 | 0.0440 | 0.0108 | 0.0397 |
| 3.14 to 4.71 | 0.2662 | 0.0064 | 0.0878 | 0.0266 | 0.1454 |
| 4.71 to 6.28 | 0.3800 | 0.0058 | 0.0931 | 0.0759 | 0.2052 |
| 6.28 to 7.85 | 0.2996 | 0.0058 | 0.0920 | 0.0727 | 0.1291 |
| 7.85 to 9.42 | 0.2249 | 0.0057 | 0.1146 | 0.0467 | 0.0579 |
| 9.42 to 10.99 | 0.0444 | 0.0014 | 0.0286 | 0.0039 | 0.0105 |
| 10.99 to 12.55 | 0.0096 | 0.0069 | 0.0019 | 0.0001 | 0.0007 |
| 12.55 to 14.12 | 0.0100 | 0.0085 | 0.0011 | 0.0001 | 0.0003 |
| 14.12 to 15.69 | 0.0400 | 0.0366 | 0.0025 | 0.0001 | 0.0008 |
| 15.69 to 17.26 | 0.0200 | 0.0186 | 0.0011 | 0.0001 | 0.0001 |
| 17.26 to 18.83 | 0.0481 | 0.0463 | 0.0012 | 0.0001 | 0.0005 |
| 18.83 to 20.40 | 0.0778 | 0.0759 | 0.0011 | 0.0001 | 0.0006 |
| 20.40 to 21.97 | 0.0537 | 0.0526 | 0.0006 | 0.0001 | 0.0004 |
| 21.97 to 23.54 | 0.0610 | 0.0601 | 0.0005 | 0.0001 | 0.0003 |
| 23.54 to 25.11 | 0.1215 | 0.1198 | 0.0009 | 0.0002 | 0.0006 |
| 25.11 to 26.68 | 0.1232 | 0.1217 | 0.0008 | 0.0002 | 0.0005 |
| 26.68 to 28.25 | 0.1357 | 0.1342 | 0.0008 | 0.0002 | 0.0005 |
| 28.25 to 29.82 | 0.1425 | 0.1410 | 0.0007 | 0.0002 | 0.0006 |
| 29.82 to 31.39 | 0.1528 | 0.1514 | 0.0007 | 0.0001 | 0.0005 |
| 31.39 to 32.96 | 0.1518 | 0.1505 | 0.0007 | 0.0001 | 0.0006 |
| 32.96 to 34.52 | 0.1300 | 0.1289 | 0.0005 | 0.0001 | 0.0005 |
| 34.52 to 36.09 | 0.1526 | 0.1514 | 0.0008 | 0.0001 | 0.0004 |
| 36.09 to 37.66 | 0.0889 | 0.0881 | 0.0006 | 0.0000 | 0.0002 |
| 37.66 to 39.23 | 0.0804 | 0.0796 | 0.0006 | 0.0000 | 0.0001 |
| 39.23 to 40.80 | 0.0400 | 0.0397 | 0.0003 | 0.0000 | 0.0000 |
| 43.94 to 45.51 | 0.0099 | 0.0097 | 0.0001 | 0.0000 | 0.0000 |
| 45.51 to 47.08 | 0.0301 | 0.0297 | 0.0003 | 0.0000 | 0.0001 |

#### Heat capacity and entropy

With x = hν/kT, a mode adds k·x²eˣ/(eˣ − 1)² to the heat capacity, k[x/(eˣ − 1) − ln(1 − e⁻ˣ)] to the entropy, and hν/2 + kT ln(1 − e⁻ˣ) to the free energy. These are averaged over the mesh, and given per atom. The mean square frequency is 524.94 THz², which corresponds to a Debye temperature of (h/k)·√(5⟨ν²⟩/3) = 1420 K.

| T (K) | Free energy (meV) | Energy (meV) | Entropy (k) | Cv (k) | Cv (J/(g K)) |
| --- | --- | --- | --- | --- | --- |
| 0 | 118.16 | 118.16 | 0.0000 | 0.0000 | 0.0000 |
| 30 | 118.15 | 118.19 | 0.0184 | 0.0605 | 0.0335 |
| 40 | 118.12 | 118.28 | 0.0455 | 0.1361 | 0.0753 |
| 50 | 118.06 | 118.43 | 0.0860 | 0.2329 | 0.1288 |
| 75 | 117.73 | 119.22 | 0.2302 | 0.4940 | 0.2732 |
| 100 | 117.05 | 120.53 | 0.4038 | 0.7137 | 0.3947 |
| 125 | 115.99 | 122.26 | 0.5819 | 0.8815 | 0.4875 |
| 150 | 114.55 | 124.30 | 0.7547 | 1.0140 | 0.5608 |
| 200 | 110.59 | 129.15 | 1.0771 | 1.2312 | 0.6809 |
| 250 | 105.30 | 134.89 | 1.3732 | 1.4282 | 0.7899 |
| 300 | 98.78 | 141.45 | 1.6503 | 1.6154 | 0.8934 |
| 350 | 91.10 | 148.79 | 1.9125 | 1.7882 | 0.9890 |
| 400 | 82.32 | 156.83 | 2.1616 | 1.9425 | 1.0743 |
| 450 | 72.49 | 165.50 | 2.3983 | 2.0769 | 1.1486 |
| 500 | 61.67 | 174.70 | 2.6233 | 2.1923 | 1.2125 |
| 600 | 37.24 | 194.42 | 3.0400 | 2.3746 | 1.3133 |
| 700 | 9.39 | 215.48 | 3.4165 | 2.5066 | 1.3863 |
| 800 | −21.54 | 237.52 | 3.7578 | 2.6034 | 1.4399 |
| 900 | −55.28 | 260.28 | 4.0689 | 2.6757 | 1.4798 |
| 1000 | −91.59 | 283.58 | 4.3537 | 2.7305 | 1.5101 |

#### Stiffness

The cell was strained by ±0.6% in each of the six Voigt directions, with shears as engineering strains, and its atoms were relaxed each time. x, y and z are the Cartesian axes in which the conventional cell's unit vectors are a = (1.000, 0.001, −0.001), b = (0.202, 0.979, 0.000), c = (0.175, 0.140, 0.974). Stresses are in GPa, and positive in tension.

| Strain | xx | yy | zz | yz | xz | xy | Energy (meV/atom) | Largest shift (Å) |
| --- | --- | --- | --- | --- | --- | --- | --- | --- |
| +xx | 0.571 | 0.096 | 0.127 | 0.010 | 0.047 | −0.034 | 0.129 | 0.034 |
| −xx | −0.606 | −0.106 | −0.132 | −0.003 | −0.040 | 0.037 | 0.134 | 0.032 |
| +yy | 0.092 | 0.529 | 0.160 | −0.015 | 0.040 | −0.015 | 0.120 | 0.040 |
| −yy | −0.107 | −0.541 | −0.169 | 0.022 | −0.041 | 0.011 | 0.121 | 0.047 |
| +zz | 0.131 | 0.165 | 0.664 | 0.006 | 0.024 | 0.007 | 0.149 | 0.015 |
| −zz | −0.130 | −0.165 | −0.682 | −0.007 | −0.026 | −0.005 | 0.152 | 0.019 |
| +yz | 0.005 | −0.020 | 0.005 | 0.220 | 0.001 | 0.004 | 0.049 | 0.010 |
| −yz | −0.009 | 0.016 | −0.009 | −0.220 | 0.000 | −0.003 | 0.049 | 0.010 |
| +xz | 0.042 | 0.042 | 0.024 | 0.002 | 0.164 | 0.017 | 0.037 | 0.017 |
| −xz | −0.046 | −0.039 | −0.027 | −0.001 | −0.158 | −0.017 | 0.037 | 0.022 |
| +xy | −0.037 | −0.016 | 0.003 | 0.004 | 0.017 | 0.215 | 0.048 | 0.019 |
| −xy | 0.033 | 0.011 | −0.009 | −0.003 | −0.016 | −0.213 | 0.048 | 0.019 |

Each column of the stiffness is the difference between two such stresses over 0.012. So C₁₁ = (0.571 − (−0.606))/0.012 = 98.1 GPa. Making the matrix symmetric and giving it the relaxed structure's symmetry changes no entry by more than 0.2 GPa.

| C (GPa) | xx | yy | zz | yz | xz | xy |
| --- | --- | --- | --- | --- | --- | --- |
| xx | 98.1 | 16.7 | 21.7 | 1.1 | 7.3 | −5.9 |
| yy | 16.7 | 89.2 | 27.5 | −3.0 | 6.8 | −2.2 |
| zz | 21.7 | 27.5 | 112.2 | 1.1 | 4.2 | 1.0 |
| yz | 1.1 | −3.0 | 1.1 | 36.7 | 0.1 | 0.6 |
| xz | 7.3 | 6.8 | 4.2 | 0.1 | 26.8 | 2.8 |
| xy | −5.9 | −2.2 | 1.0 | 0.6 | 2.8 | 35.6 |

Its least eigenvalue is 24.5 GPa, so it resists every strain. Its inverse is the compliance S, and one over the sum of S's upper left nine entries is the static bulk modulus under even pressure, 45.4 GPa.

#### Grüneisen parameters

The force constants were calculated again in each of the twelve strained cells. A mode with eigenvector e and angular frequency ω then has γᵢ = −⟨e|∂D/∂εᵢ|e⟩/(2ω²) = −∂ln ω/∂εᵢ, where D is the dynamical matrix, and its volume parameter is the mean of γ along x, y and z. The optical modes at Γ are these. Modes within 0.005 THz share their mean. No separate long-range electric term is added to the phonons, so the splitting of longitudinal from transverse optical modes is missing at Γ and rough near it.

| Mode | THz | Mostly | γ xx | γ yy | γ zz | γ volume |
| --- | --- | --- | --- | --- | --- | --- |
| 4 | 2.18 | Mg 65% | −5.57 | 4.51 | 3.66 | 0.86 |
| 5 | 2.97 | Mg 64% | 3.77 | 4.08 | 1.89 | 3.25 |
| 6 | 3.12 | Mg 60% | −4.74 | −1.26 | −0.57 | −2.19 |
| 7 | 3.25 | Mg 58% | 3.78 | 4.59 | 2.13 | 3.50 |
| 8 | 3.42 | Mg 58% | −1.50 | 2.45 | −0.47 | 0.16 |
| 9 | 3.69 | Ca 58% | −2.41 | −0.18 | −3.75 | −2.11 |
| 10 | 3.84 | Ca 64% | −0.33 | 1.56 | −1.12 | 0.04 |
| 11 | 3.87 | Ca 66% | 0.37 | 0.58 | 0.12 | 0.36 |
| 12 | 4.02 | Ca 45% | 1.30 | 1.11 | 1.52 | 1.31 |
| 13 | 4.09 | Ca 55% | 2.17 | 2.53 | 2.14 | 2.28 |
| 14 | 4.21 | Ca 60% | 0.06 | 0.74 | 1.07 | 0.62 |
| 15 | 4.29 | Ca 62% | 1.88 | 2.19 | 1.34 | 1.80 |
| 16 | 4.35 | Ca 64% | 1.86 | 1.93 | 1.76 | 1.85 |
| 17 | 4.46 | Ca 49% | 0.39 | 0.53 | −0.17 | 0.25 |
| 18 | 4.56 | Ca 58% | 1.24 | 1.15 | 1.35 | 1.25 |
| 19 | 4.62 | Ca 74% | 1.01 | 1.29 | 0.78 | 1.03 |
| 20 | 4.70 | Ca 70% | 1.09 | 1.08 | 1.03 | 1.07 |
| 21 | 4.84 | Ca 64% | 1.08 | 1.01 | 1.40 | 1.16 |
| 22 | 4.86 | Ca 63% | 0.92 | 0.76 | 0.95 | 0.88 |
| 23 | 4.98 | Ca 68% | 1.16 | 1.22 | 1.10 | 1.16 |
| 24 | 5.08 | Ca 58% | 0.69 | 1.16 | 0.85 | 0.90 |
| 25 | 5.18 | Ca 60% | 0.38 | 0.56 | 1.51 | 0.82 |
| 26 | 5.22 | Ca 52% | 0.60 | 0.87 | 1.22 | 0.89 |
| 27 | 5.28 | Ca 55% | 0.47 | 1.01 | 1.02 | 0.83 |
| 28 | 5.39 | Ca 59% | 0.89 | 1.23 | 1.32 | 1.15 |
| 29 | 5.53 | Ca 53% | 0.23 | 0.75 | 1.57 | 0.85 |
| 30 | 5.58 | Ca 53% | 0.78 | 1.15 | 1.03 | 0.99 |
| 31 | 5.69 | Mg 36% | 1.06 | 1.20 | 0.92 | 1.06 |
| 32 | 5.72 | Ca 51% | 0.92 | 1.53 | 0.97 | 1.14 |
| 33 | 5.78 | Ca 49% | 0.90 | 1.21 | 0.98 | 1.03 |
| 34 | 5.98 | Ca 42% | 1.13 | 0.73 | 1.43 | 1.10 |
| 35 | 6.05 | Ca 42% | 1.49 | 1.84 | 1.82 | 1.71 |
| 36 | 6.07 | Ca 51% | 1.04 | 0.97 | 1.87 | 1.30 |
| 37 | 6.09 | S 55% | 1.18 | 0.86 | 1.37 | 1.14 |
| 38 | 6.27 | S 47% | 1.77 | 1.44 | 1.25 | 1.49 |
| 39 | 6.33 | S 48% | 1.71 | 1.35 | 1.61 | 1.56 |
| 40 | 6.42 | Ca 46% | 1.58 | 1.51 | 1.14 | 1.41 |
| 41 | 6.47 | Ca 48% | 1.73 | 1.05 | 1.66 | 1.48 |
| 42 | 6.60 | Ca 43% | 1.13 | 0.95 | 1.37 | 1.15 |
| 43 | 6.72 | Ca 39% | 0.53 | 1.22 | 1.28 | 1.01 |
| 44 | 6.90 | Ca 40% | 1.19 | 1.26 | 0.83 | 1.10 |
| 45 | 7.09 | Ca 61% | 1.47 | 1.09 | 0.85 | 1.14 |
| 46 | 7.12 | S 37% | 2.57 | 2.19 | 0.66 | 1.81 |
| 47 | 7.19 | Mg 48% | 1.10 | 0.90 | 1.13 | 1.04 |
| 48 | 7.31 | Ca 56% | 1.67 | 0.99 | 0.48 | 1.04 |
| 49 | 7.38 | Ca 43% | 2.04 | 1.43 | 1.03 | 1.50 |
| 50 | 7.46 | Ca 50% | 0.92 | 1.56 | 1.18 | 1.22 |
| 51 | 7.64 | Ca 47% | 0.97 | 1.15 | 1.15 | 1.09 |
| 52 | 7.72 | Ca 52% | 1.10 | 1.30 | 1.11 | 1.17 |
| 53 | 7.88 | Mg 50% | 0.64 | 0.78 | 1.16 | 0.86 |
| 54 | 7.97 | Mg 48% | 0.67 | 0.88 | 0.44 | 0.66 |
| 55 | 8.12 | Ca 45% | 1.31 | 1.31 | 1.16 | 1.26 |
| 56 | 8.34 | Mg 45% | 1.36 | 1.24 | 0.86 | 1.15 |
| 57 | 8.38 | Mg 49% | 0.98 | 1.15 | 1.31 | 1.15 |
| 58 | 8.54 | Mg 49% | 1.71 | 1.13 | 0.77 | 1.20 |
| 59 | 8.58 | Mg 44% | 1.67 | 0.81 | 0.97 | 1.15 |
| 60 | 8.76 | S 40% | 1.52 | 0.71 | 1.15 | 1.13 |
| 61 | 8.89 | Mg 64% | 0.44 | 0.52 | 1.13 | 0.70 |
| 62 | 9.13 | Mg 66% | 0.69 | 0.81 | 0.90 | 0.80 |
| 63 | 9.23 | Mg 63% | 0.26 | 0.47 | 0.93 | 0.55 |
| 64 | 9.43 | Mg 52% | 1.08 | 0.93 | 1.00 | 1.00 |
| 65 | 9.59 | Mg 69% | 0.49 | 0.83 | 1.59 | 0.97 |
| 66 | 9.95 | Mg 68% | 0.90 | 1.20 | 0.80 | 0.96 |
| 67 | 10.89 | H 66% | 0.43 | 1.27 | 0.03 | 0.58 |
| 68 | 14.61 | H 90% | 0.60 | 1.89 | −0.86 | 0.54 |
| 69 | 15.11 | H 91% | 0.75 | 2.70 | −0.77 | 0.90 |
| 70 | 16.53 | H 93% | −0.34 | 2.78 | 1.74 | 1.39 |
| 71 | 17.60 | H 95% | 1.53 | 1.76 | 0.45 | 1.25 |
| 72 | 17.92 | H 97% | 1.40 | 1.14 | 0.77 | 1.10 |
| 73 | 19.16 | H 97% | 0.57 | 1.28 | 0.82 | 0.89 |
| 74 | 19.29 | H 97% | 1.14 | 0.41 | 1.62 | 1.06 |
| 75 | 19.76 | H 98% | 1.13 | 0.33 | 1.34 | 0.93 |
| 76 | 20.00 | H 98% | 0.86 | 0.06 | 0.22 | 0.38 |
| 77 | 20.38 | H 98% | 0.11 | −0.27 | 1.58 | 0.47 |
| 78 | 20.86 | H 98% | 0.60 | 0.34 | 1.79 | 0.91 |
| 79 | 21.56 | H 98% | 0.22 | 0.07 | 1.59 | 0.63 |
| 80 | 22.39 | H 99% | 1.16 | 0.68 | 1.16 | 1.00 |
| 81 | 22.89 | H 99% | 1.04 | 1.56 | 1.40 | 1.33 |
| 82 | 23.37 | H 99% | 0.49 | 0.45 | 0.76 | 0.57 |
| 83 | 23.55 | H 98% | 1.27 | 1.59 | 1.47 | 1.44 |
| 84 | 23.85 | H 99% | 0.72 | 1.35 | 1.29 | 1.12 |
| 85 | 23.97 | H 99% | 0.85 | 0.89 | 0.91 | 0.88 |
| 86 | 24.24 | H 99% | 1.01 | 1.24 | 1.07 | 1.11 |
| 87 | 24.49 | H 99% | 0.58 | 1.47 | 0.79 | 0.95 |
| 88 | 24.89 | H 98% | 0.90 | 1.05 | 1.02 | 0.99 |
| 89 | 25.03 | H 99% | 0.79 | 1.04 | 0.87 | 0.90 |
| 90 | 25.26 | H 99% | 0.66 | 1.27 | 0.91 | 0.95 |
| 91 | 25.48 | H 99% | 1.33 | 0.89 | 1.33 | 1.19 |
| 92 | 25.89 | H 98% | 1.16 | 1.29 | 0.87 | 1.11 |
| 93 | 26.11 | H 99% | 0.77 | 1.20 | 1.10 | 1.02 |
| 94 | 26.27 | H 99% | 0.82 | 0.66 | 1.16 | 0.88 |
| 95 | 26.74 | H 99% | 0.93 | 0.86 | 0.93 | 0.91 |
| 96 | 27.03 | H 99% | 0.74 | 0.85 | 1.08 | 0.89 |
| 97 | 27.13 | H 99% | 0.99 | 1.39 | 0.82 | 1.07 |
| 98 | 27.41 | H 99% | 1.11 | 1.56 | 0.73 | 1.14 |
| 99 | 27.59 | H 99% | 0.73 | 0.28 | 0.89 | 0.63 |
| 100 | 27.90 | H 99% | 0.59 | 0.38 | 0.89 | 0.62 |
| 101 | 27.98 | H 99% | 0.52 | 0.78 | 0.96 | 0.75 |
| 102 | 28.15 | H 99% | 0.19 | 0.52 | 0.92 | 0.54 |
| 103 | 28.46 | H 99% | 0.62 | 0.99 | 1.15 | 0.92 |
| 104 | 28.52 | H 99% | 0.86 | 0.62 | 1.04 | 0.84 |
| 105 | 28.76 | H 99% | 0.89 | 1.07 | 0.52 | 0.83 |
| 106 | 28.87 | H 99% | 0.92 | 1.01 | 0.97 | 0.97 |
| 107 | 29.38 | H 99% | 0.67 | 0.92 | 0.89 | 0.83 |
| 108 | 29.61 | H 99% | 0.63 | 1.12 | 0.73 | 0.83 |
| 109 | 29.78 | H 99% | 0.57 | 0.87 | 0.96 | 0.80 |
| 110 | 29.83 | H 99% | 0.74 | 1.22 | 0.67 | 0.88 |
| 111 | 30.34 | H 99% | 0.37 | 0.71 | 0.77 | 0.62 |
| 112 | 30.45 | H 99% | 0.93 | 1.40 | 0.59 | 0.98 |
| 113 | 30.63 | H 99% | 0.64 | 0.75 | 0.69 | 0.70 |
| 114 | 30.86 | H 99% | 1.45 | 1.59 | 0.79 | 1.28 |
| 115 | 31.04 | H 99% | 0.79 | 0.84 | 0.90 | 0.84 |
| 116 | 31.16 | H 99% | 0.79 | 0.88 | 0.78 | 0.82 |
| 117 | 31.53 | H 99% | 1.02 | 1.29 | 0.53 | 0.95 |
| 118 | 31.57 | H 99% | 0.78 | 1.07 | 0.73 | 0.86 |
| 119 | 31.78 | H 99% | 0.71 | 1.00 | 0.34 | 0.68 |
| 120 | 31.96 | H 99% | 0.94 | 1.16 | 0.90 | 1.00 |
| 121 | 32.17 | H 99% | 0.47 | 0.57 | 0.78 | 0.61 |
| 122 | 32.40 | H 99% | 0.46 | 1.06 | 0.77 | 0.76 |
| 123 | 32.72 | H 99% | 0.36 | 0.84 | 0.87 | 0.69 |
| 124 | 32.86 | H 99% | 0.61 | 0.73 | 0.61 | 0.65 |
| 125 | 33.10 | H 99% | 0.50 | 1.07 | 0.62 | 0.73 |
| 126 | 33.25 | H 99% | 0.61 | 0.95 | 0.89 | 0.82 |
| 127 | 33.48 | H 99% | 0.48 | 0.81 | 0.91 | 0.73 |
| 128 | 33.67 | H 99% | 0.43 | 0.52 | 0.98 | 0.64 |
| 129 | 34.06 | H 99% | 0.81 | 1.05 | 0.80 | 0.89 |
| 130 | 34.22 | H 99% | 0.65 | 1.38 | 0.76 | 0.93 |
| 131 | 34.62 | H 99% | 0.29 | 0.64 | 0.97 | 0.63 |
| 132 | 34.68 | H 99% | 0.47 | 0.95 | 1.00 | 0.80 |
| 133 | 35.04 | H 99% | 0.24 | 0.61 | 0.63 | 0.49 |
| 134 | 35.19 | H 99% | 0.37 | 1.02 | 0.69 | 0.69 |
| 135 | 35.28 | H 99% | 0.59 | 0.62 | 1.18 | 0.80 |
| 136 | 35.50 | H 99% | 0.53 | 0.86 | 0.95 | 0.78 |
| 137 | 35.94 | H 99% | 0.30 | 0.89 | 0.87 | 0.69 |
| 138 | 36.03 | H 99% | 0.06 | 0.37 | 0.83 | 0.42 |
| 139 | 36.18 | H 99% | 0.42 | 0.54 | 1.56 | 0.84 |
| 140 | 36.72 | H 99% | 0.60 | 0.97 | 1.79 | 1.12 |
| 141 | 37.18 | H 99% | 0.27 | 0.50 | 1.39 | 0.72 |
| 142 | 37.25 | H 99% | 0.44 | 0.59 | 1.51 | 0.85 |
| 143 | 37.94 | H 99% | 0.59 | 0.43 | 0.79 | 0.60 |
| 144 | 38.33 | H 99% | 0.16 | 0.10 | 1.57 | 0.61 |
| 145 | 38.64 | H 99% | 0.48 | 0.68 | 0.74 | 0.63 |
| 146 | 38.76 | H 99% | 0.20 | 0.81 | 0.96 | 0.66 |
| 147 | 39.77 | H 99% | −0.83 | −0.24 | 0.92 | −0.05 |
| 148 | 40.40 | H 99% | 0.96 | 0.68 | 1.32 | 0.99 |
| 149 | 45.36 | H 99% | 0.21 | 0.00 | 1.43 | 0.55 |
| 150 | 46.82 | H 99% | 0.40 | 0.15 | 0.71 | 0.42 |

Over the whole mesh, with the branches numbered by frequency at each wave vector:

| Branch | Range (THz) | Mean γ | Its standard deviation | Heat capacity at 300 K (k) | Mostly |
| --- | --- | --- | --- | --- | --- |
| 1 | 0.53 to 2.37 | −0.15 | 2.91 | 0.992 | Mg 45% |
| 2 | 0.57 to 2.76 | 0.93 | 1.48 | 0.990 | Ca 47% |
| 3 | 0.89 to 2.92 | −0.11 | 1.84 | 0.987 | Mg 43% |
| 4 | 2.13 to 3.06 | 0.43 | 1.52 | 0.984 | Mg 48% |
| 5 | 2.64 to 3.22 | 0.41 | 1.75 | 0.981 | Mg 46% |
| 6 | 2.88 to 3.38 | 0.46 | 1.57 | 0.979 | Mg 46% |
| 7 | 3.12 to 3.59 | 0.67 | 1.51 | 0.976 | Mg 46% |
| 8 | 3.30 to 3.71 | 0.70 | 1.47 | 0.974 | Ca 46% |
| 9 | 3.46 to 3.86 | 0.69 | 0.98 | 0.972 | Ca 51% |
| 10 | 3.68 to 3.95 | 0.79 | 0.92 | 0.969 | Ca 54% |
| 11 | 3.78 to 4.07 | 0.88 | 0.75 | 0.968 | Ca 55% |
| 12 | 3.87 to 4.19 | 1.15 | 0.54 | 0.966 | Ca 56% |
| 13 | 4.02 to 4.28 | 1.16 | 0.48 | 0.964 | Ca 59% |
| 14 | 4.11 to 4.42 | 1.19 | 0.38 | 0.962 | Ca 58% |
| 15 | 4.18 to 4.49 | 1.19 | 0.36 | 0.961 | Ca 59% |
| 16 | 4.31 to 4.59 | 1.18 | 0.30 | 0.959 | Ca 60% |
| 17 | 4.40 to 4.68 | 1.09 | 0.31 | 0.957 | Ca 60% |
| 18 | 4.45 to 4.78 | 1.04 | 0.34 | 0.956 | Ca 60% |
| 19 | 4.56 to 4.87 | 1.16 | 0.24 | 0.954 | Ca 62% |
| 20 | 4.68 to 4.95 | 1.07 | 0.26 | 0.952 | Ca 61% |
| 21 | 4.74 to 5.02 | 1.06 | 0.25 | 0.951 | Ca 60% |
| 22 | 4.78 to 5.09 | 1.02 | 0.24 | 0.949 | Ca 59% |
| 23 | 4.91 to 5.15 | 1.04 | 0.22 | 0.948 | Ca 60% |
| 24 | 4.99 to 5.26 | 1.06 | 0.22 | 0.946 | Ca 60% |
| 25 | 5.08 to 5.33 | 1.10 | 0.19 | 0.944 | Ca 58% |
| 26 | 5.13 to 5.40 | 1.06 | 0.22 | 0.943 | Ca 56% |
| 27 | 5.23 to 5.51 | 1.11 | 0.18 | 0.941 | Ca 57% |
| 28 | 5.30 to 5.57 | 1.16 | 0.21 | 0.939 | Ca 54% |
| 29 | 5.40 to 5.65 | 1.11 | 0.16 | 0.937 | Ca 54% |
| 30 | 5.47 to 5.74 | 1.13 | 0.15 | 0.935 | Ca 54% |
| 31 | 5.54 to 5.78 | 1.11 | 0.15 | 0.934 | Ca 55% |
| 32 | 5.63 to 5.90 | 1.13 | 0.14 | 0.932 | Ca 53% |
| 33 | 5.71 to 5.96 | 1.08 | 0.19 | 0.930 | Ca 52% |
| 34 | 5.83 to 6.03 | 1.21 | 0.16 | 0.928 | Ca 48% |
| 35 | 5.92 to 6.11 | 1.19 | 0.17 | 0.926 | Ca 49% |
| 36 | 5.99 to 6.19 | 1.28 | 0.13 | 0.924 | Ca 45% |
| 37 | 6.04 to 6.29 | 1.28 | 0.14 | 0.922 | Ca 44% |
| 38 | 6.14 to 6.37 | 1.31 | 0.13 | 0.920 | Ca 44% |
| 39 | 6.21 to 6.43 | 1.34 | 0.14 | 0.918 | Ca 45% |
| 40 | 6.33 to 6.60 | 1.34 | 0.17 | 0.915 | Ca 43% |
| 41 | 6.44 to 6.68 | 1.30 | 0.16 | 0.913 | Ca 44% |
| 42 | 6.55 to 6.77 | 1.28 | 0.16 | 0.910 | Ca 43% |
| 43 | 6.66 to 6.89 | 1.24 | 0.13 | 0.908 | Ca 43% |
| 44 | 6.73 to 7.03 | 1.27 | 0.17 | 0.905 | Ca 45% |
| 45 | 6.86 to 7.13 | 1.30 | 0.21 | 0.902 | Ca 43% |
| 46 | 6.96 to 7.23 | 1.28 | 0.19 | 0.899 | Ca 41% |
| 47 | 7.08 to 7.30 | 1.19 | 0.17 | 0.897 | Ca 41% |
| 48 | 7.18 to 7.37 | 1.17 | 0.21 | 0.894 | Ca 42% |
| 49 | 7.28 to 7.46 | 1.16 | 0.16 | 0.892 | Ca 44% |
| 50 | 7.33 to 7.63 | 1.17 | 0.16 | 0.889 | Ca 43% |
| 51 | 7.49 to 7.73 | 1.17 | 0.16 | 0.886 | Ca 44% |
| 52 | 7.58 to 7.84 | 1.17 | 0.14 | 0.882 | Ca 42% |
| 53 | 7.69 to 7.96 | 1.20 | 0.18 | 0.879 | Ca 39% |
| 54 | 7.85 to 8.16 | 1.16 | 0.15 | 0.874 | Mg 41% |
| 55 | 7.94 to 8.28 | 1.05 | 0.12 | 0.871 | Mg 41% |
| 56 | 8.10 to 8.45 | 0.99 | 0.19 | 0.867 | Mg 42% |
| 57 | 8.34 to 8.52 | 1.03 | 0.13 | 0.861 | Mg 50% |
| 58 | 8.47 to 8.61 | 1.02 | 0.13 | 0.858 | Mg 52% |
| 59 | 8.56 to 8.73 | 1.04 | 0.12 | 0.855 | Mg 50% |
| 60 | 8.71 to 8.90 | 0.98 | 0.13 | 0.850 | Mg 52% |
| 61 | 8.84 to 9.07 | 0.80 | 0.20 | 0.845 | Mg 60% |
| 62 | 9.01 to 9.20 | 0.80 | 0.12 | 0.841 | Mg 64% |
| 63 | 9.14 to 9.38 | 0.82 | 0.14 | 0.836 | Mg 59% |
| 64 | 9.30 to 9.55 | 0.90 | 0.10 | 0.831 | Mg 58% |
| 65 | 9.34 to 9.74 | 0.84 | 0.11 | 0.827 | Mg 66% |
| 66 | 9.56 to 10.18 | 0.94 | 0.06 | 0.817 | Mg 67% |
| 67 | 10.97 to 13.47 | 0.37 | 0.29 | 0.733 | H 79% |
| 68 | 14.38 to 14.86 | −0.36 | 0.29 | 0.647 | H 90% |
| 69 | 15.04 to 15.41 | 1.74 | 0.21 | 0.624 | H 92% |
| 70 | 16.39 to 17.06 | 1.13 | 0.16 | 0.570 | H 93% |
| 71 | 17.36 to 17.98 | 0.95 | 0.23 | 0.531 | H 96% |
| 72 | 17.96 to 18.69 | 1.08 | 0.38 | 0.513 | H 96% |
| 73 | 18.46 to 19.22 | 0.69 | 0.13 | 0.490 | H 97% |
| 74 | 19.20 to 19.55 | 0.70 | 0.15 | 0.476 | H 98% |
| 75 | 19.47 to 19.93 | 0.84 | 0.19 | 0.462 | H 98% |
| 76 | 19.94 to 20.30 | 0.73 | 0.23 | 0.450 | H 98% |
| 77 | 20.19 to 20.86 | 0.96 | 0.40 | 0.438 | H 98% |
| 78 | 20.72 to 21.34 | 1.00 | 0.18 | 0.420 | H 98% |
| 79 | 21.29 to 21.99 | 0.80 | 0.10 | 0.400 | H 98% |
| 80 | 22.20 to 22.73 | 1.00 | 0.11 | 0.375 | H 98% |
| 81 | 22.80 to 23.13 | 1.16 | 0.15 | 0.361 | H 99% |
| 82 | 23.15 to 23.40 | 0.80 | 0.12 | 0.352 | H 99% |
| 83 | 23.50 to 23.90 | 1.18 | 0.21 | 0.340 | H 98% |
| 84 | 23.83 to 24.13 | 1.01 | 0.13 | 0.332 | H 99% |
| 85 | 24.01 to 24.50 | 1.05 | 0.13 | 0.325 | H 99% |
| 86 | 24.21 to 24.74 | 0.91 | 0.17 | 0.318 | H 99% |
| 87 | 24.49 to 25.01 | 0.84 | 0.16 | 0.312 | H 99% |
| 88 | 24.67 to 25.14 | 0.92 | 0.16 | 0.305 | H 99% |
| 89 | 24.98 to 25.30 | 1.05 | 0.12 | 0.300 | H 99% |
| 90 | 25.22 to 25.55 | 1.08 | 0.12 | 0.295 | H 99% |
| 91 | 25.48 to 25.84 | 1.02 | 0.11 | 0.287 | H 99% |
| 92 | 25.83 to 26.16 | 1.02 | 0.08 | 0.280 | H 99% |
| 93 | 26.01 to 26.36 | 1.00 | 0.09 | 0.275 | H 99% |
| 94 | 26.23 to 26.70 | 0.95 | 0.10 | 0.268 | H 99% |
| 95 | 26.59 to 26.89 | 0.96 | 0.08 | 0.261 | H 99% |
| 96 | 26.83 to 27.19 | 0.90 | 0.11 | 0.255 | H 99% |
| 97 | 27.11 to 27.50 | 0.86 | 0.14 | 0.249 | H 99% |
| 98 | 27.40 to 27.66 | 0.80 | 0.11 | 0.243 | H 99% |
| 99 | 27.54 to 27.82 | 0.83 | 0.09 | 0.240 | H 99% |
| 100 | 27.75 to 28.03 | 0.84 | 0.12 | 0.235 | H 99% |
| 101 | 27.93 to 28.24 | 0.80 | 0.11 | 0.231 | H 99% |
| 102 | 28.19 to 28.45 | 0.80 | 0.08 | 0.226 | H 99% |
| 103 | 28.37 to 28.61 | 0.72 | 0.10 | 0.223 | H 99% |
| 104 | 28.54 to 28.95 | 0.82 | 0.10 | 0.218 | H 99% |
| 105 | 28.76 to 29.17 | 0.92 | 0.08 | 0.214 | H 99% |
| 106 | 28.88 to 29.32 | 0.85 | 0.09 | 0.209 | H 99% |
| 107 | 29.21 to 29.55 | 0.89 | 0.08 | 0.205 | H 99% |
| 108 | 29.42 to 29.79 | 0.89 | 0.13 | 0.200 | H 99% |
| 109 | 29.71 to 30.03 | 0.83 | 0.09 | 0.195 | H 99% |
| 110 | 29.88 to 30.29 | 0.75 | 0.07 | 0.191 | H 99% |
| 111 | 30.12 to 30.58 | 0.89 | 0.11 | 0.187 | H 99% |
| 112 | 30.44 to 30.71 | 0.89 | 0.07 | 0.182 | H 99% |
| 113 | 30.62 to 30.93 | 0.89 | 0.09 | 0.179 | H 99% |
| 114 | 30.81 to 31.09 | 0.93 | 0.13 | 0.176 | H 99% |
| 115 | 30.93 to 31.33 | 0.90 | 0.10 | 0.173 | H 99% |
| 116 | 31.19 to 31.47 | 0.85 | 0.07 | 0.169 | H 99% |
| 117 | 31.34 to 31.72 | 0.83 | 0.09 | 0.166 | H 99% |
| 118 | 31.57 to 31.86 | 0.85 | 0.09 | 0.163 | H 99% |
| 119 | 31.72 to 32.03 | 0.80 | 0.10 | 0.160 | H 99% |
| 120 | 31.93 to 32.21 | 0.72 | 0.10 | 0.158 | H 99% |
| 121 | 32.14 to 32.58 | 0.74 | 0.07 | 0.152 | H 99% |
| 122 | 32.40 to 32.76 | 0.70 | 0.07 | 0.150 | H 99% |
| 123 | 32.67 to 32.91 | 0.72 | 0.05 | 0.147 | H 99% |
| 124 | 32.74 to 33.13 | 0.67 | 0.07 | 0.144 | H 99% |
| 125 | 32.99 to 33.31 | 0.74 | 0.11 | 0.141 | H 99% |
| 126 | 33.19 to 33.51 | 0.73 | 0.10 | 0.138 | H 99% |
| 127 | 33.41 to 33.77 | 0.65 | 0.07 | 0.135 | H 99% |
| 128 | 33.67 to 33.98 | 0.71 | 0.06 | 0.132 | H 99% |
| 129 | 33.81 to 34.37 | 0.80 | 0.07 | 0.128 | H 99% |
| 130 | 34.23 to 34.59 | 0.82 | 0.06 | 0.124 | H 99% |
| 131 | 34.52 to 34.71 | 0.70 | 0.10 | 0.122 | H 99% |
| 132 | 34.67 to 34.99 | 0.75 | 0.10 | 0.119 | H 99% |
| 133 | 34.82 to 35.21 | 0.72 | 0.07 | 0.117 | H 99% |
| 134 | 35.17 to 35.41 | 0.60 | 0.06 | 0.114 | H 99% |
| 135 | 35.27 to 35.55 | 0.70 | 0.08 | 0.112 | H 99% |
| 136 | 35.42 to 35.82 | 0.69 | 0.07 | 0.110 | H 99% |
| 137 | 35.74 to 35.99 | 0.65 | 0.06 | 0.107 | H 99% |
| 138 | 36.00 to 36.18 | 0.70 | 0.09 | 0.104 | H 99% |
| 139 | 36.18 to 36.37 | 0.67 | 0.07 | 0.102 | H 99% |
| 140 | 36.65 to 36.77 | 1.08 | 0.02 | 0.098 | H 99% |
| 141 | 37.15 to 37.28 | 0.94 | 0.14 | 0.093 | H 99% |
| 142 | 37.26 to 37.68 | 0.57 | 0.13 | 0.090 | H 99% |
| 143 | 37.81 to 38.03 | 0.57 | 0.02 | 0.086 | H 99% |
| 144 | 38.11 to 38.50 | 0.65 | 0.02 | 0.082 | H 99% |
| 145 | 38.27 to 38.76 | 0.67 | 0.03 | 0.081 | H 99% |
| 146 | 38.76 to 39.05 | 0.67 | 0.02 | 0.078 | H 99% |
| 147 | 39.69 to 40.08 | −0.03 | 0.04 | 0.070 | H 99% |
| 148 | 40.39 to 40.59 | 0.98 | 0.02 | 0.065 | H 99% |
| 149 | 45.37 to 45.59 | 0.53 | 0.01 | 0.037 | H 99% |
| 150 | 46.75 to 47.07 | 0.44 | 0.01 | 0.031 | H 99% |

#### Expansion to first order

Warming at a fixed cell builds up a thermal pressure, positive in compression, whose slope with temperature is Σ c·γᵢ/V over the modes, where c is a mode's heat capacity. Letting the cell yield turns that into α = S·Σ c·γ/V. At 300 K, Cv = 1.6154 k per atom and V = 11.959 Å³ per atom, so Cv/V = 1.8649 MPa/K.

| Direction | γ, weighted by heat capacity | Thermal pressure's slope (MPa/K) | α (10⁻⁶/K) |
| --- | --- | --- | --- |
| xx | 0.851 | 1.588 | 10.09 |
| yy | 1.112 | 2.074 | 17.91 |
| zz | 0.956 | 1.782 | 9.29 |
| yz | 0.058 | 0.109 | 3.94 |
| xz | 0.222 | 0.415 | 7.42 |
| xy | −0.165 | −0.307 | −6.76 |

The first three add up to a volume coefficient of 37.3×10⁻⁶/K, and the shears are engineering strains. The tensor's principal values are 4.9, 13.2, 19.2×10⁻⁶/K. Zero-point motion alone swells the static cell by 2.74% in volume. The heat capacity at constant pressure adds T·V·α·C·α, which is 0.0196 k per atom at 300 K.

| T (K) | γ = αBV/Cv | α along a (10⁻⁶/K) | along b | along c | α volume | Volume over the static one (%) | Cp (J/(K mol of atoms)) |
| --- | --- | --- | --- | --- | --- | --- | --- |
| 30 | 0.429 | −0.53 | 0.53 | 0.63 | 0.66 | 2.736 | 0.503 |
| 40 | 0.552 | −0.58 | 1.24 | 1.29 | 1.91 | 2.737 | 1.132 |
| 50 | 0.665 | −0.21 | 2.21 | 2.07 | 3.94 | 2.740 | 1.938 |
| 75 | 0.815 | 1.58 | 4.92 | 4.01 | 10.24 | 2.758 | 4.112 |
| 100 | 0.873 | 3.42 | 7.23 | 5.53 | 15.84 | 2.791 | 5.946 |
| 125 | 0.899 | 4.85 | 9.02 | 6.62 | 20.14 | 2.836 | 7.352 |
| 150 | 0.911 | 5.96 | 10.43 | 7.44 | 23.47 | 2.890 | 8.466 |
| 200 | 0.918 | 7.62 | 12.65 | 8.75 | 28.72 | 3.021 | 10.304 |
| 250 | 0.915 | 8.94 | 14.54 | 9.95 | 33.21 | 3.176 | 11.985 |
| 300 | 0.908 | 10.07 | 16.26 | 11.12 | 37.28 | 3.353 | 13.594 |
| 350 | 0.900 | 11.05 | 17.78 | 12.22 | 40.93 | 3.549 | 15.094 |
| 400 | 0.893 | 11.86 | 19.10 | 13.22 | 44.11 | 3.761 | 16.447 |
| 450 | 0.887 | 12.55 | 20.23 | 14.11 | 46.84 | 3.989 | 17.642 |
| 500 | 0.882 | 13.12 | 21.17 | 14.88 | 49.15 | 4.229 | 18.684 |
| 600 | 0.874 | 13.98 | 22.64 | 16.11 | 52.75 | 4.740 | 20.369 |
| 700 | 0.868 | 14.58 | 23.68 | 17.02 | 55.32 | 5.281 | 21.641 |
| 800 | 0.864 | 15.01 | 24.42 | 17.69 | 57.19 | 5.844 | 22.620 |
| 900 | 0.861 | 15.33 | 24.98 | 18.20 | 58.57 | 6.423 | 23.394 |
| 1000 | 0.859 | 15.57 | 25.39 | 18.59 | 59.62 | 7.014 | 24.022 |

Under 30 K the mesh is too coarse for the few modes that count.

#### The quasi-harmonic approximation over volume

At each of these volumes the cell's shape and the atoms were relaxed in the static potential, and the phonons were calculated again. Energies are in meV per atom, the static one being measured from the static minimum.

| Change (%) | Volume (Å³/atom) | Static energy | Static pressure (GPa) | Lowest mode (THz) | Mean (THz) | Phonons' free energy at 0 K | 300 K | 600 K | 900 K | In the fit |
| --- | --- | --- | --- | --- | --- | --- | --- | --- | --- | --- |
| −3.5 | 11.541 | 2.29 | 1.833 | 0.55 | 19.626 | 121.75 | 103.24 | 43.57 | −46.69 | no |
| −2.0 | 11.720 | 0.72 | 0.987 | 0.55 | 19.366 | 120.14 | 101.22 | 40.69 | −50.61 | no |
| −1.0 | 11.840 | 0.17 | 0.473 | 0.55 | 19.202 | 119.12 | 99.95 | 38.87 | −53.08 | yes |
| 0.0 | 11.959 | 0.00 | 0.000 | 0.53 | 19.047 | 118.16 | 98.79 | 37.24 | −55.28 | yes |
| 1.0 | 12.079 | 0.17 | −0.441 | 0.53 | 18.911 | 117.31 | 97.77 | 35.82 | −57.20 | yes |
| 2.0 | 12.199 | 0.65 | −0.857 | 0.53 | 18.767 | 116.42 | 96.70 | 34.34 | −59.20 | yes |
| 3.5 | 12.378 | 1.95 | −1.458 | 0.52 | 18.551 | 115.08 | 95.06 | 32.02 | −62.34 | yes |
| 5.0 | 12.557 | 3.92 | −2.049 | 0.52 | 18.343 | 113.79 | 93.52 | 29.86 | −65.26 | yes |
| 7.0 | 12.797 | 7.55 | −2.805 | 0.51 | 18.036 | 111.89 | 91.04 | 26.22 | −70.26 | yes |
| 9.5 | 13.095 | 13.59 | −3.652 | 0.47 | 17.668 | 109.60 | 87.97 | 21.62 | −76.64 | yes |

Modes that are imaginary or under 0.1 THz are left out of the sums, and take their entropy with them. So the fit uses the longest run of volumes round the static one in which a real lowest mode keeps a third of its frequency, the share that is left out changes by under 0.05%, the cell relaxed, and the results lie on smooth curves.

The static energy is fitted by a third-order Birch–Murnaghan curve, which gives the calculated pressures within 0.03 GPa, and the phonons' free energy by a parabola, which misses it at 300 K by at most 0.117 meV per atom. Their sum F is least at the equilibrium volume. There B = V·∂²F/∂V², α = (∂s/∂V)/B with s the entropy, and Cp = Cv + T·V·B·α².

| T (K) | Volume (Å³/atom) | B (GPa) | α volume (10⁻⁶/K) | The same to first order | Cp (J/(K mol of atoms)) |
| --- | --- | --- | --- | --- | --- |
| 0 | 12.2987 | 41.1 | 0.0 | 0.0 | 0.000 |
| 50 | 12.2994 | 41.0 | 4.5 | 3.9 | 2.021 |
| 75 | 12.3019 | 40.8 | 11.4 | 10.2 | 4.257 |
| 100 | 12.3063 | 40.6 | 17.5 | 15.8 | 6.103 |
| 125 | 12.3125 | 40.3 | 22.3 | 20.1 | 7.504 |
| 150 | 12.3198 | 40.0 | 26.1 | 23.5 | 8.618 |
| 200 | 12.3380 | 39.4 | 32.8 | 28.7 | 10.481 |
| 250 | 12.3603 | 38.7 | 39.1 | 33.2 | 12.208 |
| 300 | 12.3866 | 37.9 | 45.4 | 37.3 | 13.867 |
| 350 | 12.4165 | 37.2 | 51.6 | 40.9 | 15.416 |
| 400 | 12.4507 | 36.3 | 57.6 | 44.1 | 16.819 |
| 450 | 12.4883 | 35.5 | 63.5 | 46.8 | 18.068 |
| 500 | 12.5298 | 34.6 | 69.3 | 49.1 | 19.174 |
| 600 | 12.6243 | 32.7 | 80.9 | 52.7 | 21.037 |
| 700 | 12.7345 | 30.7 | 93.3 | 55.3 | 22.587 |
| 800 | 12.8629 | 28.6 | 107.5 | 57.2 | 23.995 |
| 900 | 13.0126 | 26.3 | 124.8 | 58.6 | 25.427 |

By 1000 K the least free energy has left the volumes in the fit, and no value is given.

#### Error bars

The first-order calculation was repeated with a supercell of 1500 atoms, a mesh of 6×4×4 and strains of ±1.0%. Its lowest mode is 0.75 THz. At 300 K the two runs give the following.

| Run | α along a (10⁻⁶/K) | along b | along c | α volume | γ = αBV/Cv | Static B (GPa) | Cp (J/(K mol of atoms)) | Entropy (J/(K mol of atoms)) |
| --- | --- | --- | --- | --- | --- | --- | --- | --- |
| Main | 10.07 | 16.26 | 11.12 | 37.28 | 0.91 | 45.41 | 13.59 | 13.72 |
| Repeated | 6.13 | 8.77 | 14.78 | 29.67 | 0.73 | 45.68 | 13.58 | 13.72 |

The fit over volume was repeated without an outer volume.

| Fit | B (GPa) | α volume (10⁻⁶/K) |
| --- | --- | --- |
| All volumes | 37.95 | 45.42 |
| Without the smallest | 36.90 | 45.30 |
| Without the largest | 38.73 | 43.54 |

| Value | Source | Arithmetic | Change |
| --- | --- | --- | --- |
| Volume expansion, first order (10⁻⁶/K) | supercell, mesh and strain | 29.67 − 37.28 | −7.61 |
| Volume expansion, first order (10⁻⁶/K) | the two theories | 45.42 − 37.28 | 8.14 |
| Volume expansion, quasi-harmonic over volume (10⁻⁶/K) | the two theories | 37.28 − 45.42 | −8.14 |
| Volume expansion, quasi-harmonic over volume (10⁻⁶/K) | the fit's range | 43.54 − 45.42 | −1.88 |
| Grüneisen parameter, αBV/Cv | supercell, mesh and strain | 0.73 − 0.91 | −0.18 |
| Grüneisen parameter, αBV/Cv | the two theories | 8.14 × 0.0244, which is BV/Cv in 10⁶ K | 0.20 |
| Cp (J/(K mol of atoms)) | supercell, mesh and strain | 13.58 − 13.59 | −0.01 |
| Cp (J/(K mol of atoms)) | the expansion's bar | 2 × 11.14/37.28 × 0.16, which is Cp − Cv | 0.10 |
| Vibrational entropy (J/(K mol of atoms)) | supercell, mesh and strain | 13.72 − 13.72 | 0.00 |
| Static bulk modulus (GPa) | supercell, mesh and strain | 45.68 − 45.41 | 0.27 |
| Bulk modulus, quasi-harmonic over volume (GPa) | the fit's range | 36.90 − 37.95 | −1.05 |

A value's bar is the root of the sum of the squares of its changes, and at least one in the last place that is printed.

### The polymorph's values

| At 300 K | Value | Error bar | The bar covers | Spread among orderings |
| --- | --- | --- | --- | --- |
| Volume expansion, first order (10⁻⁶/K) | 43.9 | ±10.1 | supercell, mesh and strain; the two theories | 4.9 |
| Volume expansion, quasi-harmonic over volume (10⁻⁶/K) | 49.0 | ±5.3 | the two theories; the fit's range | 2.7 |
| Grüneisen parameter, αBV/Cv | 1.19 | ±0.27 | supercell, mesh and strain; the two theories | 0.21 |
| Cp (J/(K mol of atoms)) | 13.66 | ±0.15 | supercell, mesh and strain; the expansion's bar | 0.05 |
| Vibrational entropy (J/(K mol of atoms)) | 13.62 | ±0.01 | supercell, mesh and strain | 0.08 |
| Static bulk modulus (GPa) | 49.7 | ±0.2 | supercell, mesh and strain | 3.2 |
| Bulk modulus, quasi-harmonic over volume (GPa) | 41.9 | ±0.8 | the fit's range | 2.9 |
| Cp (J/(g K)) | 0.909 | ±0.010 | supercell, mesh and strain; the expansion's bar | 0.003 |
| Debye temperature of the hot limit, from the mean square frequency (K) | 1419 | not calculated | nothing | 0 |

The linear expansion of ordering F3-1 at 300 K, to first order and in 10⁻⁶/K, is:

| Run | Along a | Along b | Along c | Least principal value | Middle | Greatest |
| --- | --- | --- | --- | --- | --- | --- |
| Main | 8.3 | 14.7 | 15.6 | −0.3 | 18.0 | 29.9 |
| Repeated with other settings | 10.8 | 12.1 | 8.2 | −1.4 | 14.1 | 25.9 |

As a test, six supercells were drawn from the harmonic phonons' own distribution of displacements, with zero-point motion. This is the rms force that the harmonic constants miss in them, as a share of the whole, at the first of 100, 300 and 600 K where it passes 40%. The test's supercell is smaller than the phonons', and has harmonic constants of its own. A large share need not shift an element's mean frequency much.

| T (K) | All atoms of ordering F3-1 | H | Mg | S | Ca |
| --- | --- | --- | --- | --- | --- |
| 100 | 34% | 30% | 45% | 16% | 37% |
| 600 | 42% | 40% | 50% | 36% | 39% |

| T (K) | All atoms of ordering F3-5 | H | Mg | S | Ca |
| --- | --- | --- | --- | --- | --- |
| 100 | 35% | 31% | 47% | 17% | 36% |
| 300 | 42% | 39% | 57% | 27% | 37% |

Each error bar is the weighted mean of the orderings' own. No bar covers anharmonicity beyond the quasi-harmonic level or the functional's error. In ordering F3-1 42% of the rms force at 600 K isn't harmonic, so its values at that temperature and above are rough. For Mg in ordering F3-1 45% of the rms force isn't harmonic at 100 K, so that element's motion is rough from there. In ordering F3-5 42% of the rms force at 300 K isn't harmonic, so its values at that temperature and above are rough. For Mg in ordering F3-5 47% of the rms force isn't harmonic at 100 K, so that element's motion is rough from there. No separate long-range electric term is added to the phonons, so the splitting of longitudinal from transverse optical modes is missing at Γ and rough near it. Values above room temperature assume that the phase survives.

## Powder patterns and thermal motion of polymorph F3

DFT here is VASP in r²SCAN+rVV10.

The phonons here are calculated in the learned interatomic potential that was used for the structure search.

A powder pattern is how a laboratory would recognise the phase. The lines' places follow from the cell by Bragg's law, λ = 2d sin θ, and their strengths from the structure factor F = Σ f·exp(−2π² g·U·g)·exp(2πi g·r), summed over the atoms. Here g is the reciprocal vector of length 1/d, r an atom's place, U its tensor of mean square displacements, and f its scattering strength. For X-rays f starts at the atomic number and falls with sin θ/λ, and for neutrons it's a fixed length, which doesn't grow with the atomic number. Both come from standard tables for neutral, natural atoms. The wavelength is set to λ = 1.5406 Å (copper Kα₁) throughout.

Polymorph F3 is an ensemble of orderings. Patterns were simulated for ordering F3-1 (P1, 50 atoms) and ordering F3-5 (P1, 50 atoms), which stand for 64% and 36% of its weight at 300 K, each for itself and for any uncalculated orderings that are assigned to it. The drawn pattern is their sum with those weights. Each is a periodic ordering, so disorder within a crystal isn't included.

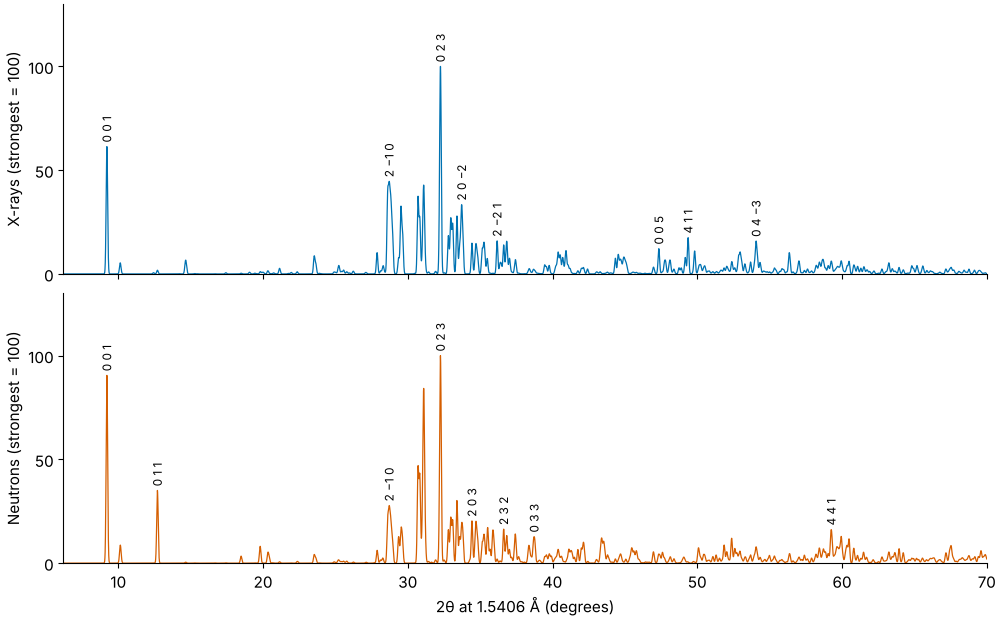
The calculated powder pattern of ordering F3-1 and ordering F3-5, added by their weights as separate crystallites, for X-rays (top) and neutrons (bottom). Lines are given a full width of 0.12°, and some strong peaks are labelled, in the conventional cell of ordering F3-1, by the reflection that adds the most at their top.

### Ordering F3-1

DFT's static cell, in P1, has a = 7.321, b = 8.899 and c = 9.748 Å, with α = 79.5°, β = 78.1° and γ = 77.8°. The thermal strain comes from the learned potential's phonons in twelve strained cells. To first order it is the elastic compliance times Σ E·γ/V, where E is a mode's energy with its zero-point part, γ its Grüneisen tensor and V the volume. At 300 K that gives 0.78%, 1.28% and 1.35% along a, b and c. The cell then has a = 7.379, b = 9.012 and c = 9.880 Å, with α = 79.9°, β = 78.7° and γ = 78.0°, which is 3.8% larger in volume. The fractional coordinates are left as DFT's.

#### Thermal motion

An atom of mass m has U = Σ E·e·e*/(m·ω²), averaged over the mesh's wave vectors and summed over the branches, where E is a mode's energy with its zero-point part and e the atom's part of its eigenvector. These come from the learned potential's harmonic phonons, on a mesh of 8×6×6. A finite mesh misses a little of the longest waves' motion. At 300 K the distinct sites have the following, in Å², with B = 8π²U for the mean.

| Element and Wyckoff letter | x | y | z | Least U | Middle | Greatest | Mean U | B |
| --- | --- | --- | --- | --- | --- | --- | --- | --- |
| H a | 0.6798 | 0.6590 | 0.5035 | 0.0203 | 0.0241 | 0.0257 | 0.0233 | 1.84 |
| H a | 0.9390 | 0.7999 | 0.3849 | 0.0189 | 0.0235 | 0.0254 | 0.0226 | 1.78 |
| H a | 0.8035 | 0.1831 | 0.2712 | 0.0206 | 0.0240 | 0.0510 | 0.0319 | 2.52 |
| H a | 0.5997 | 0.6705 | 0.7637 | 0.0178 | 0.0228 | 0.0268 | 0.0225 | 1.78 |
| H a | 0.4842 | 0.8044 | 0.1298 | 0.0175 | 0.0209 | 0.0212 | 0.0198 | 1.57 |
| H a | 0.8604 | 0.4607 | 0.3311 | 0.0197 | 0.0217 | 0.0463 | 0.0292 | 2.31 |
| H a | 0.5311 | 0.2550 | 0.4644 | 0.0197 | 0.0263 | 0.0496 | 0.0319 | 2.52 |
| H a | 0.3554 | 0.0246 | 0.5657 | 0.0191 | 0.0221 | 0.0297 | 0.0236 | 1.87 |
| H a | 0.4822 | 0.4653 | 0.6421 | 0.0218 | 0.0269 | 0.0300 | 0.0262 | 2.07 |
| H a | 0.0381 | 0.1990 | 0.4359 | 0.0206 | 0.0220 | 0.0410 | 0.0278 | 2.20 |
| H a | 0.7549 | 0.2490 | 0.6527 | 0.0185 | 0.0197 | 0.0326 | 0.0236 | 1.86 |
| H a | 0.9847 | 0.7964 | 0.1325 | 0.0169 | 0.0215 | 0.0240 | 0.0208 | 1.64 |
| H a | 0.1332 | 0.2375 | 0.0913 | 0.0204 | 0.0217 | 0.0247 | 0.0222 | 1.76 |
| H a | 0.1447 | 0.9833 | 0.2280 | 0.0200 | 0.0215 | 0.0275 | 0.0230 | 1.82 |
| H a | 0.2397 | 0.2873 | 0.6651 | 0.0184 | 0.0217 | 0.0233 | 0.0211 | 1.67 |
| H a | 0.2054 | 0.6363 | 0.5165 | 0.0181 | 0.0220 | 0.0271 | 0.0224 | 1.77 |
| H a | 0.3872 | 0.2108 | 0.2604 | 0.0193 | 0.0219 | 0.0314 | 0.0242 | 1.91 |
| H a | 0.1220 | 0.6530 | 0.7730 | 0.0183 | 0.0224 | 0.0244 | 0.0217 | 1.71 |
| H a | 0.0696 | 0.9126 | 0.5621 | 0.0192 | 0.0217 | 0.0258 | 0.0222 | 1.76 |
| H a | 0.1860 | 0.4612 | 0.3623 | 0.0172 | 0.0258 | 0.0411 | 0.0280 | 2.21 |
| H a | 0.8997 | 0.4675 | 0.6583 | 0.0218 | 0.0272 | 0.0310 | 0.0267 | 2.11 |
| H a | 0.7124 | 0.9793 | 0.5180 | 0.0187 | 0.0233 | 0.0321 | 0.0247 | 1.95 |
| H a | 0.9452 | 0.2418 | 0.8679 | 0.0193 | 0.0204 | 0.0209 | 0.0202 | 1.59 |
| H a | 0.4323 | 0.8476 | 0.3807 | 0.0210 | 0.0258 | 0.0294 | 0.0254 | 2.01 |
| H a | 0.4396 | 0.2447 | 0.8733 | 0.0185 | 0.0203 | 0.0215 | 0.0201 | 1.59 |
| H a | 0.5071 | 0.5274 | 0.3281 | 0.0211 | 0.0241 | 0.0294 | 0.0249 | 1.96 |
| H a | 0.6478 | 0.2329 | 0.0558 | 0.0190 | 0.0205 | 0.0214 | 0.0203 | 1.60 |
| H a | 0.6664 | 0.9807 | 0.2158 | 0.0193 | 0.0210 | 0.0280 | 0.0228 | 1.80 |
| Mg a | 0.9590 | 0.0198 | 0.3950 | 0.0078 | 0.0095 | 0.0126 | 0.0100 | 0.79 |
| Mg a | 0.7513 | 0.4336 | 0.5209 | 0.0080 | 0.0152 | 0.0220 | 0.0151 | 1.19 |
| Mg a | 0.5454 | 0.7384 | 0.9472 | 0.0069 | 0.0082 | 0.0099 | 0.0083 | 0.66 |
| Mg a | 0.1089 | 0.3409 | 0.2552 | 0.0082 | 0.0157 | 0.0181 | 0.0140 | 1.11 |
| Mg a | 0.5168 | 0.0517 | 0.3888 | 0.0070 | 0.0104 | 0.0243 | 0.0139 | 1.10 |
| Mg a | 0.3269 | 0.4274 | 0.5047 | 0.0076 | 0.0100 | 0.0123 | 0.0100 | 0.79 |
| Mg a | 0.0484 | 0.7353 | 0.9514 | 0.0068 | 0.0091 | 0.0098 | 0.0086 | 0.68 |
| Mg a | 0.5969 | 0.3664 | 0.1998 | 0.0089 | 0.0116 | 0.0218 | 0.0141 | 1.12 |
| S a | 0.2648 | 0.9404 | 0.8781 | 0.0061 | 0.0074 | 0.0108 | 0.0081 | 0.64 |
| S a | 0.8168 | 0.5366 | 0.0279 | 0.0065 | 0.0071 | 0.0095 | 0.0077 | 0.61 |
| S a | 0.7725 | 0.9363 | 0.8642 | 0.0065 | 0.0074 | 0.0109 | 0.0083 | 0.65 |
| S a | 0.3261 | 0.5282 | 0.0435 | 0.0071 | 0.0073 | 0.0104 | 0.0083 | 0.65 |
| Ca a | 0.9267 | 0.0690 | 0.0687 | 0.0070 | 0.0072 | 0.0087 | 0.0076 | 0.60 |
| Ca a | 0.3711 | 0.7547 | 0.6184 | 0.0076 | 0.0091 | 0.0094 | 0.0087 | 0.69 |
| Ca a | 0.7192 | 0.7173 | 0.2641 | 0.0070 | 0.0074 | 0.0088 | 0.0077 | 0.61 |
| Ca a | 0.0439 | 0.1164 | 0.6787 | 0.0066 | 0.0074 | 0.0105 | 0.0082 | 0.65 |
| Ca a | 0.6592 | 0.3947 | 0.8502 | 0.0070 | 0.0076 | 0.0081 | 0.0076 | 0.60 |
| Ca a | 0.4310 | 0.0695 | 0.0744 | 0.0073 | 0.0077 | 0.0095 | 0.0081 | 0.64 |
| Ca a | 0.8845 | 0.7310 | 0.6263 | 0.0070 | 0.0084 | 0.0108 | 0.0087 | 0.69 |
| Ca a | 0.2312 | 0.7152 | 0.2697 | 0.0069 | 0.0077 | 0.0102 | 0.0083 | 0.65 |
| Ca a | 0.5212 | 0.1170 | 0.6903 | 0.0062 | 0.0068 | 0.0089 | 0.0073 | 0.57 |
| Ca a | 0.1520 | 0.3921 | 0.8707 | 0.0066 | 0.0081 | 0.0105 | 0.0084 | 0.66 |

| T (K) | Mean U of H | Mean U of Mg | Mean U of S | Mean U of Ca |
| --- | --- | --- | --- | --- |
| 0 | 0.0193 | 0.0038 | 0.0028 | 0.0025 |
| 100 | 0.0201 | 0.0052 | 0.0036 | 0.0035 |
| 200 | 0.0218 | 0.0083 | 0.0057 | 0.0056 |
| 300 | 0.0240 | 0.0117 | 0.0081 | 0.0081 |
| 400 | 0.0269 | 0.0153 | 0.0105 | 0.0106 |
| 600 | 0.0339 | 0.0227 | 0.0156 | 0.0156 |
| 900 | 0.0459 | 0.0338 | 0.0232 | 0.0233 |

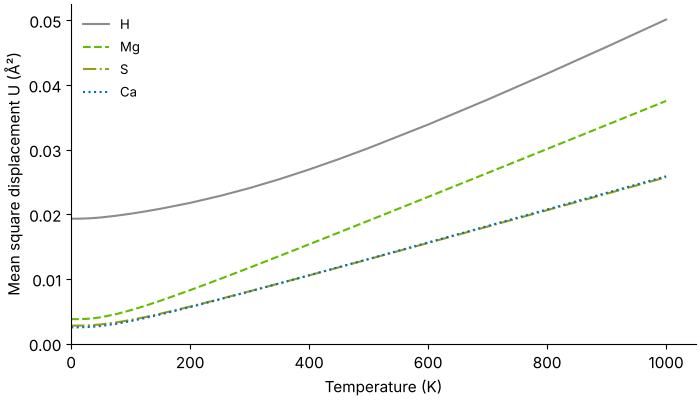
The harmonic mean square displacement along one direction in ordering F3-1, averaged over directions and over each element's atoms. What remains at 0 K is zero-point motion.

#### The strongest X-ray line, worked through

For 0 2 3, d = 2.7718 Å, so 2θ = 32.27° and sin θ/λ = 0.1804 per Å. Each element's sum is over its atoms in the calculated cell of 50, and holds their phases and thermal factors.

| Element | f (electrons) | Sum, real part | Imaginary part |
| --- | --- | --- | --- |
| H | 0.62 | 3.153 | −9.133 |
| Mg | 9.00 | −3.763 | 5.995 |
| S | 11.66 | −0.997 | 1.840 |
| Ca | 14.85 | −3.899 | 8.380 |

Adding f times each sum gives |F| = 219.1 electrons. The line's strength is |F|² times the number of equivalent reflections, 2, times the Lorentz and polarisation factor (1 + cos²2θ)/(sin²θ·cos θ) = 23.1. Neutrons have the same form without the factor 1 + cos²2θ.

#### Lines

From 2θ = 3.1° to 70°, 249 distinct reflections reach 1% of the strongest for X-rays or for neutrons. These are the 150 strongest. Reflections that overlap are listed apart.

| h k l | d (Å) | 2θ (°) | Equivalents | X-ray F (electrons) | X-ray strength (strongest = 100) | Neutron F (fm) | Neutron strength (strongest = 100) |
| --- | --- | --- | --- | --- | --- | --- | --- |
| 0 0 1 | 9.5920 | 9.21 | 2 | 45.8 | 58.0 | 33.3 | 84.4 |
| 0 1 0 | 8.7290 | 10.13 | 2 | 16.7 | 6.4 | 11.7 | 8.7 |
| 0 1 1 | 6.9616 | 12.71 | 2 | 12.1 | 2.1 | 28.5 | 32.7 |
| 0 1 −1 | 6.0465 | 14.64 | 2 | 25.7 | 7.2 | 4.1 | 0.5 |
| 0 0 2 | 4.7960 | 18.48 | 2 | 8.3 | 0.5 | 13.0 | 3.3 |
| 0 1 2 | 4.4775 | 19.81 | 2 | 15.7 | 1.4 | 21.3 | 7.6 |
| 0 2 0 | 4.3645 | 20.33 | 2 | 19.7 | 2.2 | 20.3 | 6.6 |
| 0 2 1 | 4.2016 | 21.13 | 2 | 22.4 | 2.6 | 6.0 | 0.5 |
| 0 2 −1 | 3.7774 | 23.53 | 2 | 54.8 | 12.2 | 22.0 | 5.8 |
| 2 1 0 | 3.5239 | 25.25 | 2 | 33.3 | 3.9 | 10.6 | 1.2 |
| 0 2 2 | 3.4808 | 25.57 | 2 | 26.7 | 2.4 | 8.9 | 0.8 |
| 0 0 3 | 3.1973 | 27.88 | 2 | 56.1 | 9.0 | 22.1 | 4.3 |
| 2 1 2 | 3.1966 | 27.89 | 2 | 23.4 | 1.6 | 19.4 | 3.3 |
| 0 1 3 | 3.1487 | 28.32 | 2 | 35.2 | 3.4 | 9.9 | 0.8 |
| 2 2 1 | 3.1188 | 28.60 | 2 | 112.5 | 34.2 | 44.0 | 16.1 |
| 2 0 2 | 3.1160 | 28.62 | 2 | 82.3 | 18.3 | 38.1 | 12.0 |
| 2 −1 0 | 3.1070 | 28.71 | 2 | 132.4 | 46.9 | 59.6 | 29.2 |
| 2 1 −1 | 3.0940 | 28.83 | 2 | 92.5 | 22.7 | 39.6 | 12.8 |
| 2 −1 1 | 3.0414 | 29.34 | 2 | 43.8 | 4.9 | 29.9 | 7.0 |
| 2 2 0 | 3.0377 | 29.38 | 2 | 51.8 | 6.8 | 39.9 | 12.5 |
| 0 2 −2 | 3.0232 | 29.52 | 2 | 131.0 | 43.3 | 47.1 | 17.3 |
| 0 3 0 | 2.9097 | 30.70 | 2 | 150.1 | 52.3 | 94.1 | 64.2 |
| 0 3 1 | 2.9000 | 30.81 | 2 | 14.4 | 0.5 | 33.9 | 8.3 |
| 2 2 2 | 2.8990 | 30.82 | 2 | 57.6 | 7.6 | 41.9 | 12.6 |
| −2 1 1 | 2.8771 | 31.06 | 2 | 65.8 | 9.8 | 53.1 | 20.0 |
| 0 1 −3 | 2.8745 | 31.09 | 2 | 131.1 | 38.8 | 103.1 | 75.2 |
| 0 2 3 | 2.7718 | 32.27 | 2 | 219.1 | 100.0 | 123.1 | 100.0 |
| 2 −1 2 | 2.7281 | 32.80 | 2 | 115.4 | 26.8 | 59.9 | 23.0 |
| 2 2 −1 | 2.7150 | 32.97 | 2 | 137.9 | 37.8 | 69.4 | 30.6 |
| 0 3 −1 | 2.6816 | 33.39 | 2 | 55.6 | 6.0 | 48.4 | 14.5 |
| 2 1 3 | 2.6808 | 33.40 | 2 | 134.4 | 34.9 | 68.9 | 29.4 |
| 0 3 2 | 2.6590 | 33.68 | 2 | 87.0 | 14.4 | 28.5 | 5.0 |
| 2 0 −2 | 2.6553 | 33.73 | 2 | 118.6 | 26.7 | 55.7 | 18.9 |
| 2 0 3 | 2.6027 | 34.43 | 2 | 109.4 | 21.7 | 70.1 | 28.7 |
| 1 1 −3 | 2.5858 | 34.66 | 2 | 29.4 | 1.5 | 23.4 | 3.2 |
| 2 1 −2 | 2.5808 | 34.73 | 2 | 90.9 | 14.7 | 58.8 | 19.9 |
| 2 3 1 | 2.5520 | 35.14 | 2 | 97.0 | 16.3 | 48.6 | 13.3 |
| 2 −2 0 | 2.5442 | 35.25 | 2 | 98.7 | 16.7 | 51.5 | 14.9 |
| 2 2 3 | 2.5245 | 35.53 | 2 | 18.2 | 0.6 | 55.7 | 17.1 |
| −2 1 2 | 2.5018 | 35.86 | 2 | 16.4 | 0.4 | 59.9 | 19.5 |
| 2 −2 1 | 2.4817 | 36.17 | 2 | 88.8 | 12.8 | 20.6 | 2.3 |
| 2 3 0 | 2.4810 | 36.18 | 2 | 80.9 | 10.6 | 10.7 | 0.6 |
| 2 3 2 | 2.4517 | 36.62 | 2 | 111.0 | 19.5 | 58.7 | 18.0 |
| 3 1 1 | 2.4516 | 36.63 | 2 | 24.4 | 0.9 | 33.4 | 5.8 |
| −2 2 1 | 2.4372 | 36.85 | 2 | 106.8 | 17.8 | 53.0 | 14.5 |
| 1 −3 1 | 2.4166 | 37.18 | 2 | 13.0 | 0.3 | 27.7 | 3.9 |
| 3 1 0 | 2.4012 | 37.42 | 2 | 24.8 | 0.9 | 35.2 | 6.2 |
| 0 1 4 | 2.4002 | 37.44 | 2 | 59.4 | 5.3 | 42.6 | 9.1 |
| 0 3 −2 | 2.3457 | 38.34 | 2 | 35.0 | 1.7 | 41.7 | 8.4 |
| 2 −1 3 | 2.3417 | 38.41 | 2 | 44.4 | 2.8 | 38.0 | 6.9 |
| 2 2 −2 | 2.3268 | 38.67 | 2 | 37.5 | 2.0 | 37.6 | 6.7 |
| 3 2 1 | 2.3244 | 38.71 | 2 | 13.5 | 0.3 | 24.8 | 2.9 |
| 0 3 3 | 2.3205 | 38.77 | 2 | 12.9 | 0.2 | 39.7 | 7.4 |
| 2 −2 2 | 2.2822 | 39.45 | 2 | 66.4 | 5.9 | 29.7 | 4.0 |
| 2 3 −1 | 2.2756 | 39.57 | 2 | 58.8 | 4.6 | 32.6 | 4.8 |
| 3 2 2 | 2.2564 | 39.92 | 2 | 10.9 | 0.2 | 31.5 | 4.4 |
| 0 2 4 | 2.2387 | 40.25 | 2 | 55.3 | 3.9 | 23.5 | 2.4 |
| 0 1 −4 | 2.2335 | 40.35 | 2 | 65.1 | 5.4 | 32.5 | 4.6 |
| 2 3 3 | 2.2310 | 40.40 | 2 | 80.9 | 8.3 | 25.3 | 2.8 |
| 2 1 4 | 2.2241 | 40.53 | 2 | 90.1 | 10.3 | 5.8 | 0.1 |
| −2 2 2 | 2.2143 | 40.71 | 2 | 56.4 | 4.0 | 11.6 | 0.6 |
| 2 0 −3 | 2.2039 | 40.92 | 2 | 97.0 | 11.6 | 4.7 | 0.1 |
| 0 4 1 | 2.1957 | 41.07 | 2 | 68.4 | 5.7 | 16.4 | 1.1 |
| 3 −1 0 | 2.1925 | 41.14 | 2 | 2.5 | 0.0 | 39.8 | 6.7 |
| 0 4 0 | 2.1822 | 41.34 | 2 | 21.6 | 0.6 | 34.7 | 5.1 |
| 2 0 4 | 2.1617 | 41.75 | 2 | 41.9 | 2.1 | 47.2 | 9.2 |
| 2 2 4 | 2.1489 | 42.01 | 2 | 45.5 | 2.4 | 29.7 | 3.6 |
| 2 1 −3 | 2.1440 | 42.11 | 2 | 44.4 | 2.3 | 48.6 | 9.6 |
| 3 2 3 | 2.0875 | 43.31 | 2 | 6.3 | 0.0 | 31.6 | 3.9 |
| −3 1 1 | 2.0847 | 43.37 | 2 | 6.7 | 0.0 | 31.9 | 3.9 |
| 2 4 1 | 2.0828 | 43.41 | 2 | 6.7 | 0.0 | 53.2 | 10.9 |
| 2 −3 0 | 2.0777 | 43.52 | 2 | 15.1 | 0.2 | 56.8 | 12.4 |
| 2 4 2 | 2.0413 | 44.34 | 2 | 103.5 | 11.1 | 28.2 | 3.0 |
| −2 3 1 | 2.0322 | 44.55 | 2 | 95.4 | 9.3 | 19.7 | 1.4 |
| 2 −2 3 | 2.0272 | 44.67 | 2 | 86.6 | 7.6 | 25.2 | 2.3 |
| 3 3 0 | 2.0251 | 44.71 | 2 | 8.9 | 0.1 | 28.5 | 3.0 |
| 2 3 −2 | 2.0182 | 44.87 | 2 | 78.2 | 6.2 | 11.2 | 0.5 |
| 0 3 −3 | 2.0155 | 44.94 | 2 | 84.1 | 7.1 | 1.6 | 0.0 |
| 0 3 4 | 1.9932 | 45.47 | 2 | 12.0 | 0.1 | 38.0 | 5.1 |
| 2 −1 4 | 1.9917 | 45.51 | 2 | 25.7 | 0.6 | 33.6 | 4.0 |
| 0 2 −4 | 1.9870 | 45.62 | 2 | 28.8 | 0.8 | 46.9 | 7.8 |
| 2 2 −3 | 1.9785 | 45.83 | 2 | 19.2 | 0.4 | 34.5 | 4.2 |
| 0 1 5 | 1.9315 | 47.01 | 2 | 37.6 | 1.3 | 27.3 | 2.5 |
| 2 4 3 | 1.9203 | 47.30 | 2 | 24.7 | 0.5 | 30.2 | 3.0 |
| 0 0 5 | 1.9184 | 47.35 | 2 | 107.5 | 10.3 | 24.9 | 2.0 |
| −2 3 2 | 1.9091 | 47.59 | 2 | 30.5 | 0.8 | 43.0 | 6.1 |
| 2 −3 2 | 1.9039 | 47.73 | 2 | 88.4 | 6.8 | 5.2 | 0.1 |
| 2 4 −1 | 1.9007 | 47.82 | 2 | 90.6 | 7.1 | 12.3 | 0.5 |
| 0 4 −2 | 1.8887 | 48.14 | 2 | 83.4 | 6.0 | 33.6 | 3.6 |
| 2 1 5 | 1.8669 | 48.74 | 2 | 71.1 | 4.2 | 6.5 | 0.1 |
| 0 2 5 | 1.8550 | 49.07 | 2 | 19.8 | 0.3 | 33.4 | 3.5 |
| 2 0 −4 | 1.8516 | 49.17 | 2 | 100.6 | 8.3 | 17.9 | 1.0 |
| 4 1 1 | 1.8446 | 49.37 | 2 | 176.7 | 25.3 | 12.3 | 0.5 |
| 0 1 −5 | 1.8208 | 50.06 | 2 | 28.4 | 0.6 | 43.5 | 5.7 |
| 2 0 5 | 1.8194 | 50.10 | 2 | 64.8 | 3.3 | 20.8 | 1.3 |
| 4 1 2 | 1.8145 | 50.24 | 2 | 77.1 | 4.6 | 32.4 | 3.1 |
| 4 1 0 | 1.8083 | 50.42 | 2 | 60.6 | 2.8 | 39.2 | 4.6 |
| 4 2 1 | 1.8053 | 50.52 | 2 | 37.7 | 1.1 | 30.0 | 2.7 |
| 4 2 2 | 1.7865 | 51.08 | 2 | 31.7 | 0.8 | 32.0 | 3.0 |
| 4 0 0 | 1.7797 | 51.30 | 2 | 13.6 | 0.1 | 33.4 | 3.2 |
| 4 2 0 | 1.7620 | 51.85 | 2 | 40.9 | 1.2 | 33.9 | 3.3 |
| 0 5 1 | 1.7618 | 51.85 | 2 | 57.7 | 2.4 | 55.9 | 8.9 |
| 2 4 4 | 1.7565 | 52.02 | 2 | 68.6 | 3.4 | 27.5 | 2.1 |
| 0 5 0 | 1.7458 | 52.37 | 2 | 71.6 | 3.6 | 68.8 | 13.3 |
| −2 3 3 | 1.7451 | 52.39 | 2 | 80.2 | 4.6 | 38.5 | 4.2 |
| 0 3 −4 | 1.7347 | 52.73 | 2 | 25.0 | 0.4 | 45.4 | 5.7 |
| 2 5 1 | 1.7310 | 52.85 | 2 | 129.3 | 11.6 | 35.9 | 3.6 |
| 2 −4 0 | 1.7276 | 52.96 | 2 | 128.4 | 11.4 | 38.6 | 4.1 |
| 2 −1 5 | 1.7061 | 53.68 | 2 | 108.8 | 7.9 | 43.7 | 5.1 |
| 2 2 −4 | 1.6952 | 54.05 | 2 | 114.8 | 8.7 | 43.5 | 5.0 |
| 0 4 −3 | 1.6949 | 54.06 | 2 | 135.4 | 12.1 | 42.6 | 4.8 |
| 4 2 −1 | 1.6687 | 54.98 | 2 | 31.3 | 0.6 | 36.0 | 3.4 |
| 4 −1 2 | 1.6591 | 55.33 | 2 | 72.5 | 3.3 | 35.5 | 3.2 |
| −2 4 2 | 1.6416 | 55.97 | 2 | 68.0 | 2.8 | 19.8 | 1.0 |
| 0 5 3 | 1.6318 | 56.33 | 2 | 136.9 | 11.2 | 39.8 | 3.9 |
| 0 1 6 | 1.6132 | 57.04 | 2 | 106.7 | 6.6 | 33.0 | 2.7 |
| 4 1 4 | 1.6042 | 57.39 | 2 | 63.7 | 2.3 | 47.3 | 5.4 |
| 2 4 5 | 1.5835 | 58.21 | 2 | 76.1 | 3.2 | 26.2 | 1.6 |
| 2 2 6 | 1.5790 | 58.40 | 2 | 76.3 | 3.2 | 44.2 | 4.6 |
| 4 −1 3 | 1.5780 | 58.44 | 2 | 81.7 | 3.7 | 41.7 | 4.1 |
| 0 2 6 | 1.5743 | 58.59 | 2 | 79.7 | 3.5 | 27.1 | 1.7 |
| −2 3 4 | 1.5732 | 58.64 | 2 | 82.4 | 3.7 | 30.4 | 2.2 |
| 4 3 −1 | 1.5713 | 58.71 | 2 | 90.2 | 4.4 | 49.8 | 5.8 |
| 0 5 −2 | 1.5710 | 58.72 | 2 | 71.4 | 2.8 | 31.7 | 2.4 |
| −2 1 5 | 1.5674 | 58.87 | 2 | 51.9 | 1.5 | 39.2 | 3.6 |
| 4 4 2 | 1.5594 | 59.20 | 2 | 33.2 | 0.6 | 36.6 | 3.1 |
| 4 4 1 | 1.5589 | 59.22 | 2 | 83.9 | 3.8 | 65.6 | 9.9 |
| 4 0 4 | 1.5580 | 59.26 | 2 | 65.1 | 2.3 | 52.1 | 6.3 |
| 4 −2 1 | 1.5569 | 59.31 | 2 | 76.9 | 3.2 | 65.1 | 9.8 |
| 4 −2 0 | 1.5535 | 59.45 | 2 | 29.9 | 0.5 | 33.3 | 2.5 |
| 4 2 −2 | 1.5470 | 59.73 | 2 | 66.8 | 2.3 | 47.4 | 5.1 |
| 4 3 4 | 1.5420 | 59.94 | 2 | 122.3 | 7.8 | 80.2 | 14.6 |
| 0 1 −6 | 1.5347 | 60.25 | 2 | 42.3 | 0.9 | 47.8 | 5.1 |
| −4 1 2 | 1.5294 | 60.48 | 2 | 130.6 | 8.7 | 86.3 | 16.6 |
| 4 4 3 | 1.5202 | 60.89 | 2 | 72.3 | 2.6 | 23.6 | 1.2 |
| 2 3 6 | 1.5162 | 61.07 | 2 | 74.3 | 2.8 | 27.4 | 1.7 |
| 0 3 −5 | 1.5072 | 61.47 | 2 | 48.6 | 1.2 | 47.3 | 4.9 |
| −2 2 5 | 1.5056 | 61.55 | 2 | 72.2 | 2.6 | 26.5 | 1.5 |
| 2 −1 6 | 1.4796 | 62.75 | 2 | 78.3 | 2.9 | 36.9 | 2.9 |
| 0 6 1 | 1.4693 | 63.24 | 2 | 95.0 | 4.2 | 23.8 | 1.2 |
| 2 6 2 | 1.4650 | 63.45 | 2 | 49.8 | 1.1 | 34.6 | 2.5 |
| −2 5 1 | 1.4610 | 63.64 | 2 | 44.6 | 0.9 | 41.7 | 3.6 |
| 0 6 0 | 1.4548 | 63.94 | 2 | 90.6 | 3.7 | 63.5 | 8.3 |
| 0 2 −6 | 1.4373 | 64.82 | 2 | 111.5 | 5.5 | 39.1 | 3.1 |
| 2 5 5 | 1.4307 | 65.15 | 2 | 77.8 | 2.6 | 17.2 | 0.6 |
| −2 4 4 | 1.4227 | 65.56 | 2 | 78.7 | 2.7 | 24.3 | 1.2 |
| 0 4 6 | 1.3859 | 67.53 | 2 | 94.1 | 3.6 | 67.5 | 8.7 |
| 4 −2 4 | 1.3640 | 68.77 | 2 | 86.7 | 2.9 | 37.1 | 2.6 |
| 4 4 −2 | 1.3575 | 69.14 | 2 | 80.6 | 2.5 | 37.4 | 2.6 |
| 0 4 −5 | 1.3498 | 69.60 | 2 | 51.1 | 1.0 | 64.0 | 7.5 |

### Ordering F3-5

DFT's static cell, in P1, has a = 7.257, b = 8.845 and c = 9.747 Å, with α = 80.0°, β = 79.7° and γ = 78.3°. The thermal strain comes from the learned potential's phonons in twelve strained cells. To first order it is the elastic compliance times Σ E·γ/V, where E is a mode's energy with its zero-point part, γ its Grüneisen tensor and V the volume. At 300 K that gives 0.82%, 1.38% and 1.14% along a, b and c. The cell then has a = 7.316, b = 8.967 and c = 9.858 Å, with α = 79.9°, β = 79.7° and γ = 78.5°, which is 3.4% larger in volume. The fractional coordinates are left as DFT's.

#### Thermal motion

An atom of mass m has U = Σ E·e·e*/(m·ω²), averaged over the mesh's wave vectors and summed over the branches, where E is a mode's energy with its zero-point part and e the atom's part of its eigenvector. These come from the learned potential's harmonic phonons, on a mesh of 8×6×6. A finite mesh misses a little of the longest waves' motion. At 300 K the distinct sites have the following, in Å², with B = 8π²U for the mean.

| Element and Wyckoff letter | x | y | z | Least U | Middle | Greatest | Mean U | B |
| --- | --- | --- | --- | --- | --- | --- | --- | --- |
| H a | 0.6737 | 0.6603 | 0.5117 | 0.0199 | 0.0237 | 0.0267 | 0.0234 | 1.85 |
| H a | 0.9380 | 0.8026 | 0.3870 | 0.0202 | 0.0218 | 0.0248 | 0.0222 | 1.76 |
| H a | 0.8232 | 0.2023 | 0.2606 | 0.0213 | 0.0253 | 0.0285 | 0.0250 | 1.98 |
| H a | 0.6066 | 0.6623 | 0.7695 | 0.0175 | 0.0229 | 0.0242 | 0.0215 | 1.70 |
| H a | 0.4885 | 0.8041 | 0.1315 | 0.0177 | 0.0209 | 0.0216 | 0.0201 | 1.59 |
| H a | 0.8341 | 0.4709 | 0.3458 | 0.0166 | 0.0207 | 0.0624 | 0.0332 | 2.62 |
| H a | 0.5409 | 0.2638 | 0.4685 | 0.0208 | 0.0436 | 0.0516 | 0.0387 | 3.05 |
| H a | 0.3697 | 0.0298 | 0.5790 | 0.0188 | 0.0239 | 0.0346 | 0.0258 | 2.04 |
| H a | 0.4733 | 0.4730 | 0.6473 | 0.0221 | 0.0227 | 0.0316 | 0.0255 | 2.01 |
| H a | 0.0129 | 0.2024 | 0.4541 | 0.0181 | 0.0224 | 0.0603 | 0.0336 | 2.65 |
| H a | 0.7316 | 0.2404 | 0.6641 | 0.0201 | 0.0265 | 0.0269 | 0.0245 | 1.93 |
| H a | 0.9879 | 0.7967 | 0.1329 | 0.0175 | 0.0231 | 0.0245 | 0.0217 | 1.71 |
| H a | 0.1564 | 0.2201 | 0.0496 | 0.0190 | 0.0200 | 0.0216 | 0.0202 | 1.59 |
| H a | 0.1427 | 0.0021 | 0.2361 | 0.0210 | 0.0256 | 0.0319 | 0.0261 | 2.06 |
| H a | 0.2492 | 0.2807 | 0.6589 | 0.0187 | 0.0206 | 0.0387 | 0.0260 | 2.05 |
| H a | 0.2041 | 0.6395 | 0.5193 | 0.0182 | 0.0218 | 0.0288 | 0.0229 | 1.81 |
| H a | 0.3951 | 0.2114 | 0.2615 | 0.0192 | 0.0237 | 0.0324 | 0.0251 | 1.98 |
| H a | 0.1172 | 0.6524 | 0.7740 | 0.0182 | 0.0216 | 0.0238 | 0.0212 | 1.67 |
| H a | 0.0738 | 0.9109 | 0.5651 | 0.0194 | 0.0218 | 0.0253 | 0.0222 | 1.75 |
| H a | 0.1747 | 0.4731 | 0.3619 | 0.0158 | 0.0259 | 0.0509 | 0.0308 | 2.44 |
| H a | 0.8996 | 0.4588 | 0.6630 | 0.0228 | 0.0284 | 0.0334 | 0.0282 | 2.23 |
| H a | 0.7127 | 0.9899 | 0.5257 | 0.0220 | 0.0257 | 0.0333 | 0.0270 | 2.13 |
| H a | 0.9437 | 0.2396 | 0.8643 | 0.0191 | 0.0200 | 0.0206 | 0.0199 | 1.57 |
| H a | 0.4308 | 0.8525 | 0.3871 | 0.0225 | 0.0237 | 0.0286 | 0.0249 | 1.97 |
| H a | 0.4481 | 0.2336 | 0.8523 | 0.0202 | 0.0205 | 0.0248 | 0.0218 | 1.72 |
| H a | 0.4982 | 0.5340 | 0.3274 | 0.0229 | 0.0267 | 0.0301 | 0.0266 | 2.10 |
| H a | 0.6493 | 0.2305 | 0.0536 | 0.0189 | 0.0204 | 0.0210 | 0.0201 | 1.59 |
| H a | 0.6766 | 0.9856 | 0.2263 | 0.0197 | 0.0212 | 0.0318 | 0.0243 | 1.92 |
| Mg a | 0.9502 | 0.0207 | 0.4006 | 0.0081 | 0.0094 | 0.0161 | 0.0112 | 0.88 |
| Mg a | 0.7368 | 0.4241 | 0.5273 | 0.0078 | 0.0171 | 0.0277 | 0.0175 | 1.38 |
| Mg a | 0.5497 | 0.7325 | 0.9498 | 0.0069 | 0.0085 | 0.0093 | 0.0082 | 0.65 |
| Mg a | 0.5094 | 0.0531 | 0.3971 | 0.0075 | 0.0112 | 0.0177 | 0.0122 | 0.96 |
| Mg a | 0.3226 | 0.4290 | 0.5030 | 0.0083 | 0.0099 | 0.0130 | 0.0104 | 0.82 |
| Mg a | 0.0495 | 0.7319 | 0.9522 | 0.0069 | 0.0091 | 0.0104 | 0.0088 | 0.69 |
| Mg a | 0.5900 | 0.3680 | 0.2002 | 0.0095 | 0.0112 | 0.0155 | 0.0121 | 0.95 |
| Mg a | 0.5221 | 0.1184 | 0.6916 | 0.0088 | 0.0204 | 0.0279 | 0.0190 | 1.50 |
| S a | 0.2685 | 0.9343 | 0.8757 | 0.0064 | 0.0087 | 0.0112 | 0.0088 | 0.69 |
| S a | 0.8280 | 0.5275 | 0.0361 | 0.0064 | 0.0075 | 0.0086 | 0.0075 | 0.59 |
| S a | 0.7667 | 0.9346 | 0.8612 | 0.0070 | 0.0079 | 0.0104 | 0.0084 | 0.67 |
| S a | 0.3330 | 0.5248 | 0.0390 | 0.0065 | 0.0078 | 0.0088 | 0.0077 | 0.61 |
| Ca a | 0.9327 | 0.0685 | 0.0629 | 0.0070 | 0.0073 | 0.0076 | 0.0073 | 0.58 |
| Ca a | 0.0790 | 0.3401 | 0.2354 | 0.0065 | 0.0076 | 0.0103 | 0.0081 | 0.64 |
| Ca a | 0.3718 | 0.7546 | 0.6263 | 0.0073 | 0.0085 | 0.0091 | 0.0083 | 0.66 |
| Ca a | 0.7185 | 0.7192 | 0.2733 | 0.0070 | 0.0077 | 0.0087 | 0.0078 | 0.61 |
| Ca a | 0.0405 | 0.1149 | 0.6809 | 0.0068 | 0.0090 | 0.0102 | 0.0087 | 0.68 |
| Ca a | 0.6587 | 0.3901 | 0.8490 | 0.0070 | 0.0075 | 0.0076 | 0.0074 | 0.58 |
| Ca a | 0.4415 | 0.0680 | 0.0641 | 0.0074 | 0.0076 | 0.0104 | 0.0085 | 0.67 |
| Ca a | 0.8839 | 0.7298 | 0.6276 | 0.0073 | 0.0079 | 0.0122 | 0.0091 | 0.72 |
| Ca a | 0.2328 | 0.7198 | 0.2732 | 0.0071 | 0.0081 | 0.0110 | 0.0087 | 0.69 |
| Ca a | 0.1589 | 0.3898 | 0.8545 | 0.0068 | 0.0088 | 0.0094 | 0.0083 | 0.66 |

| T (K) | Mean U of H | Mean U of Mg | Mean U of S | Mean U of Ca |
| --- | --- | --- | --- | --- |
| 0 | 0.0196 | 0.0039 | 0.0028 | 0.0025 |
| 100 | 0.0205 | 0.0054 | 0.0037 | 0.0035 |
| 200 | 0.0225 | 0.0087 | 0.0057 | 0.0057 |
| 300 | 0.0251 | 0.0124 | 0.0081 | 0.0082 |
| 400 | 0.0283 | 0.0163 | 0.0106 | 0.0108 |
| 600 | 0.0359 | 0.0240 | 0.0156 | 0.0159 |
| 900 | 0.0490 | 0.0358 | 0.0232 | 0.0238 |

#### The strongest X-ray line, worked through

For 0 2 3, d = 2.7756 Å, so 2θ = 32.23° and sin θ/λ = 0.1801 per Å. Each element's sum is over its atoms in the calculated cell of 50, and holds their phases and thermal factors.

| Element | f (electrons) | Sum, real part | Imaginary part |
| --- | --- | --- | --- |
| H | 0.62 | 4.286 | −8.582 |
| Mg | 9.01 | −3.434 | 6.554 |
| S | 11.66 | −0.912 | 1.995 |
| Ca | 14.85 | −4.179 | 8.428 |

Adding f times each sum gives |F| = 226.0 electrons. The line's strength is |F|² times the number of equivalent reflections, 2, times the Lorentz and polarisation factor (1 + cos²2θ)/(sin²θ·cos θ) = 23.2. Neutrons have the same form without the factor 1 + cos²2θ.

#### Lines

From 2θ = 3.1° to 70°, 244 distinct reflections reach 1% of the strongest for X-rays or for neutrons. These are the 150 strongest. Reflections that overlap are listed apart.

| h k l | d (Å) | 2θ (°) | Equivalents | X-ray F (electrons) | X-ray strength (strongest = 100) | Neutron F (fm) | Neutron strength (strongest = 100) |
| --- | --- | --- | --- | --- | --- | --- | --- |
| 0 0 1 | 9.5951 | 9.21 | 2 | 45.1 | 52.7 | 33.1 | 79.5 |
| 0 1 0 | 8.6931 | 10.17 | 2 | 12.3 | 3.2 | 11.8 | 8.3 |
| 0 1 1 | 6.9650 | 12.70 | 2 | 7.9 | 0.8 | 28.4 | 30.9 |
| 0 1 −1 | 6.0220 | 14.70 | 2 | 24.5 | 6.1 | 3.8 | 0.4 |
| 0 0 2 | 4.7975 | 18.48 | 2 | 3.4 | 0.1 | 12.3 | 2.8 |
| 0 1 2 | 4.4848 | 19.78 | 2 | 8.5 | 0.4 | 22.3 | 8.0 |
| 0 2 0 | 4.3466 | 20.42 | 2 | 10.6 | 0.6 | 20.2 | 6.1 |
| 0 2 1 | 4.1948 | 21.16 | 2 | 23.7 | 2.7 | 7.5 | 0.8 |
| 0 2 −1 | 3.7595 | 23.65 | 2 | 53.9 | 11.0 | 22.3 | 5.6 |
| 2 1 1 | 3.5319 | 25.19 | 2 | 29.8 | 2.9 | 11.5 | 1.3 |
| 1 1 −2 | 3.3961 | 26.22 | 2 | 28.2 | 2.4 | 9.6 | 0.9 |
| 0 0 3 | 3.1984 | 27.87 | 2 | 52.1 | 7.3 | 17.3 | 2.5 |
| 2 1 2 | 3.1548 | 28.26 | 2 | 36.3 | 3.4 | 23.8 | 4.6 |
| 2 −1 0 | 3.0992 | 28.78 | 2 | 129.4 | 41.8 | 58.8 | 26.9 |
| 2 1 −1 | 3.0903 | 28.87 | 2 | 82.5 | 16.9 | 33.6 | 8.7 |
| 2 2 1 | 3.0844 | 28.92 | 2 | 113.4 | 31.8 | 47.4 | 17.3 |
| 2 0 2 | 3.0792 | 28.97 | 2 | 82.0 | 16.5 | 34.3 | 9.1 |
| 2 −1 1 | 3.0198 | 29.56 | 2 | 37.7 | 3.4 | 32.3 | 7.7 |
| 2 2 0 | 3.0150 | 29.61 | 2 | 52.2 | 6.4 | 41.3 | 12.6 |
| 0 2 −2 | 3.0110 | 29.65 | 2 | 129.6 | 39.4 | 45.7 | 15.3 |
| 0 3 0 | 2.8977 | 30.83 | 2 | 150.6 | 48.8 | 95.9 | 62.9 |
| 0 3 1 | 2.8926 | 30.89 | 2 | 9.4 | 0.2 | 30.1 | 6.2 |
| −2 1 1 | 2.8833 | 30.99 | 2 | 71.6 | 10.9 | 53.8 | 19.6 |
| 0 1 −3 | 2.8697 | 31.14 | 2 | 133.9 | 37.8 | 105.7 | 74.9 |
| 2 2 2 | 2.8637 | 31.21 | 2 | 50.5 | 5.4 | 43.1 | 12.4 |
| 1 3 0 | 2.8619 | 31.23 | 2 | 18.4 | 0.7 | 21.4 | 3.1 |
| 0 2 3 | 2.7756 | 32.23 | 2 | 226.0 | 100.0 | 126.1 | 100.0 |
| 2 2 −1 | 2.7054 | 33.08 | 2 | 135.9 | 34.2 | 71.1 | 30.3 |
| 2 −1 2 | 2.7024 | 33.12 | 2 | 120.7 | 26.9 | 61.1 | 22.3 |
| 0 3 −1 | 2.6688 | 33.55 | 2 | 51.9 | 4.8 | 45.7 | 12.2 |
| 2 0 −2 | 2.6664 | 33.58 | 2 | 119.0 | 25.3 | 55.4 | 17.9 |
| 0 3 2 | 2.6569 | 33.71 | 2 | 84.1 | 12.6 | 23.1 | 3.1 |
| 2 1 3 | 2.6490 | 33.81 | 2 | 137.5 | 33.4 | 68.8 | 27.2 |
| 2 1 −2 | 2.5856 | 34.66 | 2 | 97.6 | 15.9 | 61.5 | 20.8 |
| 2 0 3 | 2.5736 | 34.83 | 2 | 102.8 | 17.5 | 66.4 | 24.0 |
| 2 −2 0 | 2.5394 | 35.32 | 2 | 99.8 | 16.0 | 53.1 | 15.0 |
| 2 3 1 | 2.5276 | 35.49 | 2 | 104.1 | 17.2 | 56.5 | 16.8 |
| −2 1 2 | 2.5143 | 35.68 | 2 | 25.4 | 1.0 | 55.3 | 15.9 |
| 2 2 3 | 2.4962 | 35.95 | 2 | 11.7 | 0.2 | 61.6 | 19.5 |
| 2 −2 1 | 2.4685 | 36.37 | 2 | 83.2 | 10.4 | 21.7 | 2.4 |
| 2 3 0 | 2.4626 | 36.46 | 2 | 81.2 | 9.9 | 13.0 | 0.8 |
| −2 2 1 | 2.4414 | 36.78 | 2 | 104.5 | 16.0 | 53.2 | 14.0 |
| 3 1 1 | 2.4279 | 37.00 | 2 | 27.9 | 1.1 | 28.1 | 3.9 |
| 2 3 2 | 2.4262 | 37.02 | 2 | 104.9 | 15.9 | 49.2 | 11.8 |
| 1 −3 1 | 2.4056 | 37.35 | 2 | 19.9 | 0.6 | 28.1 | 3.8 |
| 0 1 4 | 2.4035 | 37.38 | 2 | 50.8 | 3.7 | 38.1 | 6.9 |
| 3 1 0 | 2.3873 | 37.65 | 2 | 25.2 | 0.9 | 36.3 | 6.2 |
| 0 3 −2 | 2.3349 | 38.53 | 2 | 34.1 | 1.5 | 38.4 | 6.7 |
| 2 2 −2 | 2.3251 | 38.69 | 2 | 34.1 | 1.5 | 42.5 | 8.1 |
| 0 3 3 | 2.3217 | 38.75 | 2 | 15.9 | 0.3 | 32.4 | 4.7 |
| 2 −1 3 | 2.3192 | 38.80 | 2 | 42.0 | 2.3 | 33.4 | 5.0 |
| 3 2 1 | 2.3004 | 39.13 | 2 | 11.5 | 0.2 | 23.8 | 2.5 |
| 2 −2 2 | 2.2654 | 39.76 | 2 | 68.3 | 5.8 | 35.1 | 5.3 |
| 2 3 −1 | 2.2645 | 39.77 | 2 | 56.6 | 4.0 | 27.9 | 3.3 |
| 3 2 0 | 2.2459 | 40.12 | 2 | 18.3 | 0.4 | 26.9 | 3.0 |
| 0 2 4 | 2.2424 | 40.18 | 2 | 55.4 | 3.7 | 21.1 | 1.9 |
| 0 1 −4 | 2.2308 | 40.40 | 2 | 62.8 | 4.7 | 30.4 | 3.9 |
| 3 2 2 | 2.2283 | 40.45 | 2 | 8.4 | 0.1 | 26.0 | 2.8 |
| −2 2 2 | 2.2239 | 40.53 | 2 | 58.9 | 4.1 | 12.2 | 0.6 |
| 3 1 −1 | 2.2195 | 40.61 | 2 | 11.5 | 0.2 | 27.9 | 3.2 |
| 2 0 −3 | 2.2154 | 40.69 | 2 | 101.6 | 12.1 | 10.7 | 0.5 |
| 2 3 3 | 2.2089 | 40.82 | 2 | 62.8 | 4.6 | 20.0 | 1.6 |
| 2 1 4 | 2.2019 | 40.95 | 2 | 87.8 | 8.9 | 7.1 | 0.2 |
| 0 4 1 | 2.1892 | 41.20 | 2 | 69.4 | 5.5 | 8.2 | 0.3 |
| 3 −1 0 | 2.1860 | 41.27 | 2 | 7.7 | 0.1 | 36.4 | 5.3 |
| 0 4 0 | 2.1733 | 41.52 | 2 | 20.2 | 0.5 | 35.5 | 5.0 |
| 2 1 −3 | 2.1508 | 41.97 | 2 | 45.7 | 2.3 | 54.0 | 11.3 |
| 2 0 4 | 2.1407 | 42.18 | 2 | 46.5 | 2.3 | 57.7 | 12.8 |
| −3 1 1 | 2.0859 | 43.34 | 2 | 14.4 | 0.2 | 29.5 | 3.2 |
| 2 −3 0 | 2.0739 | 43.61 | 2 | 13.6 | 0.2 | 55.9 | 11.4 |
| 2 4 1 | 2.0654 | 43.79 | 2 | 13.3 | 0.2 | 43.1 | 6.7 |
| 3 2 3 | 2.0604 | 43.91 | 2 | 8.9 | 0.1 | 25.9 | 2.4 |
| −2 3 1 | 2.0340 | 44.51 | 2 | 94.1 | 8.5 | 12.6 | 0.6 |
| 2 4 2 | 2.0233 | 44.76 | 2 | 108.2 | 11.1 | 30.3 | 3.2 |
| 2 3 −2 | 2.0128 | 45.00 | 2 | 73.2 | 5.0 | 13.6 | 0.6 |
| 2 −2 3 | 2.0108 | 45.05 | 2 | 96.5 | 8.7 | 20.6 | 1.5 |
| 0 3 −3 | 2.0073 | 45.13 | 2 | 88.0 | 7.2 | 3.5 | 0.0 |
| 0 3 4 | 1.9956 | 45.41 | 2 | 11.4 | 0.1 | 42.7 | 6.2 |
| 0 2 −4 | 1.9820 | 45.74 | 2 | 26.9 | 0.7 | 44.9 | 6.7 |
| 2 2 −3 | 1.9802 | 45.79 | 2 | 24.7 | 0.5 | 32.0 | 3.4 |
| 2 −1 4 | 1.9739 | 45.94 | 2 | 20.9 | 0.4 | 28.8 | 2.8 |
| 0 1 5 | 1.9339 | 46.94 | 2 | 28.6 | 0.7 | 29.9 | 2.9 |
| 0 0 5 | 1.9190 | 47.33 | 2 | 114.3 | 10.9 | 23.1 | 1.7 |
| −2 3 2 | 1.9151 | 47.44 | 2 | 18.8 | 0.3 | 45.9 | 6.6 |
| 2 4 3 | 1.9039 | 47.73 | 2 | 20.1 | 0.3 | 30.4 | 2.9 |
| 2 −3 2 | 1.8924 | 48.04 | 2 | 82.2 | 5.5 | 4.8 | 0.1 |
| 2 4 −1 | 1.8903 | 48.09 | 2 | 85.4 | 5.9 | 13.5 | 0.6 |
| 0 4 −2 | 1.8797 | 48.38 | 2 | 80.7 | 5.2 | 37.1 | 4.2 |
| 2 0 −4 | 1.8615 | 48.89 | 2 | 93.2 | 6.7 | 17.4 | 0.9 |
| 0 2 5 | 1.8580 | 48.99 | 2 | 2.5 | 0.0 | 32.2 | 3.1 |
| 2 1 5 | 1.8514 | 49.17 | 2 | 81.6 | 5.1 | 8.4 | 0.2 |
| 4 1 1 | 1.8290 | 49.82 | 2 | 181.9 | 24.6 | 10.4 | 0.3 |
| 0 1 −5 | 1.8191 | 50.10 | 2 | 9.4 | 0.1 | 49.2 | 6.9 |
| 2 0 5 | 1.8043 | 50.55 | 2 | 62.6 | 2.8 | 20.0 | 1.1 |
| 4 1 0 | 1.7985 | 50.72 | 2 | 62.0 | 2.7 | 31.0 | 2.7 |
| 4 1 2 | 1.7948 | 50.83 | 2 | 66.8 | 3.2 | 34.3 | 3.3 |
| 4 0 0 | 1.7721 | 51.53 | 2 | 12.6 | 0.1 | 38.1 | 4.0 |
| 4 2 2 | 1.7660 | 51.72 | 2 | 16.8 | 0.2 | 30.8 | 2.6 |
| 0 5 1 | 1.7561 | 52.04 | 2 | 58.7 | 2.3 | 56.9 | 8.7 |
| −2 3 3 | 1.7532 | 52.13 | 2 | 81.1 | 4.4 | 33.8 | 3.1 |
| 2 4 4 | 1.7429 | 52.46 | 2 | 73.5 | 3.6 | 27.4 | 2.0 |
| 0 5 0 | 1.7386 | 52.60 | 2 | 74.2 | 3.6 | 74.3 | 14.6 |
| 0 3 −4 | 1.7286 | 52.92 | 2 | 9.5 | 0.1 | 43.5 | 4.9 |
| 2 −4 0 | 1.7241 | 53.07 | 2 | 134.4 | 11.6 | 38.9 | 3.9 |
| 2 5 1 | 1.7181 | 53.27 | 2 | 120.1 | 9.2 | 29.5 | 2.3 |
| 2 2 −4 | 1.6980 | 53.96 | 2 | 113.1 | 7.9 | 46.2 | 5.4 |
| 2 −1 5 | 1.6925 | 54.15 | 2 | 110.2 | 7.5 | 43.9 | 4.9 |
| 0 4 −3 | 1.6873 | 54.33 | 2 | 136.6 | 11.4 | 42.8 | 4.6 |
| 0 2 −5 | 1.6683 | 55.00 | 2 | 28.3 | 0.5 | 32.1 | 2.5 |
| 4 −1 2 | 1.6452 | 55.84 | 2 | 64.4 | 2.4 | 25.5 | 1.6 |
| 0 5 3 | 1.6300 | 56.40 | 2 | 140.4 | 11.1 | 44.3 | 4.6 |
| 0 1 6 | 1.6151 | 56.97 | 2 | 114.6 | 7.2 | 32.5 | 2.5 |
| 4 1 −2 | 1.5916 | 57.89 | 2 | 54.7 | 1.6 | 32.7 | 2.4 |
| 4 1 4 | 1.5838 | 58.20 | 2 | 54.7 | 1.6 | 38.7 | 3.4 |
| −2 3 4 | 1.5817 | 58.29 | 2 | 85.5 | 3.8 | 29.7 | 2.0 |
| 0 2 6 | 1.5768 | 58.49 | 2 | 76.2 | 3.0 | 25.7 | 1.5 |
| −2 1 5 | 1.5767 | 58.49 | 2 | 57.1 | 1.7 | 42.2 | 4.0 |
| 2 4 5 | 1.5729 | 58.65 | 2 | 75.4 | 2.9 | 24.7 | 1.4 |
| 2 2 6 | 1.5685 | 58.83 | 2 | 69.3 | 2.4 | 48.5 | 5.2 |
| 4 3 −1 | 1.5640 | 59.01 | 2 | 93.3 | 4.4 | 48.3 | 5.1 |
| 0 5 −2 | 1.5635 | 59.03 | 2 | 72.0 | 2.6 | 37.9 | 3.2 |
| 4 −1 3 | 1.5624 | 59.08 | 2 | 75.5 | 2.9 | 41.4 | 3.8 |
| 4 −2 0 | 1.5496 | 59.62 | 2 | 26.8 | 0.4 | 37.8 | 3.1 |
| 4 −2 1 | 1.5492 | 59.63 | 2 | 85.5 | 3.6 | 70.1 | 10.7 |
| 4 2 −2 | 1.5451 | 59.81 | 2 | 66.0 | 2.1 | 51.4 | 5.7 |
| 4 4 1 | 1.5442 | 59.85 | 2 | 80.0 | 3.1 | 64.2 | 8.9 |
| 4 4 2 | 1.5422 | 59.93 | 2 | 29.4 | 0.4 | 34.3 | 2.5 |
| 4 0 4 | 1.5396 | 60.04 | 2 | 72.7 | 2.6 | 58.3 | 7.3 |
| 0 1 −6 | 1.5337 | 60.30 | 2 | 46.7 | 1.1 | 44.9 | 4.3 |
| −4 1 2 | 1.5323 | 60.36 | 2 | 130.4 | 8.2 | 86.7 | 16.0 |
| 4 3 4 | 1.5222 | 60.80 | 2 | 137.3 | 8.9 | 86.8 | 15.9 |
| −2 2 5 | 1.5148 | 61.13 | 2 | 71.7 | 2.4 | 24.6 | 1.3 |
| −4 2 1 | 1.5111 | 61.30 | 2 | 72.0 | 2.4 | 21.9 | 1.0 |
| 2 3 6 | 1.5067 | 61.49 | 2 | 86.7 | 3.5 | 31.5 | 2.1 |
| 0 3 −5 | 1.5027 | 61.68 | 2 | 52.4 | 1.3 | 50.1 | 5.2 |
| 4 4 3 | 1.5020 | 61.71 | 2 | 71.1 | 2.3 | 15.3 | 0.5 |
| 2 −1 6 | 1.4692 | 63.24 | 2 | 75.8 | 2.5 | 38.8 | 3.0 |
| 0 6 1 | 1.4643 | 63.48 | 2 | 86.1 | 3.2 | 16.7 | 0.5 |
| −2 5 1 | 1.4602 | 63.68 | 2 | 41.8 | 0.7 | 40.2 | 3.2 |
| 2 6 2 | 1.4548 | 63.94 | 2 | 44.7 | 0.8 | 38.4 | 2.9 |
| 0 6 0 | 1.4489 | 64.24 | 2 | 91.5 | 3.5 | 61.0 | 7.2 |
| 0 2 −6 | 1.4348 | 64.94 | 2 | 117.2 | 5.6 | 47.7 | 4.4 |
| −2 4 4 | 1.4290 | 65.24 | 2 | 81.8 | 2.7 | 13.8 | 0.4 |
| 2 5 5 | 1.4219 | 65.61 | 2 | 80.4 | 2.6 | 17.3 | 0.6 |
| 0 5 5 | 1.3930 | 67.14 | 2 | 68.3 | 1.8 | 44.1 | 3.6 |
| 0 4 6 | 1.3878 | 67.43 | 2 | 108.7 | 4.5 | 80.9 | 11.9 |
| 4 4 −2 | 1.3527 | 69.42 | 2 | 83.5 | 2.5 | 40.5 | 2.9 |
| 4 −2 4 | 1.3512 | 69.51 | 2 | 92.8 | 3.1 | 42.8 | 3.2 |
| 4 3 −3 | 1.3462 | 69.81 | 2 | 11.7 | 0.0 | 39.8 | 2.7 |
| 0 4 −5 | 1.3449 | 69.89 | 2 | 48.8 | 0.8 | 65.5 | 7.4 |

### Limits

As a test, six supercells were drawn from the harmonic phonons' own distribution of displacements, with zero-point motion. This is the rms force that the harmonic constants miss in them, as a share of the whole, at the first of 100, 300 and 600 K where it passes 40%. The test's supercell is smaller than the phonons', and has harmonic constants of its own. A large share need not shift an element's mean frequency much.

| T (K) | All atoms of ordering F3-1 | H | Mg | S | Ca |
| --- | --- | --- | --- | --- | --- |
| 100 | 34% | 30% | 45% | 16% | 37% |
| 600 | 42% | 40% | 50% | 36% | 39% |

| T (K) | All atoms of ordering F3-5 | H | Mg | S | Ca |
| --- | --- | --- | --- | --- | --- |
| 100 | 35% | 31% | 47% | 17% | 36% |
| 300 | 42% | 39% | 57% | 27% | 37% |

Texture, absorption, anomalous scattering and diffuse scattering are left out. Each ordering is periodic, so lines that come only from its order would be weaker, broader or absent in a disordered sample. In ordering F3-1 42% of the rms force at 600 K isn't harmonic, so its values at that temperature and above are rough. For Mg in ordering F3-1 45% of the rms force isn't harmonic at 100 K, so that element's motion is rough from there. In ordering F3-5 42% of the rms force at 300 K isn't harmonic, so its values at that temperature and above are rough. For Mg in ordering F3-5 47% of the rms force isn't harmonic at 100 K, so that element's motion is rough from there. No separate long-range electric term is added to the phonons, so the splitting of longitudinal from transverse optical modes is missing at Γ and rough near it. Ordinary hydrogen gives neutrons a large incoherent background, and the deuteride's strengths would differ.

## Local structure and the atoms' vibrations of polymorph F3

The phonons here are calculated in the learned interatomic potential that was used for the structure search.

Total scattering and X-ray absorption fine structure see distances between atoms, blurred by vibration. Neighbours tend to move together, so the blur is less than their separate motions would give. For two atoms joined by the unit vector d, the mean square relative displacement is σ² = d·U₁·d + d·U₂·d − 2⟨(d·u₁)(d·u₂)⟩, where U is an atom's own mean square displacement and the last term is summed over all the phonons with their phases.

Polymorph F3 is an ensemble of orderings. This covers ordering F3-1 (P1, 50 atoms) and ordering F3-5 (P1, 50 atoms), which stand for 64% and 36% of its weight at 300 K, each for itself and for any uncalculated orderings that are assigned to it.

### Ordering F3-1

The phonons are the learned potential's, from a supercell of 3350 atoms and a mesh of 8×6×6 wave vectors. Distances are those of its static structure, with no thermal expansion.

#### Near contacts

Each row is a set of contacts that symmetry makes equal, in the first shell of its two elements. Two elements are listed if their shortest distance is within 1.25 times the larger of their nearest-neighbour distances. A shell ends at the widest gap in their distances that begins within 1.35 times the shortest. σ² is in Å². The last column is the share of the two atoms' separate motion at 300 K that their moving together removes.

| Pair | Length (Å) | In the primitive cell | σ² at 20 K | σ² at 100 K | σ² at 200 K | σ² at 300 K | σ² at 450 K | σ² at 600 K | Correlation |
| --- | --- | --- | --- | --- | --- | --- | --- | --- | --- |
| Mg–H | 1.832 | 1 | 0.0134 | 0.0135 | 0.0138 | 0.0143 | 0.0155 | 0.0171 | 51% |
| Mg–H | 1.847 | 1 | 0.0142 | 0.0142 | 0.0144 | 0.0147 | 0.0156 | 0.0170 | 52% |
| Mg–H | 1.850 | 1 | 0.0130 | 0.0131 | 0.0136 | 0.0142 | 0.0155 | 0.0171 | 51% |
| Mg–H | 1.870 | 1 | 0.0142 | 0.0143 | 0.0145 | 0.0148 | 0.0158 | 0.0172 | 38% |
| Mg–H | 1.885 | 1 | 0.0147 | 0.0149 | 0.0154 | 0.0161 | 0.0176 | 0.0196 | 52% |
| Mg–H | 1.890 | 1 | 0.0150 | 0.0151 | 0.0154 | 0.0158 | 0.0170 | 0.0187 | 42% |
| Mg–H | 1.894 | 1 | 0.0149 | 0.0150 | 0.0153 | 0.0158 | 0.0171 | 0.0189 | 45% |
| Mg–H | 1.901 | 1 | 0.0151 | 0.0152 | 0.0155 | 0.0160 | 0.0173 | 0.0191 | 43% |
| Mg–H | 1.904 | 1 | 0.0151 | 0.0152 | 0.0155 | 0.0159 | 0.0171 | 0.0189 | 35% |
| Mg–H | 1.917 | 1 | 0.0165 | 0.0166 | 0.0170 | 0.0176 | 0.0192 | 0.0216 | 43% |
| Mg–H | 1.918 | 1 | 0.0164 | 0.0165 | 0.0167 | 0.0173 | 0.0188 | 0.0209 | 42% |
| Mg–H | 1.924 | 1 | 0.0156 | 0.0157 | 0.0160 | 0.0165 | 0.0179 | 0.0198 | 34% |
| Mg–H | 1.924 | 1 | 0.0161 | 0.0162 | 0.0166 | 0.0173 | 0.0189 | 0.0212 | 40% |
| Mg–H | 1.924 | 1 | 0.0159 | 0.0160 | 0.0164 | 0.0171 | 0.0186 | 0.0208 | 39% |
| Mg–H | 1.932 | 1 | 0.0166 | 0.0167 | 0.0172 | 0.0179 | 0.0196 | 0.0221 | 41% |
| Mg–H | 1.935 | 1 | 0.0164 | 0.0164 | 0.0168 | 0.0174 | 0.0189 | 0.0211 | 32% |
| Mg–H | 1.939 | 1 | 0.0176 | 0.0178 | 0.0183 | 0.0193 | 0.0216 | 0.0246 | 48% |
| Mg–H | 1.942 | 1 | 0.0171 | 0.0172 | 0.0175 | 0.0182 | 0.0199 | 0.0223 | 38% |
| Mg–H | 1.952 | 1 | 0.0173 | 0.0174 | 0.0178 | 0.0186 | 0.0205 | 0.0232 | 42% |
| Mg–H | 1.971 | 1 | 0.0198 | 0.0202 | 0.0212 | 0.0228 | 0.0263 | 0.0307 | 48% |
| Mg–H | 1.972 | 1 | 0.0183 | 0.0184 | 0.0189 | 0.0198 | 0.0220 | 0.0250 | 37% |
| Mg–H | 1.977 | 1 | 0.0169 | 0.0172 | 0.0184 | 0.0200 | 0.0230 | 0.0267 | 39% |
| Mg–H | 1.991 | 1 | 0.0180 | 0.0186 | 0.0203 | 0.0224 | 0.0263 | 0.0310 | 40% |
| Mg–H | 1.998 | 1 | 0.0195 | 0.0197 | 0.0204 | 0.0216 | 0.0245 | 0.0283 | 33% |
| Mg–H | 2.007 | 1 | 0.0196 | 0.0198 | 0.0208 | 0.0224 | 0.0260 | 0.0303 | 34% |
| Mg–H | 2.014 | 1 | 0.0206 | 0.0208 | 0.0217 | 0.0232 | 0.0267 | 0.0312 | 30% |
| Mg–H | 2.023 | 1 | 0.0197 | 0.0199 | 0.0207 | 0.0222 | 0.0253 | 0.0294 | 39% |
| Mg–H | 2.032 | 1 | 0.0197 | 0.0201 | 0.0212 | 0.0230 | 0.0268 | 0.0313 | 31% |
| Mg–H | 2.039 | 1 | 0.0202 | 0.0205 | 0.0215 | 0.0232 | 0.0268 | 0.0313 | 30% |
| Mg–H | 2.047 | 1 | 0.0225 | 0.0230 | 0.0248 | 0.0276 | 0.0331 | 0.0396 | 36% |
| Mg–H | 2.061 | 1 | 0.0233 | 0.0243 | 0.0267 | 0.0301 | 0.0368 | 0.0445 | 29% |
| Mg–H | 2.092 | 1 | 0.0221 | 0.0235 | 0.0270 | 0.0314 | 0.0392 | 0.0478 | 23% |
| Mg–H | 2.117 | 1 | 0.0212 | 0.0217 | 0.0234 | 0.0259 | 0.0308 | 0.0367 | 20% |
| Mg–H | 2.125 | 1 | 0.0254 | 0.0267 | 0.0309 | 0.0366 | 0.0467 | 0.0578 | 21% |
| Mg–H | 2.137 | 1 | 0.0213 | 0.0228 | 0.0266 | 0.0313 | 0.0393 | 0.0482 | 15% |
| Mg–H | 2.170 | 1 | 0.0275 | 0.0291 | 0.0336 | 0.0397 | 0.0507 | 0.0629 | 8% |
| H–S | 2.970 | 1 | 0.0174 | 0.0179 | 0.0195 | 0.0216 | 0.0254 | 0.0298 | 29% |
| H–S | 2.992 | 1 | 0.0189 | 0.0195 | 0.0216 | 0.0244 | 0.0294 | 0.0351 | 25% |
| H–S | 3.052 | 1 | 0.0229 | 0.0233 | 0.0251 | 0.0280 | 0.0339 | 0.0408 | 28% |
| H–S | 3.116 | 1 | 0.0198 | 0.0202 | 0.0214 | 0.0231 | 0.0268 | 0.0314 | 22% |
| H–S | 3.126 | 1 | 0.0180 | 0.0183 | 0.0193 | 0.0208 | 0.0238 | 0.0275 | 23% |
| H–S | 3.139 | 1 | 0.0178 | 0.0181 | 0.0192 | 0.0207 | 0.0238 | 0.0276 | 23% |
| H–S | 3.142 | 1 | 0.0181 | 0.0185 | 0.0199 | 0.0217 | 0.0251 | 0.0293 | 19% |
| H–S | 3.147 | 1 | 0.0186 | 0.0188 | 0.0198 | 0.0212 | 0.0243 | 0.0281 | 22% |
| H–S | 3.152 | 1 | 0.0177 | 0.0181 | 0.0195 | 0.0213 | 0.0247 | 0.0288 | 18% |
| H–S | 3.161 | 1 | 0.0184 | 0.0187 | 0.0197 | 0.0212 | 0.0243 | 0.0282 | 21% |
| H–S | 3.161 | 1 | 0.0168 | 0.0173 | 0.0191 | 0.0213 | 0.0252 | 0.0297 | 20% |
| H–S | 3.166 | 1 | 0.0194 | 0.0197 | 0.0207 | 0.0223 | 0.0257 | 0.0301 | 23% |
| H–S | 3.170 | 1 | 0.0186 | 0.0190 | 0.0200 | 0.0216 | 0.0249 | 0.0289 | 23% |
| H–S | 3.171 | 1 | 0.0189 | 0.0193 | 0.0207 | 0.0225 | 0.0262 | 0.0307 | 19% |
| H–S | 3.183 | 1 | 0.0184 | 0.0188 | 0.0201 | 0.0219 | 0.0254 | 0.0297 | 17% |
| H–S | 3.199 | 1 | 0.0208 | 0.0213 | 0.0228 | 0.0249 | 0.0293 | 0.0346 | 17% |
| H–S | 3.201 | 1 | 0.0179 | 0.0183 | 0.0196 | 0.0214 | 0.0249 | 0.0290 | 22% |
| H–S | 3.202 | 1 | 0.0194 | 0.0197 | 0.0207 | 0.0224 | 0.0258 | 0.0301 | 25% |
| H–S | 3.212 | 1 | 0.0197 | 0.0200 | 0.0213 | 0.0231 | 0.0268 | 0.0315 | 26% |
| H–S | 3.213 | 1 | 0.0193 | 0.0200 | 0.0222 | 0.0250 | 0.0301 | 0.0359 | 17% |
| H–S | 3.224 | 1 | 0.0189 | 0.0192 | 0.0204 | 0.0222 | 0.0257 | 0.0300 | 27% |
| H–S | 3.225 | 1 | 0.0188 | 0.0193 | 0.0209 | 0.0229 | 0.0269 | 0.0316 | 19% |
| H–S | 3.228 | 1 | 0.0185 | 0.0188 | 0.0201 | 0.0218 | 0.0252 | 0.0294 | 21% |
| H–S | 3.233 | 1 | 0.0189 | 0.0192 | 0.0204 | 0.0221 | 0.0255 | 0.0297 | 21% |
| H–S | 3.234 | 1 | 0.0195 | 0.0197 | 0.0208 | 0.0224 | 0.0258 | 0.0301 | 22% |
| H–S | 3.249 | 1 | 0.0186 | 0.0192 | 0.0209 | 0.0231 | 0.0272 | 0.0321 | 17% |
| H–S | 3.260 | 1 | 0.0202 | 0.0206 | 0.0220 | 0.0240 | 0.0281 | 0.0331 | 27% |
| H–S | 3.273 | 1 | 0.0205 | 0.0208 | 0.0221 | 0.0240 | 0.0280 | 0.0330 | 24% |
| H–S | 3.280 | 1 | 0.0186 | 0.0191 | 0.0208 | 0.0230 | 0.0271 | 0.0320 | 17% |
| H–S | 3.287 | 1 | 0.0228 | 0.0234 | 0.0253 | 0.0281 | 0.0338 | 0.0405 | 20% |
| H–S | 3.287 | 1 | 0.0198 | 0.0201 | 0.0213 | 0.0231 | 0.0268 | 0.0314 | 20% |
| H–S | 3.289 | 1 | 0.0204 | 0.0208 | 0.0222 | 0.0242 | 0.0284 | 0.0335 | 23% |
| H–S | 3.298 | 1 | 0.0240 | 0.0244 | 0.0261 | 0.0290 | 0.0349 | 0.0419 | 20% |
| H–S | 3.344 | 1 | 0.0202 | 0.0207 | 0.0223 | 0.0245 | 0.0288 | 0.0341 | 22% |
| H–S | 3.380 | 1 | 0.0189 | 0.0198 | 0.0225 | 0.0257 | 0.0313 | 0.0376 | 15% |
| H–S | 3.401 | 1 | 0.0185 | 0.0190 | 0.0207 | 0.0229 | 0.0271 | 0.0320 | 17% |
| H–S | 3.405 | 1 | 0.0201 | 0.0209 | 0.0234 | 0.0265 | 0.0323 | 0.0388 | 16% |
| H–S | 3.426 | 1 | 0.0210 | 0.0221 | 0.0251 | 0.0289 | 0.0356 | 0.0432 | 16% |
| H–S | 3.429 | 1 | 0.0215 | 0.0221 | 0.0242 | 0.0270 | 0.0324 | 0.0388 | 17% |
| H–S | 3.537 | 1 | 0.0200 | 0.0208 | 0.0235 | 0.0267 | 0.0326 | 0.0392 | 15% |
| H–S | 3.584 | 1 | 0.0269 | 0.0289 | 0.0339 | 0.0406 | 0.0523 | 0.0652 | 11% |
| H–S | 3.658 | 1 | 0.0241 | 0.0252 | 0.0283 | 0.0325 | 0.0402 | 0.0491 | 13% |
| H–S | 3.712 | 1 | 0.0199 | 0.0207 | 0.0232 | 0.0263 | 0.0320 | 0.0384 | 11% |
| Ca–H | 2.199 | 1 | 0.0160 | 0.0161 | 0.0164 | 0.0169 | 0.0183 | 0.0204 | 33% |
| Ca–H | 2.215 | 1 | 0.0158 | 0.0160 | 0.0167 | 0.0177 | 0.0197 | 0.0223 | 34% |
| Ca–H | 2.226 | 1 | 0.0170 | 0.0171 | 0.0175 | 0.0182 | 0.0200 | 0.0225 | 35% |
| Ca–H | 2.232 | 1 | 0.0174 | 0.0176 | 0.0181 | 0.0190 | 0.0212 | 0.0242 | 35% |
| Ca–H | 2.233 | 1 | 0.0170 | 0.0172 | 0.0176 | 0.0183 | 0.0201 | 0.0227 | 34% |
| Ca–H | 2.235 | 1 | 0.0164 | 0.0166 | 0.0171 | 0.0180 | 0.0200 | 0.0227 | 33% |
| Ca–H | 2.238 | 1 | 0.0177 | 0.0178 | 0.0182 | 0.0189 | 0.0209 | 0.0237 | 30% |
| Ca–H | 2.238 | 1 | 0.0170 | 0.0171 | 0.0177 | 0.0186 | 0.0206 | 0.0233 | 33% |
| Ca–H | 2.239 | 1 | 0.0173 | 0.0174 | 0.0179 | 0.0187 | 0.0207 | 0.0235 | 31% |
| Ca–H | 2.244 | 1 | 0.0169 | 0.0171 | 0.0175 | 0.0183 | 0.0202 | 0.0228 | 33% |
| Ca–H | 2.248 | 1 | 0.0172 | 0.0173 | 0.0178 | 0.0187 | 0.0206 | 0.0233 | 30% |
| Ca–H | 2.254 | 1 | 0.0177 | 0.0178 | 0.0183 | 0.0191 | 0.0212 | 0.0240 | 30% |
| Ca–H | 2.256 | 1 | 0.0174 | 0.0175 | 0.0181 | 0.0190 | 0.0211 | 0.0239 | 30% |
| Ca–H | 2.260 | 1 | 0.0174 | 0.0176 | 0.0181 | 0.0190 | 0.0212 | 0.0241 | 31% |
| Ca–H | 2.262 | 1 | 0.0177 | 0.0179 | 0.0184 | 0.0193 | 0.0214 | 0.0243 | 31% |
| Ca–H | 2.264 | 1 | 0.0177 | 0.0179 | 0.0186 | 0.0196 | 0.0219 | 0.0251 | 31% |
| Ca–H | 2.264 | 1 | 0.0177 | 0.0178 | 0.0183 | 0.0193 | 0.0215 | 0.0245 | 33% |
| Ca–H | 2.265 | 1 | 0.0175 | 0.0176 | 0.0183 | 0.0193 | 0.0216 | 0.0247 | 30% |
| Ca–H | 2.268 | 1 | 0.0176 | 0.0178 | 0.0184 | 0.0194 | 0.0217 | 0.0248 | 29% |
| Ca–H | 2.268 | 1 | 0.0182 | 0.0184 | 0.0190 | 0.0200 | 0.0225 | 0.0257 | 37% |
| Ca–H | 2.269 | 1 | 0.0181 | 0.0182 | 0.0189 | 0.0199 | 0.0223 | 0.0255 | 29% |
| Ca–H | 2.276 | 1 | 0.0171 | 0.0173 | 0.0181 | 0.0192 | 0.0217 | 0.0248 | 33% |
| Ca–H | 2.279 | 1 | 0.0184 | 0.0186 | 0.0193 | 0.0204 | 0.0230 | 0.0264 | 32% |
| Ca–H | 2.286 | 1 | 0.0182 | 0.0184 | 0.0190 | 0.0201 | 0.0226 | 0.0260 | 32% |
| Ca–H | 2.292 | 1 | 0.0184 | 0.0186 | 0.0193 | 0.0205 | 0.0231 | 0.0266 | 29% |
| Ca–H | 2.295 | 1 | 0.0190 | 0.0193 | 0.0202 | 0.0217 | 0.0249 | 0.0289 | 28% |
| Ca–H | 2.297 | 1 | 0.0195 | 0.0197 | 0.0206 | 0.0221 | 0.0253 | 0.0295 | 30% |
| Ca–H | 2.299 | 1 | 0.0182 | 0.0185 | 0.0193 | 0.0205 | 0.0233 | 0.0268 | 27% |
| Ca–H | 2.301 | 1 | 0.0210 | 0.0213 | 0.0223 | 0.0242 | 0.0283 | 0.0334 | 28% |
| Ca–H | 2.314 | 1 | 0.0180 | 0.0182 | 0.0189 | 0.0201 | 0.0228 | 0.0262 | 25% |
| Ca–H | 2.316 | 1 | 0.0191 | 0.0193 | 0.0201 | 0.0214 | 0.0244 | 0.0282 | 27% |
| Ca–H | 2.319 | 1 | 0.0180 | 0.0183 | 0.0194 | 0.0210 | 0.0242 | 0.0281 | 24% |
| Ca–H | 2.320 | 1 | 0.0200 | 0.0202 | 0.0211 | 0.0226 | 0.0259 | 0.0302 | 24% |
| Ca–H | 2.327 | 1 | 0.0192 | 0.0195 | 0.0203 | 0.0215 | 0.0245 | 0.0283 | 30% |
| Ca–H | 2.328 | 1 | 0.0190 | 0.0194 | 0.0206 | 0.0223 | 0.0257 | 0.0301 | 24% |
| Ca–H | 2.329 | 1 | 0.0188 | 0.0191 | 0.0201 | 0.0216 | 0.0247 | 0.0287 | 27% |
| Ca–H | 2.329 | 1 | 0.0192 | 0.0196 | 0.0208 | 0.0225 | 0.0261 | 0.0305 | 30% |
| Ca–H | 2.331 | 1 | 0.0205 | 0.0207 | 0.0215 | 0.0230 | 0.0263 | 0.0307 | 24% |
| Ca–H | 2.331 | 1 | 0.0205 | 0.0208 | 0.0220 | 0.0239 | 0.0279 | 0.0328 | 24% |
| Ca–H | 2.338 | 1 | 0.0221 | 0.0224 | 0.0235 | 0.0255 | 0.0300 | 0.0355 | 24% |
| Ca–H | 2.347 | 1 | 0.0209 | 0.0212 | 0.0223 | 0.0242 | 0.0283 | 0.0334 | 26% |
| Ca–H | 2.348 | 1 | 0.0192 | 0.0195 | 0.0207 | 0.0223 | 0.0257 | 0.0300 | 25% |
| Ca–H | 2.349 | 1 | 0.0204 | 0.0207 | 0.0221 | 0.0242 | 0.0284 | 0.0336 | 26% |
| Ca–H | 2.349 | 1 | 0.0212 | 0.0215 | 0.0226 | 0.0245 | 0.0287 | 0.0338 | 22% |
| Ca–H | 2.351 | 1 | 0.0202 | 0.0205 | 0.0216 | 0.0233 | 0.0270 | 0.0317 | 24% |
| Ca–H | 2.351 | 1 | 0.0200 | 0.0205 | 0.0219 | 0.0241 | 0.0284 | 0.0336 | 22% |
| Ca–H | 2.351 | 1 | 0.0217 | 0.0221 | 0.0234 | 0.0256 | 0.0302 | 0.0359 | 29% |
| Ca–H | 2.355 | 1 | 0.0213 | 0.0216 | 0.0228 | 0.0247 | 0.0289 | 0.0341 | 24% |
| Ca–H | 2.358 | 1 | 0.0210 | 0.0214 | 0.0227 | 0.0247 | 0.0291 | 0.0344 | 24% |
| Ca–H | 2.359 | 1 | 0.0189 | 0.0194 | 0.0210 | 0.0234 | 0.0277 | 0.0329 | 21% |
| Ca–H | 2.362 | 1 | 0.0212 | 0.0215 | 0.0227 | 0.0246 | 0.0287 | 0.0338 | 22% |
| Ca–H | 2.363 | 1 | 0.0210 | 0.0212 | 0.0223 | 0.0240 | 0.0278 | 0.0327 | 24% |
| Ca–H | 2.364 | 1 | 0.0188 | 0.0192 | 0.0205 | 0.0223 | 0.0259 | 0.0303 | 25% |
| Ca–H | 2.365 | 1 | 0.0220 | 0.0222 | 0.0232 | 0.0250 | 0.0292 | 0.0344 | 22% |
| Ca–H | 2.371 | 1 | 0.0229 | 0.0231 | 0.0242 | 0.0262 | 0.0309 | 0.0366 | 23% |
| Ca–H | 2.387 | 1 | 0.0207 | 0.0212 | 0.0228 | 0.0251 | 0.0297 | 0.0353 | 18% |
| Ca–H | 2.395 | 1 | 0.0208 | 0.0213 | 0.0227 | 0.0247 | 0.0290 | 0.0343 | 21% |
| Ca–H | 2.422 | 1 | 0.0232 | 0.0236 | 0.0253 | 0.0280 | 0.0334 | 0.0400 | 19% |
| Ca–H | 2.423 | 1 | 0.0204 | 0.0210 | 0.0227 | 0.0250 | 0.0296 | 0.0352 | 18% |
| Ca–H | 2.426 | 1 | 0.0215 | 0.0222 | 0.0242 | 0.0271 | 0.0327 | 0.0392 | 15% |
| Ca–H | 2.428 | 1 | 0.0232 | 0.0236 | 0.0254 | 0.0283 | 0.0341 | 0.0410 | 18% |
| Ca–H | 2.436 | 1 | 0.0268 | 0.0273 | 0.0294 | 0.0332 | 0.0408 | 0.0497 | 15% |
| Ca–H | 2.441 | 1 | 0.0209 | 0.0213 | 0.0230 | 0.0254 | 0.0302 | 0.0359 | 17% |
| Ca–H | 2.453 | 1 | 0.0214 | 0.0221 | 0.0241 | 0.0269 | 0.0323 | 0.0388 | 15% |
| Ca–H | 2.469 | 1 | 0.0224 | 0.0233 | 0.0257 | 0.0290 | 0.0354 | 0.0427 | 10% |
| Ca–H | 2.475 | 1 | 0.0216 | 0.0222 | 0.0242 | 0.0269 | 0.0324 | 0.0388 | 15% |
| Ca–H | 2.489 | 1 | 0.0207 | 0.0216 | 0.0243 | 0.0277 | 0.0339 | 0.0410 | 12% |
| Ca–H | 2.505 | 1 | 0.0248 | 0.0257 | 0.0285 | 0.0326 | 0.0404 | 0.0494 | 10% |
| Ca–H | 2.537 | 1 | 0.0221 | 0.0228 | 0.0250 | 0.0281 | 0.0340 | 0.0410 | 11% |
| Ca–H | 2.569 | 1 | 0.0256 | 0.0269 | 0.0306 | 0.0356 | 0.0448 | 0.0552 | 4% |
| Mg–S | 2.535 | 1 | 0.0043 | 0.0046 | 0.0059 | 0.0078 | 0.0110 | 0.0142 | 52% |
| Mg–S | 2.547 | 1 | 0.0043 | 0.0046 | 0.0059 | 0.0078 | 0.0109 | 0.0141 | 48% |
| Mg–S | 2.576 | 1 | 0.0047 | 0.0051 | 0.0068 | 0.0091 | 0.0129 | 0.0169 | 44% |
| Mg–S | 2.579 | 1 | 0.0047 | 0.0051 | 0.0068 | 0.0091 | 0.0129 | 0.0168 | 45% |
| Mg–S | 2.580 | 1 | 0.0051 | 0.0056 | 0.0077 | 0.0105 | 0.0150 | 0.0196 | 46% |
| Mg–S | 2.586 | 1 | 0.0049 | 0.0053 | 0.0071 | 0.0095 | 0.0135 | 0.0176 | 44% |
| Mg–S | 2.619 | 1 | 0.0050 | 0.0055 | 0.0076 | 0.0102 | 0.0146 | 0.0191 | 37% |
| Mg–S | 2.629 | 1 | 0.0053 | 0.0059 | 0.0082 | 0.0112 | 0.0160 | 0.0210 | 34% |
| Mg–S | 2.642 | 1 | 0.0055 | 0.0062 | 0.0089 | 0.0122 | 0.0175 | 0.0229 | 35% |
| Mg–S | 2.743 | 1 | 0.0076 | 0.0102 | 0.0167 | 0.0238 | 0.0349 | 0.0462 | 16% |
| Mg–S | 2.840 | 1 | 0.0084 | 0.0119 | 0.0200 | 0.0288 | 0.0424 | 0.0562 | −5% |
| Mg–S | 3.399 | 1 | 0.0077 | 0.0103 | 0.0168 | 0.0240 | 0.0353 | 0.0466 | 1% |
| Ca–S | 2.801 | 1 | 0.0038 | 0.0041 | 0.0056 | 0.0076 | 0.0108 | 0.0141 | 46% |
| Ca–S | 2.806 | 1 | 0.0038 | 0.0042 | 0.0057 | 0.0077 | 0.0110 | 0.0144 | 45% |
| Ca–S | 2.820 | 1 | 0.0039 | 0.0043 | 0.0059 | 0.0080 | 0.0114 | 0.0150 | 46% |
| Ca–S | 2.853 | 1 | 0.0041 | 0.0046 | 0.0065 | 0.0089 | 0.0127 | 0.0166 | 41% |
| Ca–S | 2.854 | 1 | 0.0041 | 0.0046 | 0.0064 | 0.0087 | 0.0124 | 0.0163 | 42% |
| Ca–S | 2.860 | 1 | 0.0042 | 0.0048 | 0.0068 | 0.0094 | 0.0134 | 0.0176 | 39% |
| Ca–S | 2.881 | 1 | 0.0044 | 0.0050 | 0.0073 | 0.0100 | 0.0144 | 0.0189 | 41% |
| Ca–S | 2.925 | 1 | 0.0045 | 0.0052 | 0.0076 | 0.0105 | 0.0152 | 0.0200 | 34% |
| Ca–S | 2.929 | 1 | 0.0045 | 0.0051 | 0.0075 | 0.0103 | 0.0149 | 0.0196 | 34% |
| Ca–S | 2.934 | 1 | 0.0046 | 0.0053 | 0.0079 | 0.0109 | 0.0157 | 0.0207 | 32% |
| Ca–S | 2.937 | 1 | 0.0048 | 0.0057 | 0.0086 | 0.0120 | 0.0174 | 0.0229 | 30% |
| Ca–S | 2.968 | 1 | 0.0048 | 0.0057 | 0.0084 | 0.0118 | 0.0171 | 0.0225 | 28% |
| Ca–S | 2.995 | 1 | 0.0050 | 0.0059 | 0.0089 | 0.0125 | 0.0182 | 0.0239 | 27% |
| Ca–S | 3.069 | 1 | 0.0061 | 0.0079 | 0.0127 | 0.0181 | 0.0266 | 0.0351 | 16% |
| Ca–S | 3.070 | 1 | 0.0056 | 0.0069 | 0.0109 | 0.0154 | 0.0225 | 0.0297 | 16% |
| Ca–S | 3.139 | 1 | 0.0061 | 0.0080 | 0.0131 | 0.0187 | 0.0274 | 0.0362 | 6% |

Where a shell is narrow, a measurement sees its thermal σ² and the static variance of its lengths added together. By kind, and split at any gap of over 0.2 Å, these are:

| Pair | Contacts in the primitive cell | Mean length (Å) | Static variance (Å²) | Thermal σ² at 20 K (Å²) | At 300 K | Range of lengths (Å) | Range of σ² at 300 K |
| --- | --- | --- | --- | --- | --- | --- | --- |
| Mg–H | 36 | 1.971 | 0.0073 | 0.0181 | 0.0211 | 1.832 to 2.170 | 0.0142 to 0.0397 |
| H–S | 43 | 3.259 | 0.0239 | 0.0197 | 0.0242 | 2.970 to 3.712 | 0.0207 to 0.0406 |
| Ca–H | 70 | 2.333 | 0.0065 | 0.0196 | 0.0228 | 2.199 to 2.569 | 0.0169 to 0.0356 |
| Mg–S from 2.54 Å | 11 | 2.625 | 0.0075 | 0.0055 | 0.0127 | 2.535 to 2.840 | 0.0078 to 0.0288 |
| Mg–S from 3.40 Å | 1 | 3.399 | 0.0000 | 0.0077 | 0.0240 | 3.399 to 3.399 | 0.0240 to 0.0240 |
| Ca–S | 16 | 2.928 | 0.0095 | 0.0047 | 0.0113 | 2.801 to 3.139 | 0.0076 to 0.0187 |

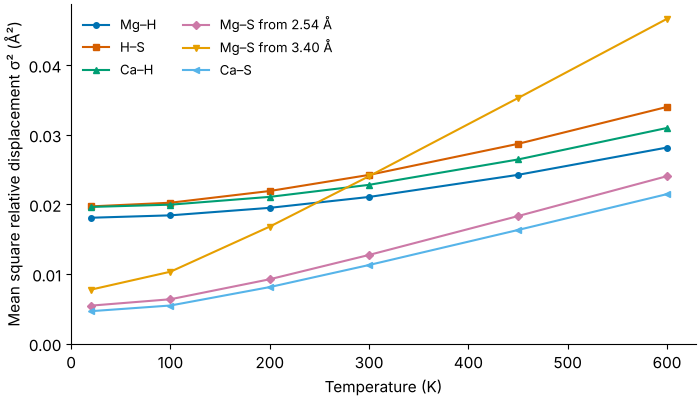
The mean σ² of each kind of near contact in ordering F3-1. A stiff bond has a small value that rises slowly.

#### Pair distribution

Every pair within 13.5 Å adds a Gaussian of variance σ² at its distance. With ρᵢⱼ(r) the pairs of two elements per Å and per atom, each counted from both of its atoms, ρ the atoms per Å³ and w an element's weight, G(r) = Σ wᵢ·wⱼ·ρᵢⱼ(r)/(⟨w⟩²·r) − 4πr·ρ. Here ρ = 1/12.024. For X-rays w is taken as the atomic number. At 300 K, in 1/Å²:

| r (Å) | X-rays |
| --- | --- |
| 1.20 | −1.25 |
| 1.30 | −1.36 |
| 1.40 | −1.46 |
| 1.50 | −1.56 |
| 1.60 | −1.65 |
| 1.70 | −1.67 |
| 1.80 | −1.62 |
| 1.90 | −1.59 |
| 2.00 | −1.61 |
| 2.10 | −1.55 |
| 2.20 | −1.39 |
| 2.30 | −1.34 |
| 2.40 | −1.28 |
| 2.50 | −0.72 |
| 2.60 | −0.51 |
| 2.70 | −0.62 |
| 2.80 | 0.42 |
| 2.90 | 0.83 |
| 3.00 | 0.22 |
| 3.10 | 0.44 |
| 3.20 | 1.08 |
| 3.30 | 0.62 |
| 3.40 | 0.42 |
| 3.50 | 2.38 |
| 3.60 | 5.23 |
| 3.70 | 5.80 |
| 3.80 | 4.18 |
| 3.90 | 2.50 |
| 4.00 | 0.96 |
| 4.10 | −0.69 |
| 4.20 | −1.93 |
| 4.30 | −2.55 |
| 4.40 | −2.77 |
| 4.50 | −2.70 |
| 4.60 | −2.54 |
| 4.70 | −2.37 |
| 4.80 | −2.03 |
| 4.90 | −1.72 |
| 5.00 | −1.34 |
| 5.10 | −0.78 |
| 5.20 | −0.35 |
| 5.30 | 0.26 |
| 5.40 | 0.66 |
| 5.50 | 0.11 |
| 5.60 | −0.67 |
| 5.70 | −0.50 |
| 5.80 | 0.49 |
| 5.90 | 1.20 |
| 6.00 | 1.03 |
| 6.10 | 0.67 |
| 6.20 | 1.34 |
| 6.30 | 2.72 |
| 6.40 | 3.44 |
| 6.50 | 2.82 |
| 6.60 | 1.23 |
| 6.70 | −0.39 |
| 6.80 | −1.58 |
| 6.90 | −2.29 |
| 7.00 | −2.28 |
| 7.10 | −1.32 |
| 7.20 | 0.39 |
| 7.30 | 1.61 |
| 7.40 | 1.10 |
| 7.50 | −0.42 |
| 7.60 | −1.76 |
| 7.70 | −2.33 |
| 7.80 | −2.13 |
| 7.90 | −1.47 |
| 8.00 | −0.89 |

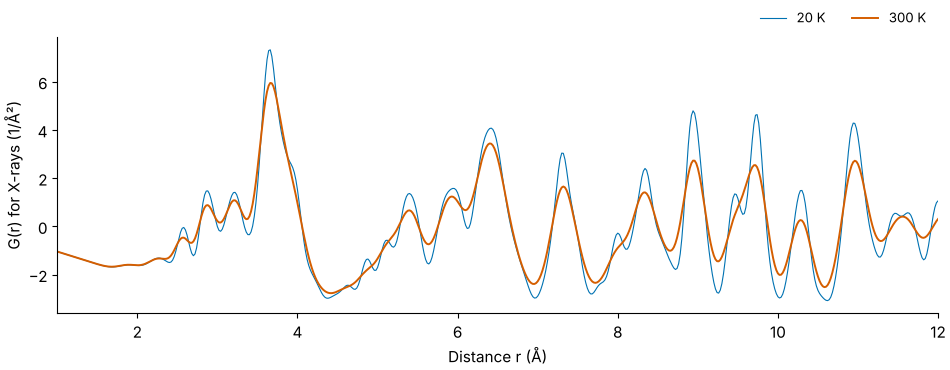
The reduced pair distribution function of ordering F3-1 at 20 and 300 K, weighted for X-rays. The peaks' widths come from harmonic vibration alone, with no instrument's blur.

#### Kinetic energies and isotopes

An atom's kinetic energy K is half of its share of every mode's energy, and its mean force constant is its mass times its mean square angular frequency. K exceeds the classical 3kT/2 by an amount that, when hot, goes as the force constant over the mass, so among one element's sites the stiffest draws the heavy isotopes most. Modes too soft to count elsewhere are given their classical energy here. For a nominal isotope one unit heavier than the element's mean mass m, whether or not it has one, ln β = (K/kT − 3/2)/(m + 1), to first order in the mass. For the first site below at 300 K that is (94.261/25.852 − 1.5)/(1.01 + 1) = 1068.81×10⁻³. Between two phases at equilibrium the difference of their 1000 ln β is the vibrational part of the fractionation, per thousand. In the heaviest elements the nucleus's size matters more.

| Element | Atoms | Nearest neighbour (Å) | K at 20 K (meV) | K at 300 K | K at 600 K | Force constant (N/m) | 1000 ln β at 300 K | At 600 K |
| --- | --- | --- | --- | --- | --- | --- | --- | --- |
| H | 1 | 1.939 | 92.012 | 94.261 | 111.885 | 61 | 1068.81 | 330.65 |
| H | 1 | 2.014 | 88.649 | 91.117 | 109.673 | 56 | 1008.25 | 309.35 |
| H | 1 | 2.032 | 79.980 | 83.886 | 104.882 | 48 | 868.95 | 263.20 |
| H | 1 | 1.924 | 89.773 | 92.089 | 110.304 | 58 | 1026.96 | 315.42 |
| H | 1 | 1.904 | 98.153 | 99.729 | 115.654 | 68 | 1174.14 | 366.96 |
| H | 1 | 1.847 | 90.727 | 94.229 | 112.670 | 63 | 1068.20 | 338.22 |
| H | 1 | 1.924 | 84.886 | 88.531 | 108.343 | 54 | 958.43 | 296.54 |
| H | 1 | 1.885 | 94.701 | 97.039 | 114.212 | 66 | 1122.34 | 353.07 |
| H | 1 | 2.039 | 80.939 | 84.260 | 104.938 | 48 | 876.16 | 263.74 |
| H | 1 | 1.917 | 86.422 | 89.922 | 109.310 | 56 | 985.23 | 305.85 |
| H | 1 | 1.894 | 95.602 | 98.153 | 115.225 | 68 | 1143.79 | 362.83 |
| H | 1 | 1.870 | 95.196 | 97.161 | 114.071 | 65 | 1124.67 | 351.71 |
| H | 1 | 1.942 | 88.567 | 90.845 | 109.262 | 55 | 1003.00 | 305.39 |
| H | 1 | 1.918 | 88.513 | 91.074 | 109.673 | 56 | 1007.42 | 309.35 |
| H | 1 | 1.901 | 95.701 | 97.634 | 114.362 | 65 | 1133.79 | 354.51 |
| H | 1 | 1.890 | 93.035 | 95.415 | 113.015 | 63 | 1091.04 | 341.54 |
| H | 1 | 1.924 | 89.388 | 92.050 | 110.492 | 58 | 1026.21 | 317.24 |
| H | 1 | 1.935 | 90.325 | 92.458 | 110.427 | 58 | 1034.07 | 316.61 |
| H | 1 | 1.972 | 91.179 | 93.412 | 111.254 | 59 | 1052.45 | 324.58 |
| H | 1 | 1.832 | 95.203 | 98.763 | 116.901 | 73 | 1155.53 | 378.97 |
| H | 1 | 1.971 | 82.856 | 85.969 | 106.113 | 50 | 909.07 | 275.06 |
| H | 1 | 2.007 | 86.256 | 89.201 | 108.521 | 55 | 971.34 | 298.26 |
| H | 1 | 2.226 | 95.323 | 96.956 | 113.475 | 63 | 1120.73 | 345.97 |
| H | 1 | 2.061 | 80.954 | 84.206 | 104.873 | 47 | 875.12 | 263.11 |
| H | 1 | 2.199 | 96.640 | 98.235 | 114.443 | 65 | 1145.37 | 355.29 |
| H | 1 | 1.998 | 83.527 | 86.521 | 106.385 | 50 | 919.72 | 277.68 |
| H | 1 | 1.932 | 97.704 | 99.321 | 115.337 | 67 | 1166.28 | 363.91 |
| H | 1 | 1.952 | 92.489 | 94.733 | 112.251 | 61 | 1077.90 | 334.18 |
| Mg | 1 | 1.917 | 22.999 | 44.226 | 80.483 | 117 | 8.33 | 2.24 |
| Mg | 1 | 1.847 | 20.601 | 43.778 | 80.312 | 111 | 7.64 | 2.11 |
| Mg | 1 | 1.904 | 24.010 | 44.229 | 80.422 | 113 | 8.33 | 2.19 |
| Mg | 1 | 1.850 | 18.989 | 42.782 | 79.723 | 87 | 6.12 | 1.66 |
| Mg | 1 | 1.885 | 21.513 | 43.852 | 80.297 | 110 | 7.76 | 2.10 |
| Mg | 1 | 1.832 | 23.386 | 44.606 | 80.752 | 129 | 8.91 | 2.44 |
| Mg | 1 | 1.870 | 23.295 | 43.979 | 80.305 | 109 | 7.95 | 2.10 |
| Mg | 1 | 1.932 | 18.759 | 42.493 | 79.519 | 78 | 5.68 | 1.50 |
| S | 1 | 2.547 | 20.555 | 42.771 | 79.617 | 106 | 4.67 | 1.21 |
| S | 1 | 2.535 | 21.198 | 42.994 | 79.735 | 112 | 4.93 | 1.27 |
| S | 1 | 2.576 | 19.749 | 42.459 | 79.452 | 98 | 4.31 | 1.11 |
| S | 1 | 2.629 | 19.602 | 42.404 | 79.432 | 97 | 4.24 | 1.10 |
| Ca | 1 | 2.256 | 18.611 | 42.169 | 79.320 | 114 | 3.19 | 0.83 |
| Ca | 1 | 2.232 | 17.205 | 41.753 | 79.109 | 101 | 2.80 | 0.73 |
| Ca | 1 | 2.264 | 18.339 | 42.110 | 79.296 | 113 | 3.14 | 0.82 |
| Ca | 1 | 2.235 | 18.386 | 42.174 | 79.333 | 115 | 3.20 | 0.84 |
| Ca | 1 | 2.238 | 18.920 | 42.268 | 79.371 | 117 | 3.29 | 0.85 |
| Ca | 1 | 2.279 | 17.732 | 41.869 | 79.161 | 104 | 2.91 | 0.76 |
| Ca | 1 | 2.244 | 17.655 | 41.938 | 79.208 | 107 | 2.98 | 0.78 |
| Ca | 1 | 2.239 | 17.916 | 41.994 | 79.233 | 109 | 3.03 | 0.79 |
| Ca | 1 | 2.199 | 19.743 | 42.708 | 79.624 | 135 | 3.70 | 0.97 |
| Ca | 1 | 2.226 | 18.131 | 42.117 | 79.305 | 114 | 3.14 | 0.82 |

### Ordering F3-5

The phonons are the learned potential's, from a supercell of 3400 atoms and a mesh of 8×6×6 wave vectors. Distances are those of its static structure, with no thermal expansion.

#### Near contacts

Each row is a set of contacts that symmetry makes equal, in the first shell of its two elements. Two elements are listed if their shortest distance is within 1.25 times the larger of their nearest-neighbour distances. A shell ends at the widest gap in their distances that begins within 1.35 times the shortest. σ² is in Å². The last column is the share of the two atoms' separate motion at 300 K that their moving together removes.

| Pair | Length (Å) | In the primitive cell | σ² at 20 K | σ² at 100 K | σ² at 200 K | σ² at 300 K | σ² at 450 K | σ² at 600 K | Correlation |
| --- | --- | --- | --- | --- | --- | --- | --- | --- | --- |
| Mg–H | 1.784 | 1 | 0.0123 | 0.0123 | 0.0125 | 0.0127 | 0.0132 | 0.0141 | 52% |
| Mg–H | 1.819 | 1 | 0.0134 | 0.0134 | 0.0137 | 0.0141 | 0.0152 | 0.0166 | 51% |
| Mg–H | 1.886 | 1 | 0.0151 | 0.0153 | 0.0159 | 0.0167 | 0.0184 | 0.0206 | 44% |
| Mg–H | 1.888 | 1 | 0.0147 | 0.0147 | 0.0150 | 0.0154 | 0.0165 | 0.0181 | 37% |
| Mg–H | 1.889 | 1 | 0.0148 | 0.0149 | 0.0154 | 0.0160 | 0.0175 | 0.0194 | 44% |
| Mg–H | 1.899 | 1 | 0.0153 | 0.0154 | 0.0157 | 0.0162 | 0.0176 | 0.0195 | 43% |
| Mg–H | 1.902 | 1 | 0.0150 | 0.0151 | 0.0154 | 0.0159 | 0.0170 | 0.0188 | 36% |
| Mg–H | 1.913 | 1 | 0.0169 | 0.0170 | 0.0174 | 0.0180 | 0.0197 | 0.0221 | 44% |
| Mg–H | 1.915 | 1 | 0.0155 | 0.0156 | 0.0160 | 0.0166 | 0.0179 | 0.0199 | 43% |
| Mg–H | 1.923 | 1 | 0.0156 | 0.0157 | 0.0162 | 0.0169 | 0.0185 | 0.0206 | 51% |
| Mg–H | 1.926 | 1 | 0.0158 | 0.0158 | 0.0162 | 0.0168 | 0.0182 | 0.0202 | 33% |
| Mg–H | 1.927 | 1 | 0.0161 | 0.0162 | 0.0165 | 0.0171 | 0.0186 | 0.0207 | 33% |
| Mg–H | 1.929 | 1 | 0.0170 | 0.0170 | 0.0174 | 0.0180 | 0.0197 | 0.0221 | 46% |
| Mg–H | 1.940 | 1 | 0.0167 | 0.0168 | 0.0172 | 0.0180 | 0.0198 | 0.0223 | 42% |
| Mg–H | 1.946 | 1 | 0.0169 | 0.0170 | 0.0176 | 0.0184 | 0.0204 | 0.0230 | 49% |
| Mg–H | 1.948 | 1 | 0.0179 | 0.0180 | 0.0186 | 0.0198 | 0.0223 | 0.0256 | 48% |
| Mg–H | 1.967 | 1 | 0.0176 | 0.0178 | 0.0186 | 0.0198 | 0.0224 | 0.0256 | 39% |
| Mg–H | 1.977 | 1 | 0.0186 | 0.0188 | 0.0193 | 0.0203 | 0.0227 | 0.0260 | 37% |
| Mg–H | 1.980 | 1 | 0.0176 | 0.0180 | 0.0193 | 0.0210 | 0.0243 | 0.0282 | 54% |
| Mg–H | 1.987 | 1 | 0.0195 | 0.0198 | 0.0207 | 0.0221 | 0.0254 | 0.0295 | 40% |
| Mg–H | 1.992 | 1 | 0.0187 | 0.0189 | 0.0197 | 0.0209 | 0.0236 | 0.0272 | 37% |
| Mg–H | 1.992 | 1 | 0.0208 | 0.0214 | 0.0229 | 0.0251 | 0.0295 | 0.0350 | 50% |
| Mg–H | 1.993 | 1 | 0.0187 | 0.0188 | 0.0196 | 0.0207 | 0.0234 | 0.0270 | 36% |
| Mg–H | 2.005 | 1 | 0.0199 | 0.0201 | 0.0209 | 0.0224 | 0.0257 | 0.0300 | 38% |
| Mg–H | 2.013 | 1 | 0.0208 | 0.0216 | 0.0235 | 0.0262 | 0.0313 | 0.0374 | 45% |
| Mg–H | 2.023 | 1 | 0.0204 | 0.0209 | 0.0224 | 0.0246 | 0.0290 | 0.0344 | 34% |
| Mg–H | 2.024 | 1 | 0.0220 | 0.0226 | 0.0241 | 0.0266 | 0.0316 | 0.0377 | 40% |
| Mg–H | 2.025 | 1 | 0.0209 | 0.0212 | 0.0222 | 0.0239 | 0.0276 | 0.0323 | 34% |
| Mg–H | 2.069 | 1 | 0.0211 | 0.0215 | 0.0229 | 0.0251 | 0.0296 | 0.0351 | 23% |
| Mg–H | 2.095 | 1 | 0.0226 | 0.0234 | 0.0258 | 0.0292 | 0.0356 | 0.0430 | 21% |
| Mg–H | 2.102 | 1 | 0.0239 | 0.0245 | 0.0265 | 0.0296 | 0.0358 | 0.0432 | 22% |
| Mg–H | 2.118 | 1 | 0.0224 | 0.0230 | 0.0252 | 0.0283 | 0.0342 | 0.0412 | 21% |
| Mg–H | 2.152 | 1 | 0.0233 | 0.0241 | 0.0266 | 0.0302 | 0.0369 | 0.0447 | 17% |
| Mg–H | 2.169 | 1 | 0.0287 | 0.0313 | 0.0383 | 0.0472 | 0.0623 | 0.0785 | 7% |
| Mg–H | 2.234 | 1 | 0.0396 | 0.0498 | 0.0710 | 0.0951 | 0.1335 | 0.1732 | −27% |
| Mg–H | 2.241 | 1 | 0.0254 | 0.0280 | 0.0342 | 0.0418 | 0.0545 | 0.0683 | 3% |
| Mg–H | 2.320 | 1 | 0.0356 | 0.0409 | 0.0534 | 0.0684 | 0.0933 | 0.1196 | −16% |
| H–S | 2.878 | 1 | 0.0169 | 0.0173 | 0.0186 | 0.0204 | 0.0237 | 0.0276 | 36% |
| H–S | 3.017 | 1 | 0.0190 | 0.0199 | 0.0228 | 0.0265 | 0.0331 | 0.0402 | 21% |
| H–S | 3.055 | 1 | 0.0172 | 0.0179 | 0.0200 | 0.0225 | 0.0269 | 0.0319 | 24% |
| H–S | 3.104 | 1 | 0.0181 | 0.0184 | 0.0195 | 0.0211 | 0.0242 | 0.0281 | 22% |
| H–S | 3.116 | 1 | 0.0247 | 0.0253 | 0.0280 | 0.0321 | 0.0400 | 0.0489 | 20% |
| H–S | 3.120 | 1 | 0.0176 | 0.0180 | 0.0190 | 0.0205 | 0.0234 | 0.0270 | 23% |
| H–S | 3.135 | 1 | 0.0181 | 0.0185 | 0.0197 | 0.0213 | 0.0245 | 0.0285 | 20% |
| H–S | 3.139 | 1 | 0.0187 | 0.0192 | 0.0206 | 0.0225 | 0.0262 | 0.0307 | 20% |
| H–S | 3.156 | 1 | 0.0185 | 0.0189 | 0.0202 | 0.0219 | 0.0254 | 0.0297 | 32% |
| H–S | 3.163 | 1 | 0.0193 | 0.0201 | 0.0222 | 0.0247 | 0.0294 | 0.0350 | 18% |
| H–S | 3.171 | 1 | 0.0184 | 0.0188 | 0.0199 | 0.0215 | 0.0247 | 0.0287 | 23% |
| H–S | 3.179 | 1 | 0.0192 | 0.0195 | 0.0206 | 0.0222 | 0.0256 | 0.0299 | 23% |
| H–S | 3.180 | 1 | 0.0197 | 0.0200 | 0.0210 | 0.0227 | 0.0263 | 0.0307 | 25% |
| H–S | 3.188 | 1 | 0.0182 | 0.0187 | 0.0205 | 0.0228 | 0.0269 | 0.0317 | 18% |
| H–S | 3.192 | 1 | 0.0190 | 0.0194 | 0.0207 | 0.0225 | 0.0262 | 0.0306 | 19% |
| H–S | 3.196 | 1 | 0.0190 | 0.0193 | 0.0204 | 0.0220 | 0.0253 | 0.0295 | 23% |
| H–S | 3.196 | 1 | 0.0182 | 0.0187 | 0.0203 | 0.0225 | 0.0264 | 0.0311 | 17% |
| H–S | 3.211 | 1 | 0.0183 | 0.0188 | 0.0202 | 0.0221 | 0.0257 | 0.0301 | 17% |
| H–S | 3.212 | 1 | 0.0195 | 0.0198 | 0.0208 | 0.0224 | 0.0258 | 0.0301 | 24% |
| H–S | 3.221 | 1 | 0.0181 | 0.0186 | 0.0202 | 0.0223 | 0.0263 | 0.0310 | 20% |
| H–S | 3.223 | 1 | 0.0187 | 0.0190 | 0.0202 | 0.0218 | 0.0252 | 0.0294 | 23% |
| H–S | 3.226 | 1 | 0.0190 | 0.0193 | 0.0205 | 0.0223 | 0.0258 | 0.0301 | 21% |
| H–S | 3.228 | 1 | 0.0181 | 0.0185 | 0.0198 | 0.0214 | 0.0248 | 0.0289 | 23% |
| H–S | 3.233 | 1 | 0.0197 | 0.0200 | 0.0212 | 0.0229 | 0.0267 | 0.0312 | 22% |
| H–S | 3.234 | 1 | 0.0192 | 0.0196 | 0.0208 | 0.0226 | 0.0262 | 0.0307 | 24% |
| H–S | 3.237 | 1 | 0.0188 | 0.0192 | 0.0205 | 0.0223 | 0.0259 | 0.0303 | 20% |
| H–S | 3.237 | 1 | 0.0186 | 0.0192 | 0.0209 | 0.0230 | 0.0271 | 0.0319 | 17% |
| H–S | 3.242 | 1 | 0.0185 | 0.0189 | 0.0204 | 0.0224 | 0.0262 | 0.0308 | 17% |
| H–S | 3.268 | 1 | 0.0238 | 0.0243 | 0.0261 | 0.0291 | 0.0350 | 0.0421 | 20% |
| H–S | 3.274 | 1 | 0.0194 | 0.0199 | 0.0213 | 0.0232 | 0.0271 | 0.0319 | 23% |
| H–S | 3.279 | 1 | 0.0198 | 0.0203 | 0.0217 | 0.0237 | 0.0278 | 0.0327 | 24% |
| H–S | 3.293 | 1 | 0.0198 | 0.0201 | 0.0215 | 0.0235 | 0.0274 | 0.0322 | 22% |
| H–S | 3.295 | 1 | 0.0226 | 0.0230 | 0.0244 | 0.0268 | 0.0318 | 0.0379 | 20% |
| H–S | 3.303 | 1 | 0.0227 | 0.0233 | 0.0251 | 0.0278 | 0.0332 | 0.0398 | 22% |
| H–S | 3.320 | 1 | 0.0187 | 0.0194 | 0.0217 | 0.0244 | 0.0293 | 0.0350 | 19% |
| H–S | 3.324 | 1 | 0.0229 | 0.0235 | 0.0254 | 0.0282 | 0.0339 | 0.0407 | 17% |
| H–S | 3.350 | 1 | 0.0213 | 0.0217 | 0.0232 | 0.0255 | 0.0302 | 0.0358 | 18% |
| H–S | 3.372 | 1 | 0.0189 | 0.0197 | 0.0219 | 0.0246 | 0.0295 | 0.0352 | 16% |
| H–S | 3.464 | 1 | 0.0215 | 0.0234 | 0.0279 | 0.0334 | 0.0427 | 0.0528 | 2% |
| H–S | 3.543 | 1 | 0.0209 | 0.0221 | 0.0251 | 0.0290 | 0.0359 | 0.0435 | 14% |
| H–S | 3.591 | 1 | 0.0197 | 0.0203 | 0.0223 | 0.0250 | 0.0298 | 0.0355 | 14% |
| H–S | 3.600 | 1 | 0.0234 | 0.0244 | 0.0273 | 0.0314 | 0.0389 | 0.0474 | 14% |
| H–S | 3.695 | 1 | 0.0241 | 0.0256 | 0.0292 | 0.0338 | 0.0423 | 0.0518 | 12% |
| H–S | 3.854 | 1 | 0.0251 | 0.0261 | 0.0293 | 0.0337 | 0.0420 | 0.0515 | 11% |
| Ca–H | 2.119 | 1 | 0.0132 | 0.0133 | 0.0137 | 0.0143 | 0.0155 | 0.0171 | 40% |
| Ca–H | 2.146 | 1 | 0.0138 | 0.0139 | 0.0144 | 0.0151 | 0.0166 | 0.0184 | 38% |
| Ca–H | 2.189 | 1 | 0.0158 | 0.0159 | 0.0161 | 0.0166 | 0.0179 | 0.0198 | 35% |
| Ca–H | 2.202 | 1 | 0.0162 | 0.0163 | 0.0167 | 0.0173 | 0.0188 | 0.0210 | 35% |
| Ca–H | 2.215 | 1 | 0.0166 | 0.0168 | 0.0173 | 0.0182 | 0.0201 | 0.0228 | 37% |
| Ca–H | 2.215 | 1 | 0.0168 | 0.0169 | 0.0175 | 0.0183 | 0.0203 | 0.0229 | 35% |
| Ca–H | 2.219 | 1 | 0.0170 | 0.0171 | 0.0176 | 0.0185 | 0.0206 | 0.0234 | 35% |
| Ca–H | 2.222 | 1 | 0.0171 | 0.0172 | 0.0176 | 0.0184 | 0.0202 | 0.0228 | 36% |
| Ca–H | 2.228 | 1 | 0.0167 | 0.0168 | 0.0173 | 0.0181 | 0.0199 | 0.0224 | 34% |
| Ca–H | 2.235 | 1 | 0.0171 | 0.0172 | 0.0177 | 0.0185 | 0.0205 | 0.0231 | 32% |
| Ca–H | 2.237 | 1 | 0.0170 | 0.0171 | 0.0175 | 0.0182 | 0.0201 | 0.0227 | 36% |
| Ca–H | 2.239 | 1 | 0.0176 | 0.0178 | 0.0186 | 0.0199 | 0.0226 | 0.0260 | 32% |
| Ca–H | 2.239 | 1 | 0.0174 | 0.0176 | 0.0180 | 0.0188 | 0.0207 | 0.0234 | 33% |
| Ca–H | 2.242 | 1 | 0.0157 | 0.0159 | 0.0166 | 0.0174 | 0.0193 | 0.0218 | 33% |
| Ca–H | 2.251 | 1 | 0.0174 | 0.0175 | 0.0180 | 0.0189 | 0.0210 | 0.0238 | 31% |
| Ca–H | 2.254 | 1 | 0.0175 | 0.0177 | 0.0182 | 0.0191 | 0.0213 | 0.0243 | 34% |
| Ca–H | 2.262 | 1 | 0.0181 | 0.0182 | 0.0188 | 0.0198 | 0.0223 | 0.0255 | 32% |
| Ca–H | 2.265 | 1 | 0.0170 | 0.0173 | 0.0184 | 0.0199 | 0.0228 | 0.0264 | 34% |
| Ca–H | 2.265 | 1 | 0.0178 | 0.0180 | 0.0187 | 0.0197 | 0.0221 | 0.0252 | 29% |
| Ca–H | 2.266 | 1 | 0.0176 | 0.0177 | 0.0184 | 0.0194 | 0.0218 | 0.0248 | 30% |
| Ca–H | 2.266 | 1 | 0.0176 | 0.0177 | 0.0183 | 0.0192 | 0.0215 | 0.0244 | 29% |
| Ca–H | 2.268 | 1 | 0.0176 | 0.0178 | 0.0185 | 0.0196 | 0.0221 | 0.0253 | 30% |
| Ca–H | 2.275 | 1 | 0.0176 | 0.0179 | 0.0188 | 0.0200 | 0.0226 | 0.0259 | 30% |
| Ca–H | 2.276 | 1 | 0.0189 | 0.0190 | 0.0197 | 0.0208 | 0.0235 | 0.0270 | 34% |
| Ca–H | 2.276 | 1 | 0.0163 | 0.0167 | 0.0177 | 0.0190 | 0.0216 | 0.0248 | 31% |
| Ca–H | 2.284 | 1 | 0.0177 | 0.0179 | 0.0186 | 0.0196 | 0.0220 | 0.0251 | 28% |
| Ca–H | 2.285 | 1 | 0.0180 | 0.0182 | 0.0188 | 0.0199 | 0.0223 | 0.0255 | 30% |
| Ca–H | 2.287 | 1 | 0.0179 | 0.0181 | 0.0187 | 0.0197 | 0.0221 | 0.0253 | 28% |
| Ca–H | 2.289 | 1 | 0.0187 | 0.0189 | 0.0196 | 0.0208 | 0.0234 | 0.0270 | 27% |
| Ca–H | 2.290 | 1 | 0.0183 | 0.0185 | 0.0192 | 0.0203 | 0.0228 | 0.0261 | 29% |
| Ca–H | 2.292 | 1 | 0.0200 | 0.0202 | 0.0211 | 0.0225 | 0.0259 | 0.0301 | 33% |
| Ca–H | 2.293 | 1 | 0.0183 | 0.0184 | 0.0190 | 0.0200 | 0.0224 | 0.0255 | 32% |
| Ca–H | 2.303 | 1 | 0.0182 | 0.0185 | 0.0197 | 0.0213 | 0.0246 | 0.0286 | 33% |
| Ca–H | 2.308 | 1 | 0.0191 | 0.0194 | 0.0204 | 0.0219 | 0.0252 | 0.0293 | 27% |
| Ca–H | 2.308 | 1 | 0.0196 | 0.0199 | 0.0209 | 0.0225 | 0.0259 | 0.0302 | 39% |
| Ca–H | 2.319 | 1 | 0.0194 | 0.0197 | 0.0208 | 0.0225 | 0.0260 | 0.0304 | 28% |
| Ca–H | 2.319 | 1 | 0.0190 | 0.0192 | 0.0201 | 0.0215 | 0.0245 | 0.0284 | 27% |
| Ca–H | 2.323 | 1 | 0.0188 | 0.0191 | 0.0202 | 0.0217 | 0.0250 | 0.0291 | 27% |
| Ca–H | 2.329 | 1 | 0.0190 | 0.0193 | 0.0202 | 0.0215 | 0.0246 | 0.0285 | 26% |
| Ca–H | 2.338 | 1 | 0.0197 | 0.0201 | 0.0215 | 0.0234 | 0.0272 | 0.0320 | 30% |
| Ca–H | 2.344 | 1 | 0.0208 | 0.0211 | 0.0223 | 0.0242 | 0.0282 | 0.0333 | 25% |
| Ca–H | 2.353 | 1 | 0.0220 | 0.0222 | 0.0233 | 0.0251 | 0.0294 | 0.0347 | 24% |
| Ca–H | 2.360 | 1 | 0.0216 | 0.0221 | 0.0239 | 0.0267 | 0.0320 | 0.0383 | 25% |
| Ca–H | 2.362 | 1 | 0.0225 | 0.0228 | 0.0242 | 0.0266 | 0.0315 | 0.0375 | 21% |
| Ca–H | 2.363 | 1 | 0.0213 | 0.0216 | 0.0227 | 0.0246 | 0.0287 | 0.0338 | 23% |
| Ca–H | 2.364 | 1 | 0.0204 | 0.0208 | 0.0220 | 0.0240 | 0.0280 | 0.0329 | 23% |
| Ca–H | 2.364 | 1 | 0.0222 | 0.0226 | 0.0241 | 0.0264 | 0.0314 | 0.0374 | 22% |
| Ca–H | 2.370 | 1 | 0.0203 | 0.0207 | 0.0220 | 0.0240 | 0.0280 | 0.0330 | 21% |
| Ca–H | 2.370 | 1 | 0.0212 | 0.0215 | 0.0227 | 0.0246 | 0.0288 | 0.0339 | 22% |
| Ca–H | 2.371 | 1 | 0.0187 | 0.0191 | 0.0204 | 0.0221 | 0.0257 | 0.0301 | 21% |
| Ca–H | 2.374 | 1 | 0.0222 | 0.0225 | 0.0236 | 0.0255 | 0.0299 | 0.0354 | 21% |
| Ca–H | 2.375 | 1 | 0.0201 | 0.0204 | 0.0217 | 0.0236 | 0.0274 | 0.0322 | 23% |
| Ca–H | 2.380 | 1 | 0.0199 | 0.0204 | 0.0219 | 0.0239 | 0.0281 | 0.0332 | 19% |
| Ca–H | 2.382 | 1 | 0.0221 | 0.0224 | 0.0238 | 0.0260 | 0.0307 | 0.0365 | 22% |
| Ca–H | 2.383 | 1 | 0.0223 | 0.0226 | 0.0240 | 0.0262 | 0.0310 | 0.0369 | 20% |
| Ca–H | 2.388 | 1 | 0.0221 | 0.0225 | 0.0239 | 0.0262 | 0.0311 | 0.0370 | 18% |
| Ca–H | 2.395 | 1 | 0.0190 | 0.0196 | 0.0214 | 0.0238 | 0.0283 | 0.0336 | 21% |
| Ca–H | 2.400 | 1 | 0.0224 | 0.0230 | 0.0250 | 0.0279 | 0.0338 | 0.0406 | 20% |
| Ca–H | 2.400 | 1 | 0.0199 | 0.0204 | 0.0220 | 0.0242 | 0.0285 | 0.0337 | 20% |
| Ca–H | 2.406 | 1 | 0.0235 | 0.0239 | 0.0256 | 0.0284 | 0.0341 | 0.0409 | 23% |
| Ca–H | 2.435 | 1 | 0.0225 | 0.0232 | 0.0256 | 0.0289 | 0.0353 | 0.0427 | 15% |
| Ca–H | 2.437 | 1 | 0.0251 | 0.0261 | 0.0293 | 0.0338 | 0.0422 | 0.0517 | 13% |
| Ca–H | 2.438 | 1 | 0.0214 | 0.0220 | 0.0237 | 0.0263 | 0.0314 | 0.0374 | 16% |
| Ca–H | 2.445 | 1 | 0.0265 | 0.0271 | 0.0294 | 0.0332 | 0.0408 | 0.0498 | 14% |
| Ca–H | 2.449 | 1 | 0.0223 | 0.0230 | 0.0254 | 0.0287 | 0.0350 | 0.0423 | 14% |
| Ca–H | 2.457 | 1 | 0.0218 | 0.0232 | 0.0267 | 0.0312 | 0.0391 | 0.0480 | 11% |
| Ca–H | 2.487 | 1 | 0.0217 | 0.0222 | 0.0240 | 0.0267 | 0.0320 | 0.0383 | 14% |
| Ca–H | 2.521 | 1 | 0.0234 | 0.0241 | 0.0266 | 0.0301 | 0.0368 | 0.0446 | 12% |
| Ca–H | 2.537 | 1 | 0.0236 | 0.0249 | 0.0285 | 0.0332 | 0.0416 | 0.0510 | 7% |
| Ca–H | 2.605 | 1 | 0.0217 | 0.0231 | 0.0268 | 0.0313 | 0.0393 | 0.0482 | 5% |
| Mg–S | 2.542 | 1 | 0.0043 | 0.0046 | 0.0060 | 0.0079 | 0.0110 | 0.0143 | 48% |
| Mg–S | 2.548 | 1 | 0.0047 | 0.0052 | 0.0070 | 0.0094 | 0.0133 | 0.0173 | 51% |
| Mg–S | 2.562 | 1 | 0.0046 | 0.0050 | 0.0065 | 0.0087 | 0.0123 | 0.0160 | 46% |
| Mg–S | 2.590 | 1 | 0.0047 | 0.0051 | 0.0068 | 0.0091 | 0.0128 | 0.0167 | 43% |
| Mg–S | 2.595 | 1 | 0.0048 | 0.0052 | 0.0070 | 0.0094 | 0.0133 | 0.0173 | 41% |
| Mg–S | 2.597 | 1 | 0.0052 | 0.0058 | 0.0082 | 0.0111 | 0.0159 | 0.0208 | 40% |
| Mg–S | 2.601 | 1 | 0.0048 | 0.0053 | 0.0071 | 0.0096 | 0.0136 | 0.0177 | 41% |
| Mg–S | 2.624 | 1 | 0.0052 | 0.0058 | 0.0081 | 0.0111 | 0.0158 | 0.0207 | 36% |
| Mg–S | 2.625 | 1 | 0.0054 | 0.0060 | 0.0084 | 0.0115 | 0.0164 | 0.0215 | 37% |
| Mg–S | 2.649 | 1 | 0.0060 | 0.0071 | 0.0107 | 0.0148 | 0.0215 | 0.0282 | 31% |
| Mg–S | 2.718 | 1 | 0.0074 | 0.0098 | 0.0157 | 0.0224 | 0.0328 | 0.0434 | 22% |
| Mg–S | 2.977 | 1 | 0.0104 | 0.0177 | 0.0315 | 0.0461 | 0.0683 | 0.0907 | −22% |
| Ca–S | 2.801 | 1 | 0.0038 | 0.0042 | 0.0057 | 0.0077 | 0.0110 | 0.0144 | 50% |
| Ca–S | 2.898 | 1 | 0.0044 | 0.0050 | 0.0073 | 0.0100 | 0.0145 | 0.0190 | 37% |
| Ca–S | 2.904 | 1 | 0.0044 | 0.0051 | 0.0073 | 0.0101 | 0.0145 | 0.0190 | 34% |
| Ca–S | 2.908 | 1 | 0.0044 | 0.0050 | 0.0072 | 0.0100 | 0.0143 | 0.0188 | 34% |
| Ca–S | 2.909 | 1 | 0.0045 | 0.0051 | 0.0074 | 0.0102 | 0.0147 | 0.0193 | 36% |
| Ca–S | 2.914 | 1 | 0.0044 | 0.0049 | 0.0071 | 0.0098 | 0.0140 | 0.0184 | 35% |
| Ca–S | 2.926 | 1 | 0.0047 | 0.0055 | 0.0081 | 0.0113 | 0.0163 | 0.0214 | 32% |
| Ca–S | 2.936 | 1 | 0.0046 | 0.0054 | 0.0080 | 0.0111 | 0.0160 | 0.0210 | 31% |
| Ca–S | 2.950 | 1 | 0.0048 | 0.0058 | 0.0088 | 0.0124 | 0.0179 | 0.0236 | 29% |
| Ca–S | 2.956 | 1 | 0.0048 | 0.0057 | 0.0085 | 0.0118 | 0.0171 | 0.0226 | 30% |
| Ca–S | 2.983 | 1 | 0.0051 | 0.0060 | 0.0092 | 0.0128 | 0.0187 | 0.0246 | 28% |
| Ca–S | 2.992 | 1 | 0.0053 | 0.0065 | 0.0101 | 0.0142 | 0.0207 | 0.0273 | 26% |
| Ca–S | 2.998 | 1 | 0.0050 | 0.0059 | 0.0088 | 0.0123 | 0.0179 | 0.0236 | 26% |
| Ca–S | 3.006 | 1 | 0.0051 | 0.0061 | 0.0093 | 0.0130 | 0.0189 | 0.0249 | 23% |
| Ca–S | 3.025 | 1 | 0.0057 | 0.0074 | 0.0117 | 0.0167 | 0.0244 | 0.0323 | 23% |
| Ca–S | 3.029 | 1 | 0.0053 | 0.0064 | 0.0100 | 0.0140 | 0.0204 | 0.0270 | 21% |

Where a shell is narrow, a measurement sees its thermal σ² and the static variance of its lengths added together. By kind, and split at any gap of over 0.2 Å, these are:

| Pair | Contacts in the primitive cell | Mean length (Å) | Static variance (Å²) | Thermal σ² at 20 K (Å²) | At 300 K | Range of lengths (Å) | Range of σ² at 300 K |
| --- | --- | --- | --- | --- | --- | --- | --- |
| Mg–H | 37 | 1.998 | 0.0133 | 0.0196 | 0.0253 | 1.784 to 2.320 | 0.0127 to 0.0951 |
| H–S | 44 | 3.262 | 0.0304 | 0.0198 | 0.0245 | 2.878 to 3.854 | 0.0204 to 0.0338 |
| Ca–H | 70 | 2.325 | 0.0083 | 0.0194 | 0.0227 | 2.119 to 2.605 | 0.0143 to 0.0338 |
| Mg–S from 2.54 Å | 11 | 2.605 | 0.0023 | 0.0052 | 0.0113 | 2.542 to 2.718 | 0.0079 to 0.0224 |
| Mg–S from 2.98 Å | 1 | 2.977 | 0.0000 | 0.0104 | 0.0461 | 2.977 to 2.977 | 0.0461 to 0.0461 |
| Ca–S | 16 | 2.946 | 0.0033 | 0.0048 | 0.0117 | 2.801 to 3.029 | 0.0077 to 0.0167 |

#### Pair distribution

Every pair within 13.5 Å adds a Gaussian of variance σ² at its distance. With ρᵢⱼ(r) the pairs of two elements per Å and per atom, each counted from both of its atoms, ρ the atoms per Å³ and w an element's weight, G(r) = Σ wᵢ·wⱼ·ρᵢⱼ(r)/(⟨w⟩²·r) − 4πr·ρ. Here ρ = 1/11.959. For X-rays w is taken as the atomic number. At 300 K, in 1/Å²:

| r (Å) | X-rays |
| --- | --- |
| 1.20 | −1.26 |
| 1.30 | −1.37 |
| 1.40 | −1.47 |
| 1.50 | −1.57 |
| 1.60 | −1.65 |
| 1.70 | −1.68 |
| 1.80 | −1.65 |
| 1.90 | −1.62 |
| 2.00 | −1.60 |
| 2.10 | −1.51 |
| 2.20 | −1.36 |
| 2.30 | −1.35 |
| 2.40 | −1.30 |
| 2.50 | −0.68 |
| 2.60 | −0.41 |
| 2.70 | −0.94 |
| 2.80 | −0.30 |
| 2.90 | 1.17 |
| 3.00 | 1.19 |
| 3.10 | 0.43 |
| 3.20 | 0.48 |
| 3.30 | 0.32 |
| 3.40 | 0.59 |
| 3.50 | 3.19 |
| 3.60 | 6.06 |
| 3.70 | 5.47 |
| 3.80 | 3.46 |
| 3.90 | 2.29 |
| 4.00 | 0.72 |
| 4.10 | −0.98 |
| 4.20 | −2.06 |
| 4.30 | −2.49 |
| 4.40 | −2.60 |
| 4.50 | −2.67 |
| 4.60 | −2.48 |
| 4.70 | −2.03 |
| 4.80 | −1.71 |
| 4.90 | −1.67 |
| 5.00 | −1.41 |
| 5.10 | −0.84 |
| 5.20 | −0.45 |
| 5.30 | 0.00 |
| 5.40 | 0.21 |
| 5.50 | −0.04 |
| 5.60 | −0.22 |
| 5.70 | −0.01 |
| 5.80 | 0.57 |
| 5.90 | 0.93 |
| 6.00 | 0.64 |
| 6.10 | 0.64 |
| 6.20 | 1.78 |
| 6.30 | 3.21 |
| 6.40 | 3.58 |
| 6.50 | 2.64 |
| 6.60 | 0.84 |
| 6.70 | −0.73 |
| 6.80 | −1.58 |
| 6.90 | −2.09 |
| 7.00 | −2.12 |
| 7.10 | −0.93 |
| 7.20 | 0.88 |
| 7.30 | 1.20 |
| 7.40 | 0.30 |
| 7.50 | −0.52 |
| 7.60 | −1.62 |
| 7.70 | −2.47 |
| 7.80 | −2.13 |
| 7.90 | −1.19 |
| 8.00 | −0.70 |

#### Kinetic energies and isotopes

An atom's kinetic energy K is half of its share of every mode's energy, and its mean force constant is its mass times its mean square angular frequency. K exceeds the classical 3kT/2 by an amount that, when hot, goes as the force constant over the mass, so among one element's sites the stiffest draws the heavy isotopes most. Modes too soft to count elsewhere are given their classical energy here. For a nominal isotope one unit heavier than the element's mean mass m, whether or not it has one, ln β = (K/kT − 3/2)/(m + 1), to first order in the mass. For the first site below at 300 K that is (93.839/25.852 − 1.5)/(1.01 + 1) = 1060.69×10⁻³. Between two phases at equilibrium the difference of their 1000 ln β is the vibrational part of the fractionation, per thousand. In the heaviest elements the nucleus's size matters more.

| Element | Atoms | Nearest neighbour (Å) | K at 20 K (meV) | K at 300 K | K at 600 K | Force constant (N/m) | 1000 ln β at 300 K | At 600 K |
| --- | --- | --- | --- | --- | --- | --- | --- | --- |
| H | 1 | 2.013 | 91.652 | 93.839 | 111.492 | 60 | 1060.69 | 326.87 |
| H | 1 | 1.977 | 91.024 | 93.247 | 111.095 | 59 | 1049.28 | 323.05 |
| H | 1 | 2.095 | 81.425 | 84.587 | 105.065 | 48 | 882.46 | 264.96 |
| H | 1 | 1.902 | 92.214 | 94.319 | 111.901 | 61 | 1069.92 | 330.81 |
| H | 1 | 1.926 | 96.704 | 98.344 | 114.595 | 65 | 1147.46 | 356.76 |
| H | 1 | 1.784 | 96.621 | 100.590 | 118.127 | 75 | 1190.74 | 390.78 |
| H | 1 | 1.940 | 79.495 | 84.181 | 105.463 | 49 | 874.64 | 268.80 |
| H | 1 | 1.889 | 91.910 | 94.716 | 112.724 | 63 | 1077.58 | 338.74 |
| H | 1 | 2.024 | 83.297 | 86.279 | 106.252 | 50 | 915.06 | 276.40 |
| H | 1 | 1.913 | 86.580 | 90.433 | 109.814 | 57 | 995.07 | 310.70 |
| H | 1 | 1.923 | 96.245 | 98.402 | 115.077 | 67 | 1148.58 | 361.40 |
| H | 1 | 1.888 | 92.890 | 94.979 | 112.431 | 62 | 1082.65 | 335.92 |
| H | 1 | 2.189 | 97.640 | 99.222 | 115.224 | 67 | 1164.38 | 362.82 |
| H | 1 | 1.929 | 82.869 | 86.107 | 106.278 | 50 | 911.74 | 276.65 |
| H | 1 | 1.886 | 93.353 | 96.203 | 113.838 | 65 | 1106.23 | 349.47 |
| H | 1 | 1.899 | 92.214 | 94.758 | 112.625 | 63 | 1078.38 | 337.78 |
| H | 1 | 1.915 | 87.747 | 90.616 | 109.508 | 56 | 998.59 | 307.76 |
| H | 1 | 1.927 | 92.710 | 94.663 | 111.990 | 61 | 1076.55 | 331.67 |
| H | 1 | 1.992 | 92.049 | 94.179 | 111.775 | 60 | 1067.24 | 329.59 |
| H | 1 | 1.819 | 93.339 | 97.157 | 115.580 | 70 | 1124.59 | 366.24 |
| H | 1 | 1.992 | 81.435 | 84.629 | 105.100 | 48 | 883.26 | 265.30 |
| H | 1 | 1.948 | 84.377 | 87.718 | 107.675 | 53 | 942.76 | 290.10 |
| H | 1 | 2.202 | 98.124 | 99.612 | 115.431 | 67 | 1171.90 | 364.80 |
| H | 1 | 1.987 | 82.234 | 85.332 | 105.614 | 49 | 896.81 | 270.25 |
| H | 1 | 1.946 | 95.204 | 96.984 | 113.618 | 64 | 1121.27 | 347.35 |
| H | 1 | 2.025 | 82.720 | 85.884 | 105.957 | 49 | 907.44 | 273.56 |
| H | 1 | 1.967 | 98.079 | 99.625 | 115.502 | 67 | 1172.15 | 365.49 |
| H | 1 | 1.993 | 85.985 | 88.927 | 108.247 | 54 | 966.07 | 295.61 |
| Mg | 1 | 1.913 | 22.806 | 44.293 | 80.530 | 119 | 8.43 | 2.27 |
| Mg | 1 | 1.784 | 20.298 | 43.757 | 80.315 | 112 | 7.61 | 2.11 |
| Mg | 1 | 1.902 | 24.040 | 44.222 | 80.417 | 113 | 8.32 | 2.19 |
| Mg | 1 | 1.889 | 21.370 | 43.754 | 80.251 | 108 | 7.61 | 2.06 |
| Mg | 1 | 1.819 | 22.965 | 44.494 | 80.702 | 127 | 8.74 | 2.40 |
| Mg | 1 | 1.888 | 23.210 | 43.937 | 80.277 | 108 | 7.89 | 2.08 |
| Mg | 1 | 1.967 | 19.220 | 42.528 | 79.523 | 77 | 5.73 | 1.50 |
| Mg | 1 | 1.946 | 17.212 | 42.182 | 79.371 | 72 | 5.20 | 1.39 |
| S | 1 | 2.542 | 20.278 | 42.720 | 79.596 | 105 | 4.61 | 1.19 |
| S | 1 | 2.590 | 20.637 | 42.727 | 79.594 | 105 | 4.62 | 1.19 |
| S | 1 | 2.562 | 19.299 | 42.283 | 79.365 | 93 | 4.10 | 1.06 |
| S | 1 | 2.601 | 20.322 | 42.609 | 79.532 | 102 | 4.48 | 1.16 |
| Ca | 1 | 2.251 | 18.863 | 42.222 | 79.346 | 116 | 3.24 | 0.84 |
| Ca | 1 | 2.119 | 18.577 | 42.374 | 79.471 | 126 | 3.39 | 0.90 |
| Ca | 1 | 2.219 | 17.578 | 41.842 | 79.153 | 103 | 2.89 | 0.75 |
| Ca | 1 | 2.239 | 18.337 | 42.130 | 79.308 | 114 | 3.16 | 0.83 |
| Ca | 1 | 2.202 | 18.335 | 42.244 | 79.382 | 119 | 3.26 | 0.86 |
| Ca | 1 | 2.228 | 19.408 | 42.468 | 79.480 | 125 | 3.47 | 0.91 |
| Ca | 1 | 2.239 | 17.688 | 41.868 | 79.164 | 104 | 2.91 | 0.76 |
| Ca | 1 | 2.254 | 17.702 | 41.965 | 79.221 | 108 | 3.00 | 0.78 |
| Ca | 1 | 2.262 | 17.621 | 41.917 | 79.192 | 106 | 2.96 | 0.77 |
| Ca | 1 | 2.215 | 18.242 | 42.197 | 79.358 | 117 | 3.22 | 0.85 |

### Limits

As a test, six supercells were drawn from the harmonic phonons' own distribution of displacements, with zero-point motion. This is the rms force that the harmonic constants miss in them, as a share of the whole, at the first of 100, 300 and 600 K where it passes 40%. The test's supercell is smaller than the phonons', and has harmonic constants of its own. A large share need not shift an element's mean frequency much.

| T (K) | All atoms of ordering F3-1 | H | Mg | S | Ca |
| --- | --- | --- | --- | --- | --- |
| 100 | 34% | 30% | 45% | 16% | 37% |
| 600 | 42% | 40% | 50% | 36% | 39% |

| T (K) | All atoms of ordering F3-5 | H | Mg | S | Ca |
| --- | --- | --- | --- | --- | --- |
| 100 | 35% | 31% | 47% | 17% | 36% |
| 300 | 42% | 39% | 57% | 27% | 37% |

The motion is harmonic, so the peaks are symmetric. These values have no error bar of their own. In ordering F3-1 42% of the rms force at 600 K isn't harmonic, so its values at that temperature and above are rough. For Mg in ordering F3-1 45% of the rms force isn't harmonic at 100 K, so that element's motion is rough from there. In ordering F3-5 42% of the rms force at 300 K isn't harmonic, so its values at that temperature and above are rough. For Mg in ordering F3-5 47% of the rms force isn't harmonic at 100 K, so that element's motion is rough from there. No separate long-range electric term is added to the phonons, so the splitting of longitudinal from transverse optical modes is missing at Γ and rough near it. A shell ends at the widest gap in its distances that begins within 1.35 times the shortest. For loose contacts a small change of structure can move that end far, so their counts and means can't be compared between polymorphs. The H–S contacts stop at 3.712 Å, and the next is at 3.955 Å. No G(r) is given for neutrons, since the mean scattering length that divides it is near zero or isn't tabulated. Hydrogen's ln β is rough, since it is first order in a mass that doubles.

## Optical properties of Ca5Mg4H14S2 in polymorph F3

Values are weighted means over 2 orderings of this polymorph, ordering F3-1 (P1) (64%) and ordering F3-5 (P1) (36%), which together stand for 99% of its weight at 300 K. Each one's share includes the orderings that it stands for, which have no DFT of their own.

### Ordering F3-1 (P1)

#### Set-up

The cell has 50 atoms, and these vectors in Å, which fix the axes x, y and z and all fractional coordinates: a₁ = (7.3213, 0.0024, 0.0140); a₂ = (1.8787, 8.6981, 0.0103); a₃ = (1.9835, 1.3721, 9.4448). The ground state is that of r²SCAN+rVV10 in VASP, at 600 eV on a 3×2×2 mesh, with 168 valence electrons.

```
       N       E                     dE             d eps       ncg     rms          rms(c)
DAV:   1    -0.313580598504E+03   -0.31358E+03   -0.70522E+00  2816   0.917E+00    0.261E+00
DAV:   2    -0.313566146263E+03    0.14452E-01   -0.63586E-01  3472   0.402E+00    0.194E+00
DAV:   3    -0.313537489027E+03    0.28657E-01   -0.55045E-02  3688   0.960E-01    0.169E+00
DAV:   4    -0.313528416572E+03    0.90725E-02   -0.17188E-02  3528   0.458E-01    0.470E-01
DAV:   5    -0.313526708025E+03    0.17085E-02   -0.14113E-02  3416   0.375E-01    0.209E-01
DAV:   6    -0.313526800977E+03   -0.92952E-04   -0.22953E-03  3448   0.172E-01    0.134E-01
DAV:   7    -0.313526774454E+03    0.26522E-04   -0.55612E-04  2632   0.546E-02    0.678E-02
DAV:   8    -0.313526739854E+03    0.34601E-04   -0.99274E-05  2768   0.412E-02    0.448E-02
DAV:   9    -0.313526728900E+03    0.10954E-04   -0.61564E-05  2704   0.311E-02
   1 F= -.31352673E+03 E0= -.31352673E+03  d E =-.462626E-14
```

Its density was then held while many empty bands were found on other meshes. ε₂ is the sum of the squared dipoles of all the vertical transitions at each energy, integrated by tetrahedra, and ε₁ follows from it by the Kramers–Kronig relation. This treats electrons and holes as independent, so it has no excitons, no local fields and no transitions that need a phonon. These are the optical run's main settings.

```
ENCUT = 600
NBANDS = 260
ISMEAR = -5
SIGMA = 0.03
METAGGA = R2SCAN
LUSE_VDW = True
BPARAM = 11.95
CPARAM = 0.0093
ICHARG = 11
LOPTICS = True
OMEGAMAX = 120
NEDOS = 12001
CSHIFT = 1e-06
```

#### Convergence

On the 3×3×2 mesh VASP's real part begins with the static tensor:

```
  frequency dependent      REAL DIELECTRIC FUNCTION (independent particle, no local field effects) density-density
     E(ev)        X           Y           Z          XY          YZ          ZX
    0.000000    4.458719    4.482079    4.512186    0.017070   -0.014379    0.004810
```

On the 4×4×3 mesh VASP's real part begins with the static tensor:

```
  frequency dependent      REAL DIELECTRIC FUNCTION (independent particle, no local field effects) density-density
     E(ev)        X           Y           Z          XY          YZ          ZX
    0.000000    4.447261    4.482253    4.502992    0.017217   -0.015274    0.002982
```

| Mesh | Distinct points | Bands | Complete to (eV) | Least direct gap (eV) | ε₁(0) along x | Along y | Along z | Mean |
| --- | --- | --- | --- | --- | --- | --- | --- | --- |
| 3×3×2 | 10 | 272 | 21.66 | 3.524 | 4.459 | 4.482 | 4.512 | 4.484 |
| 4×4×3 | 26 | 272 | 21.59 | 3.598 | 4.447 | 4.482 | 4.503 | 4.478 |

A run is complete up to its top band's lowest level, measured from the valence top. VASP rounds the number of bands up to suit its processors, so two meshes can have unlike numbers. The finer mesh is the one used from here on. As a check, the static limit was also summed directly from the dipoles at the mesh's points, as ε = 1 + (8π e²/V) Σ w r²/ΔE, where r² is the squared dipole as a mean over x, y and z, with e² = 14.400 eV Å, V = 601.10 Å³ and w each point's weight with its spins. That gives 4.479, against 4.478 from VASP. Up to 19 eV, where both runs are complete, this sum is 4.329 on the coarser mesh and 4.322 on the finer. The table shows how this sum and the oscillator strengths build up with the transitions' energy.

| Up to (eV) | ε₁(0) so far | Electrons' worth of strength |
| --- | --- | --- |
| 4 | 1.025 | 0.16 |
| 5 | 1.467 | 4.28 |
| 6 | 2.303 | 15.33 |
| 7 | 2.971 | 27.51 |
| 8 | 3.397 | 37.88 |
| 9 | 3.678 | 46.67 |
| 10 | 3.876 | 54.43 |
| 11 | 4.031 | 61.84 |
| 12 | 4.138 | 67.99 |
| 14 | 4.250 | 76.02 |
| 16 | 4.293 | 80.19 |
| 18 | 4.315 | 82.88 |
| 20 | 4.327 | 84.81 |
| 22 | 4.334 | 86.20 |
| 24 | 4.338 | 87.02 |
| 26 | 4.367 | 95.20 |
| 28 | 4.417 | 111.01 |
| 30 | 4.459 | 126.08 |
| all | 4.479 | 135.77 |

A complete set of bands would give about the cell's 168 electrons, so 32 are missing, all in transitions above 21.59 eV. One electron's strength at the energy ΔE adds (4π e² ħ²/mV)/ΔE² = 2.29 eV²/ΔE² to the static permittivity. So the permittivity here is too low, by at most 32 × 2.29/21.59² = 0.16, and by less as far as those transitions lie higher.

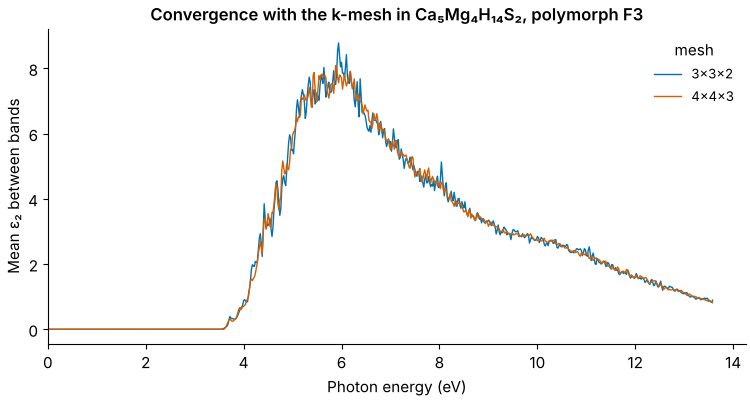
Ordering F3-1 (P1). The mean ε₂ of transitions between bands on each k-mesh, as calculated, with no shift and no further smoothing.

#### The gap

The band edges were sought on the finer mesh and in a further run at the held density, at Γ and at the band edges' own points. These are VASP's levels in eV round the gap, where the edges and the least direct gap lie.

```
 k-point     2 :       0.0000   -0.3333    0.3333
  band No.  band energies     occupation
     83       2.1694      2.00000
     84       2.4242      2.00000
     85       6.1654      0.00000
     86       6.2686      0.00000
 k-point     3 :       0.5000    0.0000    0.0000
  band No.  band energies     occupation
     83       1.9157      2.00000
     84       2.1801      2.00000
     85       5.8303      0.00000
     86       6.2312      0.00000
 k-point     1 :       0.0000    0.0000    0.3333
  band No.  band energies     occupation
     83       2.1896      2.00000
     84       2.3721      2.00000
     85       5.9700      0.00000
     86       6.3577      0.00000
```

So r²SCAN+rVV10 has the valence top at (0, -0.333, 0.333) and the conduction bottom at (0.5, 0, 0), and its gap is 5.8303 − 2.4242 = 3.406 eV. The least direct gap is 3.598 eV, at (0, 0, 0.333).

A semilocal functional tends to make gaps too narrow, so the levels were calculated again in the hybrid HSE06. A gap needs fewer k-points than a spectrum does. It was run at 500 eV on a 2×2×2 mesh, with the band edges' own points added at no weight where the mesh lacks them. r²SCAN was run first with the same settings and no rVV10, to give the starting orbitals and a gap to compare with.

```
 k-point     9 :       0.0000   -0.3333    0.3333
  band No.  band energies     occupation
     83       2.1794      2.00000
     84       2.4335      2.00000
     85       6.1986      0.00000
     86       6.3058      0.00000
 k-point     2 :       0.5000    0.0000    0.0000
  band No.  band energies     occupation
     83       1.9287      2.00000
     84       2.1897      2.00000
     85       5.8690      0.00000
     86       6.2677      0.00000
 k-point     5 :       0.0000    0.0000    0.5000
  band No.  band energies     occupation
     83       2.2273      2.00000
     84       2.4276      2.00000
     85       5.9795      0.00000
     86       6.3975      0.00000
```

Its gap is 5.8690 − 2.4335 = 3.435 eV, and its least direct gap among these few points 3.552 eV. The hybrid then took these settings and cycles.

```
ENCUT = 500
NBANDS = 112
GGA = PE
LHFCALC = True
HFSCREEN = 0.20787
PRECFOCK = Fast
```

```
       N       E                     dE             d eps       ncg     rms          rms(c)
DAV:   1    -0.252605444522E+03   -0.25261E+03   -0.40522E+00  2880   0.103E+01    0.274E+00
DAV:   2    -0.252638568405E+03   -0.33124E-01   -0.14042E-01  3312   0.218E+00    0.241E+00
DAV:   3    -0.252632519495E+03    0.60489E-02   -0.66799E-03  2672   0.379E-01    0.181E+00
DAV:   4    -0.252629080137E+03    0.34394E-02   -0.31378E-03  2320   0.178E-01    0.134E+00
DAV:   5    -0.252627612817E+03    0.14673E-02   -0.19844E-03  2432   0.157E-01    0.996E-01
DAV:   6    -0.252627006325E+03    0.60649E-03   -0.81711E-04  1792   0.110E-01    0.735E-01
DAV:   7    -0.252626738490E+03    0.26783E-03   -0.33520E-04  1520   0.116E-01
   1 F= -.25262674E+03 E0= -.25262674E+03  d E =-.225022E-42
```

These are its levels at every point that was run.

```
 k-point     1 :       0.0000    0.0000    0.0000
  band No.  band energies     occupation
     83       1.6769      2.00000
     84       1.8653      2.00000
     85       6.2917      0.00000
     86       6.4740      0.00000
 k-point     2 :       0.5000    0.0000    0.0000
  band No.  band energies     occupation
     83       1.5160      2.00000
     84       1.7982      2.00000
     85       6.0142      0.00000
     86       6.4559      0.00000
 k-point     3 :       0.0000    0.5000    0.0000
  band No.  band energies     occupation
     83       1.6452      2.00000
     84       1.9990      2.00000
     85       6.4788      0.00000
     86       6.5832      0.00000
 k-point     4 :       0.5000    0.5000    0.0000
  band No.  band energies     occupation
     83       1.6560      2.00000
     84       1.7779      2.00000
     85       6.2643      0.00000
     86       6.3764      0.00000
 k-point     5 :       0.0000    0.0000    0.5000
  band No.  band energies     occupation
     83       1.8353      2.00000
     84       2.0457      2.00000
     85       6.1562      0.00000
     86       6.5351      0.00000
 k-point     6 :       0.5000    0.0000    0.5000
  band No.  band energies     occupation
     83       1.6032      2.00000
     84       1.8651      2.00000
     85       6.0845      0.00000
     86       6.5509      0.00000
 k-point     7 :       0.0000    0.5000    0.5000
  band No.  band energies     occupation
     83       1.7841      2.00000
     84       2.0238      2.00000
     85       6.3627      0.00000
     86       6.4446      0.00000
 k-point     8 :       0.5000    0.5000    0.5000
  band No.  band energies     occupation
     83       1.7026      2.00000
     84       1.9116      2.00000
     85       6.1016      0.00000
     86       6.4987      0.00000
 k-point     9 :       0.0000   -0.3333    0.3333
  band No.  band energies     occupation
     83       1.7940      2.00000
     84       2.0536      2.00000
     85       6.3745      0.00000
     86       6.4591      0.00000
```

The valence top lies at (0, -0.333, 0.333) and the conduction bottom at (0.5, 0, 0), so the gap is 6.0142 − 2.0536 = 3.961 eV. Among these points the least direct gap is 4.111 eV, at (0, 0, 0.5). At the same settings the hybrid thus changes the gap by +0.525 eV. Those settings, with no rVV10, a lower cutoff and fewer points, take the gap from r²SCAN+rVV10's 3.406 to 3.436 eV, which no error bar here covers. Against the gap of the spectrum's own bands, HSE06's lies 3.9606 − 3.4061 = 0.5545 eV higher. Moving all their empty levels up by that puts their least direct gap at 3.598 + 0.554 = 4.15 eV.

For an error bar both were run again on a 2×1×1 mesh. First r²SCAN, then HSE06:

```
 k-point     3 :       0.0000   -0.3333    0.3333
  band No.  band energies     occupation
     83       2.1749      2.00000
     84       2.4260      1.99995
     85       6.1969      0.00000
     86       6.3082      0.00000
 k-point     2 :       0.5000    0.0000    0.0000
  band No.  band energies     occupation
     83       1.9231      2.00000
     84       2.1879      2.00000
     85       5.8697      0.00000
     86       6.2675      0.00000
```

```
 k-point     3 :       0.0000   -0.3333    0.3333
  band No.  band energies     occupation
     83       1.8000      2.00000
     84       2.0592      0.00246
     85       6.3704      0.00000
     86       6.4577      0.00000
 k-point     2 :       0.5000    0.0000    0.0000
  band No.  band energies     occupation
     83       1.4975      2.00000
     84       1.7831      2.00000
     85       6.0227      0.00000
     86       6.4637      0.00000
```

Filled bands are counted from the number of electrons, so the lower half of each point's levels is filled. VASP prints other occupations for some, since it smears them, and points of no weight don't set its Fermi level.

Here the gaps are 5.8697 − 2.4260 = 3.444 eV and 6.0227 − 2.0592 = 3.964 eV, so the hybrid's change is +0.520 eV. HSE06's gaps on the two meshes differ by |3.9606 − 3.9635| = 0.0029 eV.

Spin–orbit coupling was left out, since no p, d or f shell of arsenic or a heavier element makes up 5% of either band edge.

#### Which transitions are allowed

A transition's oscillator strength along an axis is f = ΔE |r|² / (ħ²/2m), with r the dipole between its two states, read from VASP's file WAVEDER. It is added up over degenerate levels, for one spin. ħ²/2m is 3.810 eV Å². Here and below, physical constants are CODATA's. V1 is the highest filled band and C1 the lowest empty one. Here a transition counts as allowed if f reaches 0.05 along some axis, as forbidden if it stays under 0.001, and as weak in between. These are the lowest at the points of the further run, among those from at most the 11 highest filled bands to at most the 7 lowest empty ones, with r²SCAN+rVV10's own energies.

At (0, 0, 0.333):

| ΔE (eV) | From | To | r² along x, y, z (Å²) | f along x | f along y | f along z | Kind |
| --- | --- | --- | --- | --- | --- | --- | --- |
| 3.598 | V1 (H s 69%, Ca d 14% and S p 11%) | C1 (Ca d 72%) | 0.0035, 0.0782, 0.0280 | 0.0033 | 0.0738 | 0.0264 | allowed |
| 3.780 | V2 (H s 49% and S p 34%) | C1 (Ca d 72%) | 0.0027, 0.1194, 0.3048 | 0.0027 | 0.1185 | 0.3024 | allowed |
| 3.941 | V3 (S p 74% and H s 13%) | C1 (Ca d 72%) | 0.0716, 0.0094, 0.0069 | 0.0740 | 0.0097 | 0.0072 | allowed |
| 3.986 | V1 (H s 69%, Ca d 14% and S p 11%) | C2 (Ca d 63% and Mg s 13%) | 0.0067, 0.0049, 0.0996 | 0.0070 | 0.0052 | 0.1042 | allowed |
| 4.032 | V1 (H s 69%, Ca d 14% and S p 11%) | C3 (Ca d 70%) | 0.0017, 0.0163, 0.0829 | 0.0018 | 0.0172 | 0.0878 | allowed |
| 4.055 | V4 (H s 63%, S p 15% and Ca d 15%) | C1 (Ca d 72%) | 0.0023, 0.0310, 0.0297 | 0.0024 | 0.0330 | 0.0316 | weak |
| 4.122 | V5 (S p 61%, H s 22% and Ca d 11%) | C1 (Ca d 72%) | 0.0142, 0.0069, 0.0040 | 0.0153 | 0.0075 | 0.0043 | weak |
| 4.131 | V1 (H s 69%, Ca d 14% and S p 11%) | C4 (Ca d 73%) | 0.0128, 0.0134, 0.1991 | 0.0139 | 0.0145 | 0.2159 | allowed |
| 4.168 | V2 (H s 49% and S p 34%) | C2 (Ca d 63% and Mg s 13%) | 0.0006, 0.0283, 0.0099 | 0.0007 | 0.0310 | 0.0108 | weak |
| 4.191 | V6 (S p 42%, H s 39% and Ca d 12%) | C1 (Ca d 72%) | 0.0283, 0.0624, 0.0310 | 0.0311 | 0.0687 | 0.0341 | allowed |
| 4.214 | V2 (H s 49% and S p 34%) | C3 (Ca d 70%) | 0.0037, 0.0127, 0.0234 | 0.0041 | 0.0141 | 0.0258 | weak |
| 4.241 | V1 (H s 69%, Ca d 14% and S p 11%) | C5 (Ca d 75%) | 0.0005, 0.0132, 0.0877 | 0.0006 | 0.0147 | 0.0977 | allowed |

At (0, -0.333, 0.333):

| ΔE (eV) | From | To | r² along x, y, z (Å²) | f along x | f along y | f along z | Kind |
| --- | --- | --- | --- | --- | --- | --- | --- |
| 3.741 | V1 (H s 68%, Ca d 14% and S p 13%) | C1 (Ca d 67% and Mg s 10%) | 0.0006, 0.1161, 0.1844 | 0.0006 | 0.1140 | 0.1811 | allowed |
| 3.844 | V1 (H s 68%, Ca d 14% and S p 13%) | C2 (Ca d 65% and Mg s 10%) | 0.0032, 0.0417, 0.0567 | 0.0032 | 0.0421 | 0.0572 | allowed |
| 3.996 | V2 (H s 57%, S p 25% and Ca d 12%) | C1 (Ca d 67% and Mg s 10%) | 0.0041, 0.0034, 0.1364 | 0.0043 | 0.0036 | 0.1430 | allowed |
| 4.025 | V1 (H s 68%, Ca d 14% and S p 13%) | C3 (Ca d 63% and Ca s 14%) | 0.0068, 0.0025, 0.0614 | 0.0072 | 0.0026 | 0.0649 | allowed |
| 4.099 | V2 (H s 57%, S p 25% and Ca d 12%) | C2 (Ca d 65% and Mg s 10%) | 0.0077, 0.0036, 0.0407 | 0.0083 | 0.0039 | 0.0438 | weak |
| 4.120 | V3 (S p 68% and H s 17%) | C1 (Ca d 67% and Mg s 10%) | 0.1367, 0.0009, 0.0059 | 0.1478 | 0.0010 | 0.0064 | allowed |
| 4.176 | V1 (H s 68%, Ca d 14% and S p 13%) | C4 (Ca d 73%) | 0.0017, 0.1079, 0.1322 | 0.0019 | 0.1183 | 0.1449 | allowed |
| 4.198 | V4 (S p 44%, H s 37% and Ca d 12%) | C1 (Ca d 67% and Mg s 10%) | 0.0282, 0.0883, 0.1465 | 0.0311 | 0.0973 | 0.1614 | allowed |
| 4.223 | V3 (S p 68% and H s 17%) | C2 (Ca d 65% and Mg s 10%) | 0.0495, 0.0052, 0.0485 | 0.0548 | 0.0057 | 0.0538 | allowed |
| 4.269 | V1 (H s 68%, Ca d 14% and S p 13%) | C5 (Ca d 77%) | 0.0003, 0.0073, 0.0265 | 0.0003 | 0.0082 | 0.0297 | weak |
| 4.280 | V2 (H s 57%, S p 25% and Ca d 12%) | C3 (Ca d 63% and Ca s 14%) | 0.0001, 0.0160, 0.0127 | 0.0001 | 0.0180 | 0.0143 | weak |
| 4.293 | V5 (S p 47%, H s 34% and Ca d 12%) | C1 (Ca d 67% and Mg s 10%) | 0.0022, 0.0274, 0.0298 | 0.0025 | 0.0309 | 0.0336 | weak |

At (0.5, 0, 0):

| ΔE (eV) | From | To | r² along x, y, z (Å²) | f along x | f along y | f along z | Kind |
| --- | --- | --- | --- | --- | --- | --- | --- |
| 3.650 | V1 (H s 70% and Ca d 13%) | C1 (Ca d 65% and Mg s 14%) | 0.0051, 0.0557, 0.0013 | 0.0049 | 0.0534 | 0.0012 | allowed |
| 3.915 | V2 (H s 47%, S p 35% and Ca d 11%) | C1 (Ca d 65% and Mg s 14%) | 0.0871, 0.0186, 0.0002 | 0.0895 | 0.0191 | 0.0002 | allowed |
| 3.977 | V3 (H s 58%, S p 20% and Ca d 16%) | C1 (Ca d 65% and Mg s 14%) | 0.0067, 0.0151, 0.0202 | 0.0070 | 0.0157 | 0.0211 | weak |
| 4.002 | V4 (H s 60%, S p 19% and Ca d 15%) | C1 (Ca d 65% and Mg s 14%) | 0.0043, 0.0015, 0.0182 | 0.0045 | 0.0015 | 0.0191 | weak |
| 4.051 | V1 (H s 70% and Ca d 13%) | C2 (Ca d 74%) | 0.0014, 0.0755, 0.0087 | 0.0015 | 0.0803 | 0.0092 | allowed |
| 4.089 | V5 (H s 63%, S p 15% and Ca d 14%) | C1 (Ca d 65% and Mg s 14%) | 0.1172, 0.0050, 0.0001 | 0.1258 | 0.0054 | 0.0001 | allowed |
| 4.126 | V1 (H s 70% and Ca d 13%) | C3 (Ca d 75%) | 0.0043, 0.0002, 0.0103 | 0.0046 | 0.0003 | 0.0111 | weak |
| 4.215 | V6 (H s 54%, S p 25% and Ca d 15%) | C1 (Ca d 65% and Mg s 14%) | 0.0110, 0.0068, 0.0005 | 0.0122 | 0.0075 | 0.0005 | weak |
| 4.253 | V7 (H s 57%, S p 23% and Ca d 14%) | C1 (Ca d 65% and Mg s 14%) | 0.0402, 0.0014, 0.0013 | 0.0449 | 0.0015 | 0.0014 | weak |
| 4.296 | V8 (H s 43%, S p 36% and Ca d 15%) | C1 (Ca d 65% and Mg s 14%) | 0.0011, 0.0013, 0.0081 | 0.0013 | 0.0014 | 0.0092 | weak |
| 4.316 | V2 (H s 47%, S p 35% and Ca d 11%) | C2 (Ca d 74%) | 0.0129, 0.0155, 0.0004 | 0.0146 | 0.0176 | 0.0004 | weak |
| 4.370 | V1 (H s 70% and Ca d 13%) | C4 (Ca d 70%) | 0.1402, 0.0000, 0.0121 | 0.1609 | 0.0000 | 0.0138 | allowed |

At Γ:

| ΔE (eV) | From | To | r² along x, y, z (Å²) | f along x | f along y | f along z | Kind |
| --- | --- | --- | --- | --- | --- | --- | --- |
| 3.812 | V1 (H s 64%, Ca d 15% and S p 14%) | C1 (Ca d 74%) | 0.0069, 0.3102, 0.0149 | 0.0069 | 0.3104 | 0.0149 | allowed |
| 3.995 | V2 (S p 44%, H s 39% and Ca d 11%) | C1 (Ca d 74%) | 0.0389, 0.0189, 0.0003 | 0.0408 | 0.0198 | 0.0003 | weak |
| 4.030 | V1 (H s 64%, Ca d 15% and S p 14%) | C2 (Ca d 66%) | 0.0003, 0.0141, 0.0351 | 0.0003 | 0.0149 | 0.0372 | weak |
| 4.041 | V3 (S p 43%, H s 39% and Ca d 13%) | C1 (Ca d 74%) | 0.0095, 0.0205, 0.0059 | 0.0101 | 0.0217 | 0.0063 | weak |
| 4.120 | V4 (H s 53%, S p 26% and Ca d 13%) | C1 (Ca d 74%) | 0.0058, 0.0572, 0.0258 | 0.0062 | 0.0619 | 0.0279 | allowed |
| 4.165 | V1 (H s 64%, Ca d 15% and S p 14%) | C3 (Ca d 76%) | 0.0002, 0.0552, 0.0038 | 0.0002 | 0.0603 | 0.0042 | allowed |
| 4.213 | V2 (S p 44%, H s 39% and Ca d 11%) | C2 (Ca d 66%) | 0.0000, 0.0000, 0.0007 | 0.0000 | 0.0000 | 0.0008 | forbidden |
| 4.238 | V5 (S p 74%) | C1 (Ca d 74%) | 0.1269, 0.0003, 0.0006 | 0.1411 | 0.0003 | 0.0007 | allowed |
| 4.259 | V3 (S p 43%, H s 39% and Ca d 13%) | C2 (Ca d 66%) | 0.0566, 0.0000, 0.0134 | 0.0632 | 0.0000 | 0.0150 | allowed |
| 4.292 | V6 (S p 45%, H s 37% and Ca d 11%) | C1 (Ca d 74%) | 0.0038, 0.0080, 0.0379 | 0.0043 | 0.0090 | 0.0427 | weak |
| 4.314 | V1 (H s 64%, Ca d 15% and S p 14%) | C4 (Ca d 54% and Ca s 20%) | 0.0000, 0.0361, 0.0459 | 0.0000 | 0.0409 | 0.0520 | allowed |
| 4.338 | V4 (H s 53%, S p 26% and Ca d 13%) | C2 (Ca d 66%) | 0.0008, 0.0102, 0.0135 | 0.0009 | 0.0116 | 0.0154 | weak |

The lowest transition, at (0, 0, 0.333), goes from H s 69%, Ca d 14% and S p 11% to Ca d 72%. It is allowed, with f = 0.074 along y.

#### The spectrum

These are rows of VASP's imaginary part, every 0.1 eV and then every 0.5, on the 4×4×3 mesh, from just under the gap, before any shift.

```
  frequency dependent IMAGINARY DIELECTRIC FUNCTION (independent particle, no local field effects) density-density
     E(ev)      X         Y         Z        XY        YZ        ZX
    3.300000    0.000000    0.000000    0.000000    0.000000    0.000000    0.000000
    3.400000    0.000000    0.000000    0.000000    0.000000    0.000000    0.000000
    3.500000    0.000000    0.000000    0.000000    0.000000    0.000000    0.000000
    3.600000    0.000192    0.003732    0.002637   -0.000409    0.000375   -0.000538
    3.700000    0.068139    0.526716    0.249956    0.040612   -0.048898   -0.042357
    3.800000    0.059111    0.466968    0.293047    0.012920   -0.144475   -0.015699
    3.900000    0.218652    0.591174    1.039420   -0.010605   -0.452698    0.028304
    4.000000    0.437480    0.661435    1.011685    0.061799   -0.359941   -0.046979
    4.100000    0.823408    0.834820    1.298273    0.158216   -0.043259    0.039058
    4.200000    1.183157    1.303859    2.240927    0.216318   -0.182855    0.133779
    4.300000    1.808165    1.850722    3.343713    0.183570   -0.303196    0.182743
    4.400000    1.705804    2.768371    4.114614    0.092227   -0.367611   -0.195960
    4.500000    2.538254    3.697441    4.610152    0.027508   -0.481668   -0.156831
    4.600000    2.728506    4.094621    3.764430    0.113120    0.160475    0.168404
    4.700000    2.863910    4.576717    4.067338    0.024236    0.275942    0.014301
    4.800000    4.233320    6.155875    5.226335    0.411425    0.524541    0.105767
    4.900000    4.059188    5.621790    5.214167    0.003655   -0.461361    0.374013
    5.000000    5.173992    7.057502    5.729101    0.212512   -0.334263   -0.169012
    5.100000    5.894657    7.190289    5.917412    0.397500   -0.444241   -0.141650
    5.200000    6.728626    7.759901    6.700980    0.447393   -0.453914   -0.338481
    5.300000    6.254498    7.539178    7.308030    0.258321   -0.220346   -0.024434
    5.400000    6.470087    7.397829    6.344103   -0.364073   -0.044839    0.181773
    5.500000    7.256934    7.040425    6.647005   -0.043797    0.212022    0.275312
    5.600000    8.677459    7.239482    7.456055    0.163158    0.456641    0.522366
    5.700000    8.189128    6.890007    7.189716    0.021787    0.095572   -0.084786
    5.800000    8.817702    6.603386    7.161341   -0.227608   -0.121488    0.203743
    5.900000    9.085855    7.056594    7.844405   -0.159348    0.626422   -0.312544
    6.000000    9.018799    6.837982    7.364935   -0.038684    0.500861   -0.131556
    6.100000    8.264535    6.739272    7.118821    0.140509    0.248091   -0.102402
    6.200000    8.994160    6.929184    6.990583   -0.302275    0.353080   -0.014332
    6.300000    7.584843    6.515005    6.824754    0.092308    0.440753    0.108068
    6.400000    7.697572    6.476927    6.814661    0.071727    0.612906   -0.140612
    6.500000    7.774130    6.262764    6.365035   -0.086018    0.593526   -0.145227
    6.600000    6.462641    5.941426    6.765447   -0.159532    0.125219   -0.328575
    6.700000    6.794346    6.089806    6.193465   -0.060922    0.125558   -0.458236
    6.800000    6.765025    5.959489    6.255781   -0.207437    0.192934   -0.114300
    6.900000    6.106146    5.426057    5.948620   -0.001003    0.203710   -0.150182
    7.000000    5.491371    5.286411    5.687484    0.030653    0.031171    0.069542
    7.100000    5.742264    5.933827    5.847450   -0.018996    0.107292    0.096074
    7.200000    5.361598    5.328442    5.429362   -0.188086    0.310156   -0.180693
    7.300000    5.437659    5.114315    5.460318   -0.040598    0.139226    0.105182
    7.400000    5.094200    4.703866    4.907242    0.060361    0.061838    0.212171
    7.500000    4.848493    4.485929    4.658386   -0.092929    0.034880    0.085327
    7.600000    5.323934    4.756953    4.823245    0.041236    0.012004   -0.049240
    7.700000    4.840581    4.682874    5.165205   -0.089618   -0.039318    0.128787
    7.800000    4.598175    4.601936    4.946086    0.063969   -0.194062   -0.079197
    7.900000    4.403153    4.594225    4.648682   -0.069424   -0.007266    0.167057
    8.000000    4.295714    4.597153    4.526997   -0.149513    0.022482    0.273987
    8.100000    4.090184    4.129942    4.248914    0.033225   -0.133568    0.159893
    8.200000    3.970519    3.870888    4.131035   -0.059518   -0.084310    0.164084
    8.300000    3.674938    3.559363    4.032165    0.045717   -0.174196    0.040467
    8.400000    3.658897    3.807509    4.109451   -0.070863   -0.051356   -0.013640
    8.500000    3.383469    3.597333    3.742491   -0.022095   -0.216772   -0.035980
    8.600000    3.560470    3.704200    3.762182    0.115274   -0.211443   -0.013624
    8.700000    3.441163    3.538428    3.410430    0.088462   -0.234723   -0.050780
    8.800000    3.296290    3.467428    3.400234    0.036436   -0.255309   -0.082972
    8.900000    3.424072    3.595677    3.170152   -0.102543   -0.256207   -0.133616
    9.000000    3.056332    3.403796    3.006345    0.046032   -0.255248   -0.042945
    9.100000    3.211665    3.351935    3.030179   -0.035237   -0.271370    0.029735
    9.200000    3.058229    3.148333    3.063740    0.040101   -0.159370   -0.009573
    9.300000    3.153885    3.051902    3.042652    0.019048   -0.055672   -0.006419
    9.400000    2.897176    3.154543    2.744884   -0.049140   -0.224550    0.036494
    9.500000    3.096490    3.025487    2.693087   -0.020603   -0.131184    0.056857
    9.600000    3.051660    3.100302    2.695221   -0.065158   -0.191806    0.038185
    9.700000    2.891368    2.972765    2.724057   -0.037933   -0.102489    0.041716
    9.800000    2.860631    3.100799    2.692910   -0.135850   -0.165288   -0.019908
    9.900000    2.878033    2.850689    2.720804   -0.023230   -0.134455    0.005580
   10.000000    2.775008    2.763882    2.576637   -0.004279   -0.019232   -0.032125
   10.100000    2.733441    2.833575    2.589475    0.058472   -0.089111    0.028807
   10.200000    2.779161    2.663717    2.569456    0.044990   -0.044832   -0.029328
   10.300000    2.788102    2.779440    2.525909   -0.025655   -0.072301    0.003917
   10.400000    2.741939    2.664641    2.494978   -0.018975   -0.048219    0.001816
   10.500000    2.543675    2.617857    2.385237   -0.024820    0.093159   -0.000506
   10.600000    2.483833    2.644287    2.401709    0.070819    0.041972    0.035723
   10.700000    2.475999    2.482923    2.203468   -0.006122   -0.004414   -0.047818
   10.800000    2.446366    2.514143    2.140459    0.109138   -0.015655   -0.069630
   10.900000    2.573327    2.453449    2.095543   -0.018155    0.042024   -0.088379
   11.000000    2.364939    2.302423    2.263886    0.002187    0.059922    0.102934
   11.100000    2.286015    2.200044    2.247120   -0.001906    0.021099   -0.090820
   11.200000    2.192758    2.154870    2.252652   -0.037671    0.089692   -0.036100
   11.300000    2.084627    2.074349    2.051402    0.041865    0.040536   -0.004910
   11.400000    2.123742    2.018413    2.224955    0.072579   -0.034829   -0.106266
   11.500000    1.785095    1.830628    1.940608    0.013284   -0.020798   -0.005921
   11.600000    1.797170    1.734942    1.844071    0.002211   -0.097247    0.023043
   11.700000    1.700587    1.646951    1.798216   -0.055745   -0.036003    0.020890
   11.800000    1.633327    1.735102    1.857165   -0.010778    0.007166   -0.013366
   11.900000    1.553587    1.642121    1.653393   -0.014881    0.031147    0.012599
   12.000000    1.535076    1.651152    1.718391   -0.037575    0.046071   -0.032378
   12.100000    1.608110    1.568710    1.754604    0.006396    0.047724   -0.034133
   12.200000    1.479097    1.570187    1.706783    0.076323    0.087894    0.015742
   12.300000    1.307476    1.360586    1.554305    0.009959    0.017370   -0.058780
   12.400000    1.291275    1.536772    1.660210   -0.109895    0.045291   -0.026949
   12.500000    1.192757    1.384544    1.394989    0.028583    0.059869   -0.048395
   12.600000    1.150847    1.259107    1.367900    0.016319    0.013006   -0.043574
   12.700000    1.157497    1.221306    1.303642    0.033830    0.055372   -0.006020
   12.800000    1.142576    1.240202    1.264348    0.002873    0.019962    0.006917
   12.900000    1.066664    1.176564    1.251209    0.000466   -0.008472    0.007427
   13.000000    1.056010    1.102746    1.222766    0.000967    0.034703   -0.029672
   13.100000    1.039569    1.091040    1.148764    0.012065    0.073670   -0.010199
   13.200000    0.928099    1.058134    1.056129    0.008674    0.073000   -0.013317
   13.300000    0.921959    0.957743    1.042943   -0.024004    0.016010   -0.015575
   13.400000    0.880317    0.902090    0.964328   -0.022518    0.014617    0.019723
   13.500000    0.874976    0.820789    0.906014   -0.000544    0.005259   -0.002821
   14.000000    0.744770    0.705419    0.788362    0.004395    0.044666    0.017621
   14.500000    0.587383    0.593122    0.627289    0.001189    0.040462    0.024572
   15.000000    0.463032    0.473867    0.511940    0.010357    0.011674    0.000803
   15.500000    0.369772    0.440964    0.429068   -0.009776    0.022253    0.001341
   16.000000    0.329777    0.387610    0.362936   -0.003336   -0.000147    0.012591
   16.500000    0.294449    0.341775    0.310297    0.001013    0.003186    0.010338
   17.000000    0.257926    0.279605    0.274284   -0.002725    0.001431   -0.009777
   17.500000    0.246120    0.273564    0.256664   -0.001388    0.000969    0.005232
   18.000000    0.216005    0.240232    0.224316    0.000952   -0.006332    0.001044
   18.500000    0.203130    0.202070    0.205528    0.000515   -0.010687   -0.000036
   19.000000    0.172832    0.188170    0.173588    0.002686   -0.006488    0.000255
   19.500000    0.152692    0.165801    0.161588    0.001057   -0.003297    0.000770
   20.000000    0.143084    0.148896    0.153171   -0.001353    0.000501    0.000653
   20.500000    0.124690    0.134152    0.136210   -0.003280    0.002107    0.001680
   21.000000    0.121603    0.114861    0.126914   -0.000649    0.001376    0.001572
   21.500000    0.103271    0.101140    0.113108    0.000441    0.001448   -0.002853
```

Every transition under 30 eV was moved up by the 0.554 eV that brings the gap to HSE06's, with its dipole kept, and ε₁ was found again. That takes the mean static permittivity from 4.48 to 4.22, with principal values from 4.18 to 4.25.

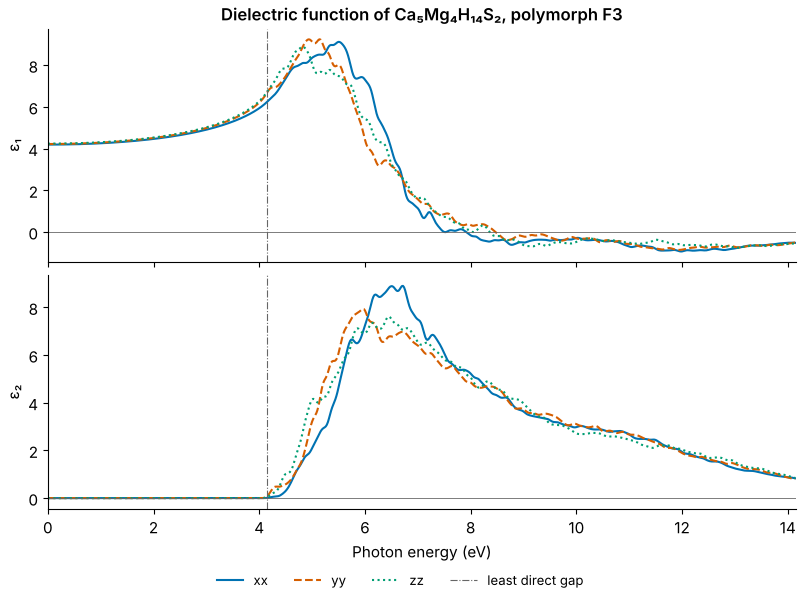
Ordering F3-1 (P1). The real (top) and imaginary (bottom) diagonal parts of the dielectric tensor from independent transitions in r²SCAN+rVV10, moved up by 0.55 eV to HSE06's gap, smoothed by 0.05 eV.

The table gives the tensor that results, in the axes above, each value as a mean over 0.02 eV. The complex index is n + ik = √ε, the absorption coefficient is α = 4πk/λ, and the reflectance face on is |(√ε − 1)/(√ε + 1)|². In the table n, k and α are those of the mean of the tensor's diagonal, and R is the mean over its three principal polarisations.

| Energy (eV) | ε₁ xx | ε₁ yy | ε₁ zz | ε₁ xy | ε₁ xz | ε₁ yz | ε₂ xx | ε₂ yy | ε₂ zz | ε₂ xy | ε₂ xz | ε₂ yz | n | k | α (1/µm) | R (%) |
| --- | --- | --- | --- | --- | --- | --- | --- | --- | --- | --- | --- | --- | --- | --- | --- | --- |
| 0.0 | 4.19 | 4.22 | 4.24 | 0.01 | 0.00 | -0.01 | 0.00 | 0.00 | 0.00 | 0.00 | 0.00 | 0.00 | 2.054 | 0.000 | 0.00 | 11.9 |
| 0.5 | 4.21 | 4.24 | 4.25 | 0.02 | 0.00 | -0.01 | 0.00 | 0.00 | 0.00 | 0.00 | 0.00 | 0.00 | 2.057 | 0.000 | 0.00 | 12.0 |
| 1.0 | 4.26 | 4.29 | 4.31 | 0.02 | 0.00 | -0.01 | 0.00 | 0.00 | 0.00 | 0.00 | 0.00 | 0.00 | 2.069 | 0.000 | 0.00 | 12.1 |
| 1.5 | 4.34 | 4.37 | 4.39 | 0.02 | 0.00 | -0.02 | 0.00 | 0.00 | 0.00 | 0.00 | 0.00 | 0.00 | 2.090 | 0.000 | 0.00 | 12.4 |
| 2.0 | 4.46 | 4.51 | 4.53 | 0.02 | 0.00 | -0.02 | 0.00 | 0.00 | 0.00 | 0.00 | 0.00 | 0.00 | 2.122 | 0.000 | 0.00 | 12.9 |
| 2.5 | 4.65 | 4.70 | 4.73 | 0.02 | 0.00 | -0.02 | 0.00 | 0.00 | 0.00 | 0.00 | 0.00 | 0.00 | 2.166 | 0.000 | 0.00 | 13.6 |
| 3.0 | 4.91 | 4.99 | 5.02 | 0.03 | 0.00 | -0.03 | 0.00 | 0.00 | 0.00 | 0.00 | 0.00 | 0.00 | 2.230 | 0.000 | 0.00 | 14.5 |
| 3.2 | 5.04 | 5.14 | 5.17 | 0.03 | 0.01 | -0.03 | 0.00 | 0.00 | 0.00 | 0.00 | 0.00 | 0.00 | 2.262 | 0.000 | 0.00 | 15.0 |
| 3.3 | 5.12 | 5.22 | 5.26 | 0.03 | 0.01 | -0.04 | 0.00 | 0.00 | 0.00 | 0.00 | 0.00 | 0.00 | 2.281 | 0.000 | 0.00 | 15.2 |
| 3.4 | 5.20 | 5.32 | 5.36 | 0.03 | 0.01 | -0.04 | 0.00 | 0.00 | 0.00 | 0.00 | 0.00 | 0.00 | 2.301 | 0.000 | 0.00 | 15.5 |
| 3.5 | 5.30 | 5.42 | 5.47 | 0.04 | 0.01 | -0.04 | 0.00 | 0.00 | 0.00 | 0.00 | 0.00 | 0.00 | 2.323 | 0.000 | 0.00 | 15.8 |
| 3.6 | 5.40 | 5.54 | 5.59 | 0.04 | 0.01 | -0.05 | 0.00 | 0.00 | 0.00 | 0.00 | 0.00 | 0.00 | 2.347 | 0.000 | 0.00 | 16.2 |
| 3.7 | 5.51 | 5.67 | 5.72 | 0.04 | 0.01 | -0.06 | 0.00 | 0.00 | 0.00 | 0.00 | 0.00 | 0.00 | 2.373 | 0.000 | 0.00 | 16.6 |
| 3.8 | 5.63 | 5.82 | 5.88 | 0.05 | 0.01 | -0.07 | 0.00 | 0.00 | 0.00 | 0.00 | 0.00 | 0.00 | 2.403 | 0.000 | 0.00 | 17.0 |
| 3.9 | 5.77 | 5.99 | 6.05 | 0.05 | 0.01 | -0.08 | 0.00 | 0.00 | 0.00 | 0.00 | 0.00 | 0.00 | 2.437 | 0.000 | 0.00 | 17.5 |
| 4.0 | 5.93 | 6.20 | 6.27 | 0.06 | 0.01 | -0.09 | 0.00 | 0.00 | 0.00 | 0.00 | 0.00 | 0.00 | 2.476 | 0.000 | 0.00 | 18.0 |
| 4.1 | 6.12 | 6.47 | 6.54 | 0.07 | 0.01 | -0.12 | 0.00 | 0.00 | 0.00 | 0.00 | 0.00 | 0.00 | 2.525 | 0.000 | 0.00 | 18.7 |
| 4.2 | 6.37 | 6.96 | 6.95 | 0.10 | -0.01 | -0.18 | 0.02 | 0.18 | 0.09 | 0.01 | -0.02 | -0.01 | 2.600 | 0.019 | 0.80 | 19.7 |
| 4.3 | 6.59 | 6.87 | 7.18 | 0.06 | 0.04 | -0.24 | 0.07 | 0.52 | 0.24 | 0.04 | -0.04 | -0.09 | 2.623 | 0.053 | 2.30 | 20.1 |
| 4.4 | 6.97 | 7.13 | 7.82 | 0.08 | 0.07 | -0.30 | 0.08 | 0.45 | 0.50 | 0.00 | 0.02 | -0.25 | 2.704 | 0.063 | 2.82 | 21.2 |
| 4.5 | 7.36 | 7.45 | 7.72 | 0.16 | 0.01 | 0.00 | 0.26 | 0.51 | 1.06 | 0.02 | 0.01 | -0.40 | 2.742 | 0.111 | 5.06 | 21.8 |
| 4.6 | 7.79 | 7.88 | 8.18 | 0.18 | 0.10 | 0.19 | 0.63 | 0.75 | 1.02 | 0.11 | -0.03 | -0.18 | 2.823 | 0.142 | 6.62 | 22.8 |
| 4.7 | 7.94 | 8.32 | 8.73 | 0.10 | 0.13 | -0.05 | 1.29 | 1.25 | 1.97 | 0.23 | 0.21 | -0.10 | 2.898 | 0.259 | 12.36 | 24.0 |
| 4.8 | 8.11 | 8.76 | 8.99 | 0.01 | -0.01 | -0.07 | 1.45 | 1.46 | 2.36 | 0.18 | 0.17 | -0.21 | 2.951 | 0.298 | 14.49 | 24.8 |
| 4.9 | 7.92 | 9.15 | 8.47 | -0.06 | -0.24 | 0.08 | 1.91 | 2.40 | 3.62 | 0.18 | 0.14 | -0.34 | 2.951 | 0.448 | 22.24 | 25.4 |
| 5.0 | 8.31 | 8.93 | 7.80 | -0.01 | 0.00 | 0.18 | 2.14 | 3.44 | 4.32 | 0.05 | -0.34 | -0.39 | 2.943 | 0.560 | 28.40 | 25.9 |
| 5.1 | 8.52 | 8.99 | 7.40 | 0.11 | 0.18 | 0.57 | 2.38 | 3.32 | 3.75 | 0.23 | 0.08 | -0.12 | 2.931 | 0.537 | 27.77 | 25.6 |
| 5.2 | 8.56 | 9.25 | 7.80 | 0.00 | -0.05 | 0.31 | 3.03 | 5.11 | 4.55 | 0.07 | 0.14 | 0.13 | 3.005 | 0.704 | 37.09 | 27.4 |
| 5.3 | 8.96 | 8.96 | 7.94 | 0.16 | 0.05 | 0.07 | 2.92 | 4.98 | 4.05 | 0.02 | -0.12 | 0.30 | 3.010 | 0.661 | 35.52 | 27.2 |
| 5.4 | 8.85 | 7.83 | 7.49 | -0.23 | 0.06 | -0.57 | 3.78 | 5.63 | 4.92 | 0.15 | 0.24 | -0.18 | 2.951 | 0.809 | 44.28 | 27.6 |
| 5.5 | 9.43 | 8.23 | 7.47 | 0.02 | -0.29 | -0.18 | 4.63 | 5.87 | 5.23 | 0.18 | 0.16 | -0.44 | 3.021 | 0.868 | 48.40 | 28.7 |
| 5.6 | 8.95 | 7.44 | 7.31 | 0.05 | -0.12 | 0.01 | 5.53 | 6.92 | 5.90 | 0.09 | -0.42 | -0.76 | 2.991 | 1.022 | 58.03 | 29.6 |
| 5.7 | 8.39 | 6.77 | 7.14 | -0.18 | -0.09 | 0.41 | 6.60 | 7.10 | 5.84 | 0.44 | -0.17 | -0.55 | 2.942 | 1.107 | 63.96 | 29.9 |
| 5.8 | 7.18 | 5.96 | 6.67 | -0.36 | 0.32 | 0.62 | 6.57 | 7.75 | 7.17 | 0.36 | -0.16 | -0.19 | 2.859 | 1.253 | 73.64 | 30.7 |
| 5.9 | 7.34 | 5.27 | 5.53 | -0.66 | 0.36 | 0.58 | 6.78 | 8.08 | 7.21 | -0.02 | 0.18 | -0.07 | 2.790 | 1.318 | 78.82 | 30.9 |
| 6.0 | 7.18 | 4.04 | 5.18 | 0.00 | 0.23 | 0.55 | 7.52 | 8.52 | 7.15 | -0.57 | 0.41 | 0.16 | 2.733 | 1.415 | 86.03 | 31.7 |
| 6.1 | 7.05 | 4.04 | 5.30 | 0.09 | 0.00 | 0.47 | 7.99 | 7.55 | 7.69 | -0.10 | 0.41 | 0.51 | 2.733 | 1.417 | 87.61 | 31.6 |
| 6.2 | 5.73 | 3.56 | 4.46 | -0.22 | -0.56 | 0.13 | 8.70 | 7.48 | 7.09 | 0.24 | 0.20 | 0.38 | 2.607 | 1.487 | 93.46 | 31.5 |
| 6.3 | 5.37 | 3.29 | 4.32 | -0.34 | -0.08 | 0.19 | 8.26 | 6.24 | 6.90 | -0.02 | -0.05 | -0.11 | 2.517 | 1.418 | 90.51 | 29.9 |
| 6.4 | 4.80 | 3.57 | 4.34 | -0.11 | -0.35 | 0.75 | 8.24 | 6.43 | 7.37 | -0.20 | 0.17 | 0.41 | 2.521 | 1.457 | 94.50 | 30.5 |
| 6.5 | 4.14 | 3.09 | 3.25 | 0.05 | -0.10 | 0.16 | 8.83 | 6.63 | 7.42 | -0.02 | -0.50 | 0.55 | 2.437 | 1.564 | 103.05 | 31.5 |
| 6.6 | 3.20 | 3.15 | 3.19 | -0.04 | 0.02 | 0.08 | 8.60 | 7.02 | 7.32 | 0.02 | 0.28 | 0.28 | 2.394 | 1.598 | 106.87 | 31.9 |
| 6.7 | 3.00 | 2.69 | 2.61 | -0.25 | -0.07 | 0.18 | 9.15 | 7.03 | 6.86 | 0.02 | -0.03 | 0.43 | 2.338 | 1.643 | 111.57 | 32.3 |
| 6.8 | 1.57 | 2.17 | 2.48 | 0.11 | -0.03 | 0.16 | 8.36 | 6.93 | 7.37 | -0.20 | 0.05 | 0.49 | 2.226 | 1.697 | 116.93 | 32.9 |
| 6.9 | 1.51 | 1.84 | 1.83 | -0.12 | -0.36 | 0.14 | 7.91 | 6.64 | 6.99 | 0.10 | -0.02 | 0.35 | 2.134 | 1.682 | 117.62 | 32.5 |
| 7.0 | 1.27 | 1.60 | 1.59 | -0.12 | -0.15 | -0.10 | 7.17 | 6.30 | 6.46 | -0.21 | -0.31 | 0.62 | 2.036 | 1.631 | 115.72 | 31.3 |
| 7.1 | 0.30 | 1.27 | 1.74 | -0.06 | -0.12 | -0.44 | 7.24 | 6.22 | 6.45 | 0.00 | -0.26 | 0.20 | 1.979 | 1.676 | 120.64 | 32.3 |
| 7.2 | 1.25 | 1.53 | 1.39 | 0.03 | -0.07 | -0.16 | 6.57 | 6.07 | 6.57 | 0.02 | -0.34 | 0.26 | 1.993 | 1.606 | 117.21 | 30.9 |
| 7.3 | 0.42 | 0.78 | 1.04 | -0.01 | 0.30 | -0.13 | 6.93 | 5.92 | 6.17 | -0.18 | -0.40 | 0.31 | 1.888 | 1.679 | 124.24 | 32.2 |
| 7.4 | 0.34 | 0.86 | 0.86 | 0.14 | 0.23 | -0.25 | 6.58 | 5.73 | 6.10 | 0.02 | -0.16 | 0.24 | 1.852 | 1.656 | 124.19 | 31.9 |
| 7.5 | -0.02 | 0.96 | 0.68 | 0.00 | 0.34 | -0.31 | 6.21 | 5.47 | 5.73 | -0.10 | -0.05 | 0.22 | 1.784 | 1.627 | 123.65 | 31.4 |
| 7.6 | 0.15 | 0.90 | 0.64 | 0.03 | 0.19 | -0.20 | 5.79 | 5.55 | 5.88 | 0.24 | 0.13 | -0.14 | 1.779 | 1.614 | 124.29 | 31.1 |
| 7.7 | -0.06 | 0.31 | 0.30 | -0.14 | -0.05 | -0.03 | 5.51 | 5.33 | 5.47 | -0.14 | 0.09 | 0.28 | 1.677 | 1.621 | 126.52 | 31.5 |
| 7.8 | 0.16 | 0.32 | 0.42 | 0.11 | 0.27 | -0.33 | 5.26 | 5.20 | 5.55 | 0.02 | -0.09 | 0.19 | 1.680 | 1.588 | 125.57 | 30.8 |
| 7.9 | 0.04 | 0.25 | -0.07 | 0.03 | 0.22 | -0.28 | 5.41 | 4.83 | 5.25 | -0.01 | 0.18 | 0.19 | 1.618 | 1.595 | 127.72 | 31.1 |
| 8.0 | -0.17 | 0.33 | 0.07 | 0.00 | 0.03 | -0.27 | 5.47 | 5.05 | 5.33 | -0.06 | 0.15 | 0.03 | 1.637 | 1.613 | 130.80 | 31.5 |
| 8.1 | -0.15 | 0.37 | 0.05 | 0.06 | -0.05 | -0.28 | 5.00 | 4.66 | 4.62 | 0.07 | 0.07 | 0.06 | 1.558 | 1.528 | 125.48 | 29.8 |
| 8.2 | -0.38 | 0.40 | 0.29 | -0.06 | 0.12 | -0.22 | 4.70 | 4.52 | 4.39 | 0.02 | 0.10 | -0.13 | 1.524 | 1.490 | 123.80 | 29.1 |
| 8.3 | -0.33 | 0.39 | 0.26 | 0.00 | -0.01 | -0.26 | 4.52 | 4.62 | 4.80 | 0.09 | -0.04 | -0.15 | 1.542 | 1.507 | 126.78 | 29.5 |
| 8.4 | -0.40 | 0.32 | -0.11 | -0.11 | 0.20 | 0.00 | 4.34 | 4.72 | 4.86 | -0.02 | 0.04 | -0.05 | 1.513 | 1.534 | 130.56 | 30.3 |
| 8.5 | -0.45 | -0.07 | -0.17 | -0.08 | 0.10 | -0.14 | 4.41 | 4.62 | 4.52 | -0.17 | 0.29 | 0.10 | 1.465 | 1.542 | 132.84 | 30.7 |
| 8.6 | -0.28 | -0.29 | -0.23 | 0.05 | -0.07 | -0.32 | 4.21 | 4.55 | 4.76 | -0.15 | 0.16 | 0.03 | 1.457 | 1.547 | 134.81 | 30.9 |
| 8.7 | -0.56 | -0.49 | -0.46 | -0.01 | -0.08 | -0.19 | 4.34 | 4.09 | 4.15 | -0.07 | 0.19 | -0.03 | 1.364 | 1.537 | 135.54 | 31.4 |
| 8.8 | -0.65 | -0.42 | -0.43 | 0.05 | -0.18 | -0.26 | 3.82 | 3.81 | 4.18 | 0.04 | 0.10 | -0.17 | 1.317 | 1.495 | 133.31 | 30.8 |
| 8.9 | -0.55 | -0.12 | -0.49 | -0.04 | -0.18 | -0.11 | 3.70 | 3.80 | 4.22 | -0.09 | -0.02 | -0.06 | 1.330 | 1.468 | 132.43 | 29.9 |
| 9.0 | -0.56 | -0.24 | -0.65 | 0.07 | -0.15 | -0.25 | 3.76 | 3.76 | 4.01 | -0.02 | -0.05 | -0.14 | 1.302 | 1.476 | 134.60 | 30.4 |
| 9.1 | -0.44 | -0.25 | -0.68 | 0.08 | -0.09 | -0.17 | 3.55 | 3.53 | 3.76 | 0.01 | -0.17 | -0.20 | 1.262 | 1.431 | 132.01 | 29.6 |
| 9.2 | -0.35 | -0.20 | -0.72 | 0.00 | -0.04 | -0.16 | 3.31 | 3.58 | 3.44 | -0.03 | 0.03 | -0.21 | 1.234 | 1.395 | 130.12 | 29.0 |
| 9.3 | -0.29 | -0.02 | -0.47 | -0.03 | -0.04 | -0.13 | 3.35 | 3.43 | 3.39 | 0.02 | -0.03 | -0.21 | 1.253 | 1.354 | 127.60 | 27.5 |
| 9.4 | -0.39 | -0.13 | -0.69 | -0.06 | -0.07 | -0.09 | 3.30 | 3.56 | 3.40 | -0.01 | -0.14 | -0.32 | 1.233 | 1.387 | 132.11 | 28.8 |
| 9.5 | -0.46 | -0.21 | -0.59 | 0.04 | 0.06 | -0.03 | 3.25 | 3.46 | 3.06 | -0.05 | -0.09 | -0.26 | 1.196 | 1.361 | 131.00 | 28.4 |
| 9.6 | -0.31 | -0.30 | -0.50 | -0.02 | 0.07 | -0.01 | 3.20 | 3.48 | 3.12 | 0.08 | -0.03 | -0.28 | 1.208 | 1.353 | 131.66 | 28.0 |
| 9.7 | -0.40 | -0.41 | -0.47 | 0.01 | 0.02 | 0.09 | 3.11 | 3.25 | 3.09 | 0.03 | 0.07 | -0.25 | 1.173 | 1.343 | 132.04 | 28.1 |
| 9.8 | -0.34 | -0.39 | -0.56 | -0.03 | 0.01 | 0.12 | 3.02 | 3.06 | 2.93 | 0.03 | 0.04 | -0.13 | 1.141 | 1.316 | 130.76 | 27.7 |
| 9.9 | -0.38 | -0.16 | -0.58 | -0.06 | 0.03 | -0.02 | 2.98 | 3.04 | 2.84 | -0.03 | 0.03 | -0.14 | 1.140 | 1.295 | 129.97 | 27.2 |
| 10.0 | -0.24 | -0.36 | -0.49 | -0.01 | 0.00 | 0.11 | 2.96 | 3.12 | 2.71 | -0.13 | 0.06 | -0.19 | 1.138 | 1.288 | 130.50 | 26.9 |
| 10.1 | -0.33 | -0.28 | -0.34 | -0.01 | -0.03 | 0.07 | 3.04 | 3.02 | 2.68 | 0.04 | 0.01 | -0.11 | 1.144 | 1.275 | 130.47 | 26.4 |
| 10.2 | -0.40 | -0.31 | -0.28 | 0.02 | -0.02 | 0.08 | 2.95 | 2.94 | 2.67 | -0.06 | 0.01 | -0.12 | 1.127 | 1.265 | 130.82 | 26.4 |
| 10.3 | -0.39 | -0.27 | -0.33 | -0.04 | -0.05 | 0.03 | 2.91 | 2.97 | 2.78 | -0.08 | 0.05 | -0.17 | 1.135 | 1.272 | 132.80 | 26.5 |
| 10.4 | -0.35 | -0.44 | -0.33 | 0.08 | -0.01 | 0.11 | 2.87 | 3.07 | 2.75 | -0.07 | -0.09 | -0.23 | 1.128 | 1.284 | 135.30 | 26.9 |
| 10.5 | -0.44 | -0.46 | -0.43 | 0.07 | -0.03 | 0.19 | 2.88 | 2.73 | 2.62 | -0.05 | 0.00 | -0.08 | 1.080 | 1.269 | 135.06 | 27.2 |
| 10.6 | -0.47 | -0.38 | -0.42 | 0.10 | 0.02 | 0.08 | 2.78 | 2.86 | 2.56 | 0.04 | 0.01 | -0.02 | 1.082 | 1.263 | 135.71 | 27.1 |
| 10.7 | -0.42 | -0.53 | -0.41 | 0.03 | -0.05 | 0.14 | 2.86 | 2.82 | 2.64 | 0.08 | -0.02 | -0.08 | 1.085 | 1.278 | 138.56 | 27.4 |
| 10.8 | -0.44 | -0.40 | -0.44 | -0.03 | 0.01 | 0.09 | 2.82 | 2.75 | 2.57 | 0.04 | -0.01 | -0.08 | 1.076 | 1.260 | 137.95 | 27.0 |
| 10.9 | -0.62 | -0.54 | -0.48 | 0.00 | 0.01 | 0.16 | 2.79 | 2.86 | 2.51 | -0.03 | 0.06 | -0.07 | 1.055 | 1.289 | 142.45 | 28.3 |
| 11.0 | -0.72 | -0.55 | -0.50 | 0.04 | -0.03 | 0.21 | 2.75 | 2.67 | 2.46 | -0.07 | 0.01 | 0.04 | 1.026 | 1.280 | 142.75 | 28.6 |
| 11.1 | -0.71 | -0.59 | -0.56 | 0.08 | -0.02 | 0.09 | 2.52 | 2.70 | 2.40 | 0.08 | 0.01 | 0.06 | 0.999 | 1.271 | 143.02 | 28.9 |
| 11.2 | -0.64 | -0.72 | -0.61 | 0.00 | -0.08 | 0.05 | 2.47 | 2.59 | 2.27 | 0.05 | 0.00 | 0.01 | 0.968 | 1.263 | 143.39 | 29.2 |
| 11.3 | -0.67 | -0.71 | -0.51 | 0.07 | -0.06 | 0.07 | 2.51 | 2.49 | 2.24 | 0.08 | -0.09 | -0.01 | 0.966 | 1.250 | 143.15 | 28.8 |
| 11.4 | -0.73 | -0.82 | -0.52 | -0.08 | 0.01 | 0.11 | 2.41 | 2.39 | 2.14 | 0.05 | -0.08 | -0.02 | 0.929 | 1.247 | 144.03 | 29.5 |
| 11.5 | -0.85 | -0.81 | -0.33 | -0.02 | 0.10 | 0.10 | 2.47 | 2.31 | 2.13 | -0.05 | 0.09 | 0.07 | 0.932 | 1.238 | 144.25 | 29.2 |
| 11.6 | -0.93 | -0.88 | -0.50 | -0.02 | -0.10 | 0.03 | 2.27 | 2.26 | 2.20 | 0.00 | -0.02 | 0.03 | 0.894 | 1.253 | 147.34 | 30.7 |
| 11.7 | -0.87 | -0.80 | -0.47 | -0.02 | 0.00 | 0.05 | 2.13 | 2.02 | 2.20 | -0.05 | -0.11 | 0.06 | 0.872 | 1.213 | 143.88 | 30.0 |
| 11.8 | -0.87 | -0.77 | -0.59 | 0.06 | 0.00 | -0.03 | 2.03 | 2.13 | 2.20 | -0.01 | -0.01 | 0.02 | 0.867 | 1.223 | 146.24 | 30.4 |
| 11.9 | -0.86 | -0.83 | -0.52 | 0.02 | -0.04 | -0.04 | 2.10 | 2.05 | 2.07 | 0.05 | -0.09 | -0.02 | 0.856 | 1.212 | 146.12 | 30.3 |
| 12.0 | -0.95 | -0.82 | -0.64 | -0.06 | 0.06 | 0.02 | 1.91 | 1.87 | 2.04 | 0.02 | 0.00 | -0.08 | 0.806 | 1.205 | 146.52 | 31.7 |
| 12.1 | -0.83 | -0.79 | -0.64 | -0.04 | 0.03 | 0.01 | 1.93 | 1.81 | 1.99 | 0.03 | 0.00 | -0.04 | 0.806 | 1.185 | 145.28 | 30.9 |
| 12.2 | -0.90 | -0.76 | -0.63 | -0.07 | 0.00 | 0.11 | 1.87 | 1.83 | 2.00 | -0.06 | 0.03 | -0.04 | 0.801 | 1.185 | 146.57 | 31.2 |
| 12.3 | -0.88 | -0.69 | -0.60 | 0.03 | -0.02 | 0.11 | 1.75 | 1.70 | 1.87 | -0.08 | 0.00 | -0.04 | 0.773 | 1.148 | 143.14 | 30.7 |
| 12.4 | -0.89 | -0.80 | -0.77 | 0.01 | 0.00 | 0.10 | 1.73 | 1.77 | 1.87 | 0.01 | 0.03 | 0.00 | 0.759 | 1.180 | 148.34 | 32.4 |
| 12.5 | -0.87 | -0.77 | -0.65 | 0.00 | -0.05 | 0.10 | 1.56 | 1.62 | 1.67 | 0.02 | -0.03 | 0.06 | 0.715 | 1.129 | 143.07 | 32.3 |
| 12.6 | -0.80 | -0.77 | -0.61 | 0.04 | 0.01 | 0.05 | 1.52 | 1.54 | 1.68 | -0.02 | -0.05 | 0.03 | 0.711 | 1.111 | 141.86 | 31.8 |
| 12.7 | -0.86 | -0.71 | -0.65 | 0.05 | 0.00 | 0.06 | 1.52 | 1.54 | 1.71 | 0.01 | 0.01 | 0.09 | 0.713 | 1.117 | 143.79 | 32.0 |
| 12.8 | -0.90 | -0.77 | -0.73 | -0.05 | -0.04 | -0.01 | 1.45 | 1.46 | 1.65 | 0.05 | -0.07 | 0.01 | 0.676 | 1.123 | 145.64 | 33.7 |
| 12.9 | -0.81 | -0.60 | -0.64 | -0.07 | 0.01 | 0.05 | 1.33 | 1.47 | 1.59 | -0.05 | -0.05 | 0.01 | 0.684 | 1.072 | 140.18 | 31.6 |
| 13.0 | -0.80 | -0.75 | -0.83 | 0.08 | 0.00 | 0.04 | 1.23 | 1.42 | 1.53 | -0.05 | -0.06 | 0.09 | 0.636 | 1.095 | 144.30 | 34.5 |
| 13.1 | -0.77 | -0.81 | -0.77 | 0.01 | 0.03 | 0.00 | 1.23 | 1.37 | 1.39 | 0.02 | -0.07 | 0.00 | 0.617 | 1.078 | 143.10 | 34.7 |
| 13.2 | -0.68 | -0.72 | -0.72 | 0.02 | 0.06 | 0.06 | 1.16 | 1.29 | 1.36 | 0.02 | -0.01 | 0.03 | 0.610 | 1.039 | 139.03 | 33.6 |
| 13.3 | -0.65 | -0.62 | -0.65 | 0.00 | 0.03 | 0.01 | 1.15 | 1.20 | 1.28 | 0.03 | 0.00 | 0.06 | 0.602 | 1.002 | 135.06 | 32.6 |
| 13.4 | -0.66 | -0.65 | -0.64 | -0.01 | 0.02 | 0.00 | 1.14 | 1.22 | 1.26 | 0.00 | 0.02 | -0.02 | 0.601 | 1.005 | 136.43 | 32.8 |
| 13.5 | -0.64 | -0.67 | -0.66 | -0.01 | -0.01 | 0.06 | 1.09 | 1.21 | 1.26 | 0.00 | -0.03 | 0.02 | 0.592 | 1.003 | 137.27 | 33.2 |
| 13.6 | -0.64 | -0.66 | -0.69 | 0.00 | 0.03 | 0.06 | 0.98 | 1.05 | 1.15 | 0.02 | -0.05 | 0.05 | 0.542 | 0.978 | 134.85 | 35.1 |
| 13.7 | -0.61 | -0.62 | -0.67 | 0.00 | 0.03 | 0.02 | 0.98 | 1.07 | 1.06 | 0.00 | 0.01 | 0.06 | 0.539 | 0.961 | 133.45 | 34.6 |
| 13.8 | -0.56 | -0.66 | -0.62 | -0.03 | 0.02 | -0.03 | 0.94 | 1.02 | 1.01 | 0.02 | -0.02 | 0.06 | 0.526 | 0.942 | 131.73 | 34.6 |
| 13.9 | -0.54 | -0.60 | -0.60 | -0.01 | 0.04 | 0.00 | 0.91 | 0.91 | 1.00 | -0.02 | 0.01 | 0.01 | 0.513 | 0.918 | 129.32 | 34.5 |
| 14.0 | -0.51 | -0.58 | -0.57 | 0.00 | 0.01 | 0.01 | 0.87 | 0.87 | 0.93 | -0.03 | 0.01 | 0.01 | 0.497 | 0.895 | 127.06 | 34.7 |
| 14.1 | -0.53 | -0.52 | -0.56 | 0.00 | 0.03 | 0.03 | 0.86 | 0.82 | 0.87 | -0.01 | 0.01 | 0.01 | 0.483 | 0.877 | 125.37 | 34.9 |
| 14.5 | -0.35 | -0.37 | -0.39 | 0.01 | 0.02 | 0.01 | 0.76 | 0.70 | 0.78 | -0.02 | 0.01 | 0.04 | 0.481 | 0.775 | 113.89 | 31.2 |
| 15.0 | -0.30 | -0.26 | -0.31 | 0.01 | 0.03 | -0.01 | 0.59 | 0.58 | 0.61 | -0.01 | 0.02 | 0.03 | 0.431 | 0.690 | 104.94 | 31.7 |
| 15.5 | -0.15 | -0.13 | -0.15 | 0.00 | 0.01 | -0.02 | 0.48 | 0.49 | 0.53 | 0.01 | 0.00 | 0.01 | 0.433 | 0.577 | 90.66 | 27.4 |
| 16.0 | -0.05 | -0.02 | -0.04 | 0.00 | 0.01 | -0.01 | 0.39 | 0.46 | 0.44 | 0.00 | 0.01 | 0.03 | 0.442 | 0.484 | 78.48 | 23.7 |
| 16.5 | 0.06 | 0.08 | 0.04 | 0.00 | 0.01 | -0.02 | 0.34 | 0.39 | 0.38 | -0.01 | 0.02 | 0.00 | 0.465 | 0.396 | 66.23 | 19.3 |
| 17.0 | 0.15 | 0.16 | 0.14 | 0.01 | 0.00 | -0.01 | 0.32 | 0.36 | 0.33 | -0.01 | 0.01 | 0.01 | 0.507 | 0.332 | 57.20 | 14.9 |
| 17.5 | 0.23 | 0.22 | 0.22 | 0.00 | -0.01 | -0.02 | 0.27 | 0.29 | 0.29 | 0.00 | -0.01 | 0.00 | 0.539 | 0.264 | 46.88 | 11.6 |
| 18.0 | 0.31 | 0.30 | 0.30 | 0.00 | 0.00 | -0.01 | 0.25 | 0.28 | 0.26 | 0.00 | 0.01 | -0.01 | 0.595 | 0.221 | 40.29 | 8.2 |
| 18.5 | 0.37 | 0.38 | 0.36 | 0.00 | -0.01 | -0.01 | 0.21 | 0.24 | 0.22 | 0.00 | 0.01 | -0.01 | 0.634 | 0.178 | 33.36 | 6.1 |
| 19.0 | 0.43 | 0.41 | 0.42 | 0.00 | 0.00 | 0.00 | 0.21 | 0.21 | 0.20 | 0.00 | 0.00 | -0.01 | 0.666 | 0.155 | 29.90 | 4.9 |
| 19.5 | 0.47 | 0.48 | 0.47 | 0.00 | 0.00 | 0.00 | 0.18 | 0.19 | 0.18 | 0.00 | 0.00 | 0.00 | 0.699 | 0.130 | 25.62 | 3.7 |
| 20.0 | 0.54 | 0.53 | 0.54 | 0.00 | 0.00 | 0.00 | 0.15 | 0.17 | 0.17 | 0.00 | 0.00 | 0.00 | 0.740 | 0.112 | 22.65 | 2.6 |
| 20.5 | 0.59 | 0.59 | 0.59 | 0.00 | 0.00 | 0.00 | 0.14 | 0.15 | 0.15 | 0.00 | 0.00 | -0.01 | 0.772 | 0.095 | 19.73 | 1.9 |
| 21.0 | 0.64 | 0.64 | 0.63 | 0.00 | 0.00 | 0.00 | 0.13 | 0.13 | 0.14 | 0.00 | 0.00 | 0.00 | 0.802 | 0.082 | 17.46 | 1.4 |
| 21.5 | 0.70 | 0.69 | 0.69 | 0.00 | 0.00 | 0.00 | 0.12 | 0.12 | 0.12 | 0.00 | 0.01 | 0.00 | 0.835 | 0.072 | 15.68 | 1.0 |
| 22.0 | 0.74 | 0.74 | 0.74 | 0.00 | 0.00 | 0.00 | 0.11 | 0.11 | 0.11 | 0.00 | 0.00 | 0.00 | 0.862 | 0.063 | 14.14 | 0.7 |

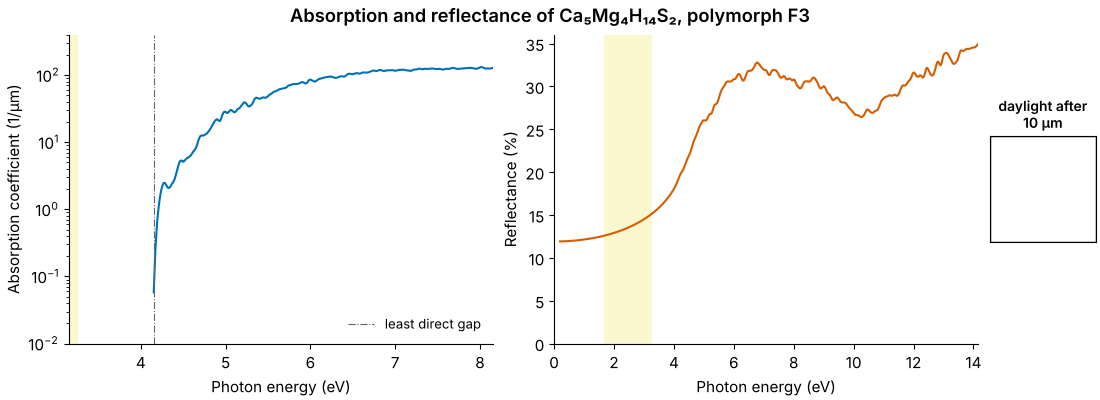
Ordering F3-1 (P1). The absorption coefficient of the mean permittivity (left), and the reflectance face on as a mean over polarisations, smoothed by 0.05 eV (middle), moved up by 0.55 eV to HSE06's gap. Yellow marks the visible range. The square is the colour of daylight after 10 µm of the crystal, with no loss to reflection.

Daylight that has passed 10 µm of the crystal has the CIELAB coordinates L* 100, a* 0, b* 0, which is colourless. With no shift it has L* 100, a* 0, b* 0, which is colourless. Daylight and the eye are the CIE's standards, D65 and the observer of 1931. Excitons, which are left out, absorb below the gap, and so could colour it.

These are the most prominent peaks of the mean ε₂ between bands below 14 eV, after smoothing by 0.1 eV. The shares are those of the transitions within 0.25 eV of each, by the shells on which they start and end.

| Energy (eV) | ε₂ | Largest shares |
| --- | --- | --- |
| 6.52 | 7.66 | H s → Ca d 39%, S p → Ca d 19% and Ca d → Ca d 10% |

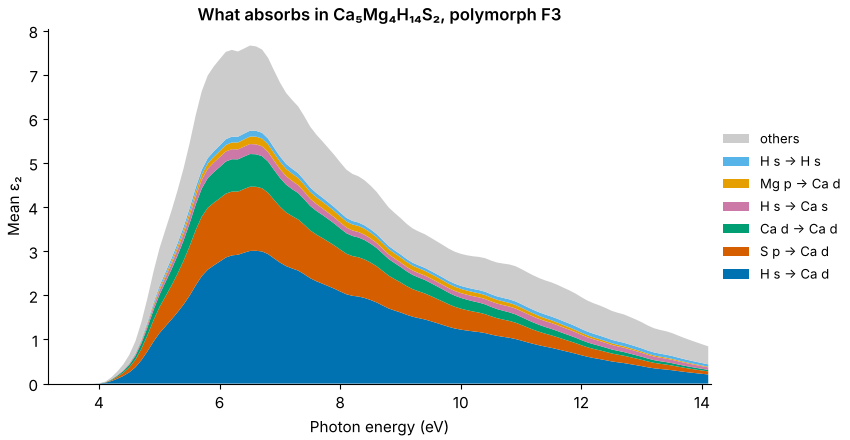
Ordering F3-1 (P1). The mean ε₂, moved up by 0.55 eV to HSE06's gap, smoothed by 0.1 eV and split by the shells on which its transitions start and end. The shares are those at the coarser mesh's points, by the states' weights in the atoms' spheres.

#### Energy loss and films

A fast electron loses energy in proportion to −Im(1/ε), which peaks at a plasmon, where ε₁ passes through zero. A peak at which ε₁ stays far from zero comes from transitions between bands, and the main plasmon can lie above the range shown. Local fields, which are left out, move such peaks, and transitions above 30 eV count here only by their static part.

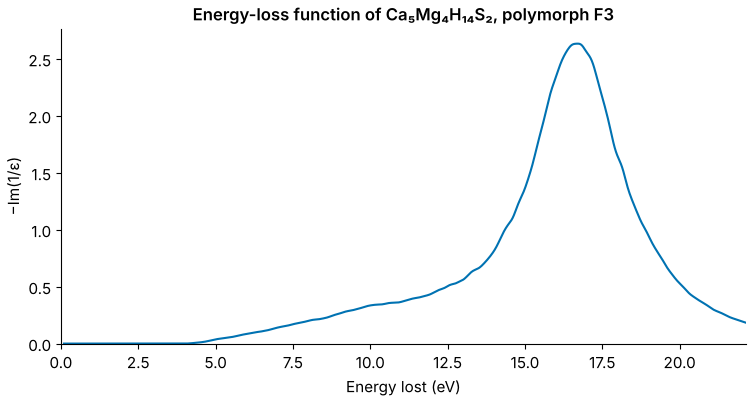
Ordering F3-1 (P1). The loss function of the mean permittivity, as fast electrons would see it at small angles, moved up by 0.55 eV to HSE06's gap, smoothed by 0.1 eV.

| Peak (eV) | −Im(1/ε) | ε₁ there | ε₂ there |
| --- | --- | --- | --- |
| 16.70 | 2.63 | 0.10 | 0.35 |

A free-standing film of thickness d passes the share |(1 − r²) e^(iδ) / (1 − r² e^(2iδ))|² of the light, with r = (√ε − 1)/(√ε + 1) and δ = 2π √ε d/λ. The table gives it in %, for the mean permittivity.

| Wavelength (nm) | 50 nm | 200 nm | 1000 nm |
| --- | --- | --- | --- |
| 193 | 0.4 | 0.0 | 0.0 |
| 248 | 13.9 | 0.2 | 0.0 |
| 355 | 58.8 | 56.1 | 95.3 |
| 405 | 56.1 | 76.6 | 97.5 |
| 486 | 58.4 | 78.1 | 97.3 |
| 589 | 63.8 | 59.9 | 76.7 |
| 656 | 67.4 | 70.5 | 60.5 |
| 1064 | 82.7 | 79.5 | 94.4 |
| 1550 | 90.7 | 61.9 | 67.8 |
| 2500 | 96.1 | 68.7 | 66.8 |

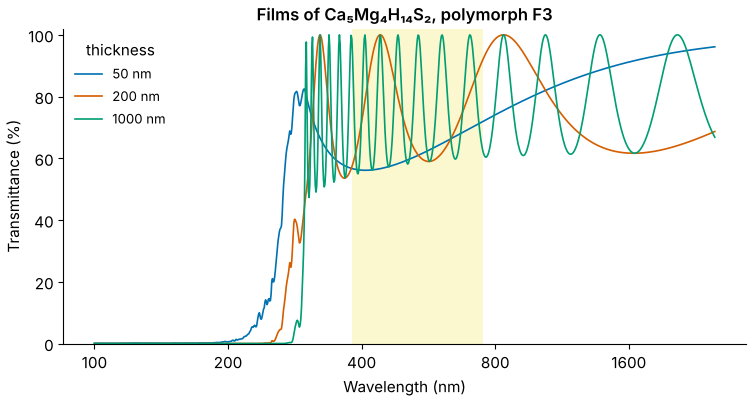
Ordering F3-1 (P1). The transmittance of free-standing films of fine grains, with their interference fringes, moved up by 0.55 eV to HSE06's gap. Yellow marks the visible range.

#### Refractive index

Under the gap the principal indices are the roots of the tensor's eigenvalues, and the birefringence is the greatest less the least. The lattice's part, which lowers the index in the infrared, is left out.

| Wavelength (nm) | Least | Middle | Greatest | Mean | Birefringence |
| --- | --- | --- | --- | --- | --- |
| 355 | 2.297 | 2.323 | 2.342 | 2.321 | 0.045 |
| 405 | 2.222 | 2.241 | 2.255 | 2.239 | 0.033 |
| 486 | 2.159 | 2.173 | 2.183 | 2.172 | 0.025 |
| 589 | 2.119 | 2.131 | 2.139 | 2.130 | 0.021 |
| 656 | 2.103 | 2.115 | 2.123 | 2.114 | 0.019 |
| 1064 | 2.067 | 2.076 | 2.083 | 2.075 | 0.016 |
| 1550 | 2.055 | 2.065 | 2.071 | 2.064 | 0.016 |
| 2500 | 2.049 | 2.058 | 2.064 | 2.057 | 0.015 |
| 5000 | 2.047 | 2.055 | 2.061 | 2.054 | 0.015 |

The Abbe number is (n₅₈₉ − 1)/(n₄₈₆ − n₆₅₆) = 1.1296/0.05817 = 19. Infrared phonons and excitons, which are missing, would both lower it.

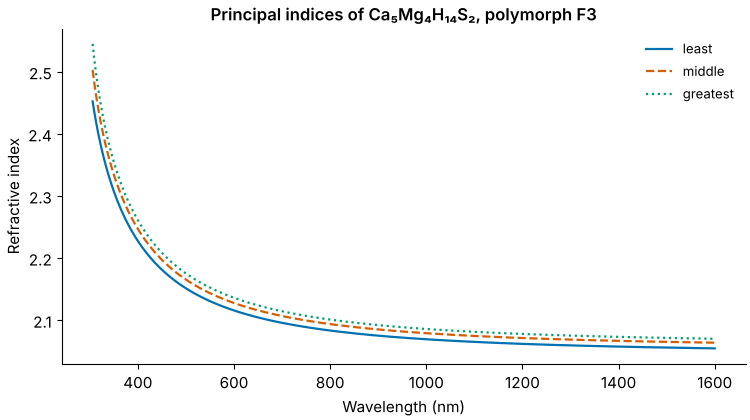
Ordering F3-1 (P1). The three principal refractive indices where the crystal doesn't absorb by direct transitions, moved up by 0.55 eV to HSE06's gap. The lattice's part is left out.

Up to 3.11 eV the mean permittivity fits Sellmeier's form n² = 1.9327 + 2.2847 λ²/(λ² − 0.04238), with λ in µm, and misses by 3.2e-04 as a root mean square. From it come the group index, n − λ dn/dλ, and the dispersion of the group velocity, λ³/(2πc²) d²n/dλ². The lattice's part, which turns the dispersion negative in the infrared, is left out.

| Wavelength (nm) | Index | Group index | Dispersion (fs²/mm) |
| --- | --- | --- | --- |
| 405 | 2.239 | 2.718 | 1437 |
| 486 | 2.172 | 2.452 | 904 |
| 589 | 2.130 | 2.300 | 617 |
| 656 | 2.114 | 2.245 | 514 |
| 1064 | 2.075 | 2.120 | 263 |
| 1550 | 2.064 | 2.084 | 170 |
| 2500 | 2.057 | 2.065 | 102 |

#### Excitons

The gap is indirect, so this is the exciton between the two band edges, and not the one that light makes directly. The band structure's run gave the edges' curvatures along x, y and z, as inverse masses in units of the free electron's: 0.520, 0.835, 0.457 for holes and 1.375, 0.556, 0.210 for electrons. Their means are 0.604 and 0.714, so the reduced mass is μ = 1/(0.604 + 0.714) = 0.759. With the electronic permittivity ε = 4.22, the hydrogen model binds an exciton by 13.606 eV × μ/ε² = 581 meV, at a radius of 0.529 Å × ε/μ = 2.9 Å. That radius is under 8 Å, the least at which the model is trusted here, so the number only says that the exciton is tightly bound.

#### Error bars

Each value was found again from the coarser mesh's spectrum, and with the gap raised by its own error bar. Its error bar is the root of the sum of the two changes' squares. That covers the sampling of the Brillouin zone alone. The last column has each value with r²SCAN+rVV10's own gap, and so shows how much it hangs on the functional. Neither covers excitons, local fields or the lattice's motion.

|  | Finer mesh | Coarser mesh | Gap raised by its error bar | ± | With no shift |
| --- | --- | --- | --- | --- | --- |
| Mean electronic permittivity after the shift | 4.217 | 4.223 | 4.216 | 0.006 | 4.478 |
| Least principal permittivity | 4.185 | 4.192 | 4.184 | 0.007 | 4.439 |
| Greatest principal permittivity | 4.246 | 4.251 | 4.244 | 0.006 | 4.512 |
| Mean index at 589 nm | 2.1296 | 2.1314 | 2.1292 | 0.0018 | 2.2162 |
| Birefringence at 589 nm without local fields | 0.0207 | 0.0200 | 0.0207 | 0.0007 | 0.0266 |
| Abbe number | 19.4 | 19.4 | 19.4 | 0.1 | 15.2 |
| Energy at which absorption first reaches 1 per µm (eV) | 4.207 | 4.223 | 4.210 | 0.016 | 3.659 |
| Absorption 0.5 eV above the least direct gap (1/µm) | 8.38 | 8.47 | 8.28 | 0.13 | 7.12 |
| Absorption 1 eV above the least direct gap (1/µm) | 31.54 | 27.47 | 31.40 | 4.08 | 27.68 |
| Reflectance at 589 nm (%) | 13.03 | 13.05 | 13.02 | 0.03 | 14.30 |

The error bar of HSE06's gaps is the 0.0029 eV between its two meshes, and covers the mesh alone.

### Ordering F3-5 (P1)

#### Set-up

The cell has 50 atoms, and these vectors in Å, which fix the axes x, y and z and all fractional coordinates: a₁ = (7.2566, 0.0056, 0.0049); a₂ = (1.7910, 8.6614, 0.0053); a₃ = (1.7279, 1.3625, 9.4949). The ground state is that of r²SCAN+rVV10 in VASP, at 600 eV on a 3×2×2 mesh, with 168 valence electrons.

```
       N       E                     dE             d eps       ncg     rms          rms(c)
DAV:   1    -0.313548906473E+03   -0.31355E+03   -0.70306E+00  2736   0.913E+00    0.260E+00
DAV:   2    -0.313536295703E+03    0.12611E-01   -0.52863E-01  3560   0.387E+00    0.197E+00
DAV:   3    -0.313511593625E+03    0.24702E-01   -0.52527E-02  3616   0.889E-01    0.166E+00
DAV:   4    -0.313504013608E+03    0.75800E-02   -0.13504E-02  3568   0.396E-01    0.445E-01
DAV:   5    -0.313502445198E+03    0.15684E-02   -0.10593E-02  3416   0.318E-01    0.177E-01
DAV:   6    -0.313502438277E+03    0.69211E-05   -0.11417E-03  3304   0.145E-01    0.102E-01
DAV:   7    -0.313502460210E+03   -0.21933E-04   -0.42469E-04  2616   0.493E-02    0.464E-02
DAV:   8    -0.313502431273E+03    0.28937E-04   -0.72101E-05  2600   0.376E-02    0.280E-02
DAV:   9    -0.313502423347E+03    0.79260E-05   -0.52705E-05  2424   0.248E-02
   1 F= -.31350242E+03 E0= -.31350242E+03  d E =-.438694E-30
```

Its density was then held while many empty bands were found on other meshes. ε₂ is the sum of the squared dipoles of all the vertical transitions at each energy, integrated by tetrahedra, and ε₁ follows from it by the Kramers–Kronig relation. This treats electrons and holes as independent, so it has no excitons, no local fields and no transitions that need a phonon. These are the optical run's main settings.

```
ENCUT = 600
NBANDS = 259
ISMEAR = -5
SIGMA = 0.03
METAGGA = R2SCAN
LUSE_VDW = True
BPARAM = 11.95
CPARAM = 0.0093
ICHARG = 11
LOPTICS = True
OMEGAMAX = 120
NEDOS = 12001
CSHIFT = 1e-06
```

#### Convergence

On the 3×3×2 mesh VASP's real part begins with the static tensor:

```
  frequency dependent      REAL DIELECTRIC FUNCTION (independent particle, no local field effects) density-density
     E(ev)        X           Y           Z          XY          YZ          ZX
    0.000000    4.478999    4.516808    4.549688    0.002949   -0.011510    0.006869
```

On the 4×4×3 mesh VASP's real part begins with the static tensor:

```
  frequency dependent      REAL DIELECTRIC FUNCTION (independent particle, no local field effects) density-density
     E(ev)        X           Y           Z          XY          YZ          ZX
    0.000000    4.459294    4.513140    4.538839    0.002235   -0.012567    0.007421
```

| Mesh | Distinct points | Bands | Complete to (eV) | Least direct gap (eV) | ε₁(0) along x | Along y | Along z | Mean |
| --- | --- | --- | --- | --- | --- | --- | --- | --- |
| 3×3×2 | 10 | 272 | 21.85 | 3.609 | 4.479 | 4.517 | 4.550 | 4.515 |
| 4×4×3 | 26 | 272 | 21.78 | 3.679 | 4.459 | 4.513 | 4.539 | 4.504 |

A run is complete up to its top band's lowest level, measured from the valence top. VASP rounds the number of bands up to suit its processors, so two meshes can have unlike numbers. The finer mesh is the one used from here on. As a check, the static limit was also summed directly from the dipoles at the mesh's points, as ε = 1 + (8π e²/V) Σ w r²/ΔE, where r² is the squared dipole as a mean over x, y and z, with e² = 14.400 eV Å, V = 596.57 Å³ and w each point's weight with its spins. That gives 4.504, against 4.504 from VASP. Up to 19 eV, where both runs are complete, this sum is 4.354 on the coarser mesh and 4.346 on the finer. The table shows how this sum and the oscillator strengths build up with the transitions' energy.

| Up to (eV) | ε₁(0) so far | Electrons' worth of strength |
| --- | --- | --- |
| 4 | 1.018 | 0.12 |
| 5 | 1.462 | 4.24 |
| 6 | 2.304 | 15.30 |
| 7 | 2.980 | 27.52 |
| 8 | 3.414 | 37.99 |
| 9 | 3.693 | 46.66 |
| 10 | 3.896 | 54.56 |
| 11 | 4.056 | 62.13 |
| 12 | 4.164 | 68.29 |
| 14 | 4.274 | 76.12 |
| 16 | 4.317 | 80.31 |
| 18 | 4.339 | 82.96 |
| 20 | 4.351 | 84.87 |
| 22 | 4.358 | 86.26 |
| 24 | 4.362 | 87.07 |
| 26 | 4.392 | 95.27 |
| 28 | 4.443 | 111.31 |
| 30 | 4.484 | 126.11 |
| all | 4.504 | 135.85 |

A complete set of bands would give about the cell's 168 electrons, so 32 are missing, all in transitions above 21.78 eV. One electron's strength at the energy ΔE adds (4π e² ħ²/mV)/ΔE² = 2.31 eV²/ΔE² to the static permittivity. So the permittivity here is too low, by at most 32 × 2.31/21.78² = 0.16, and by less as far as those transitions lie higher.

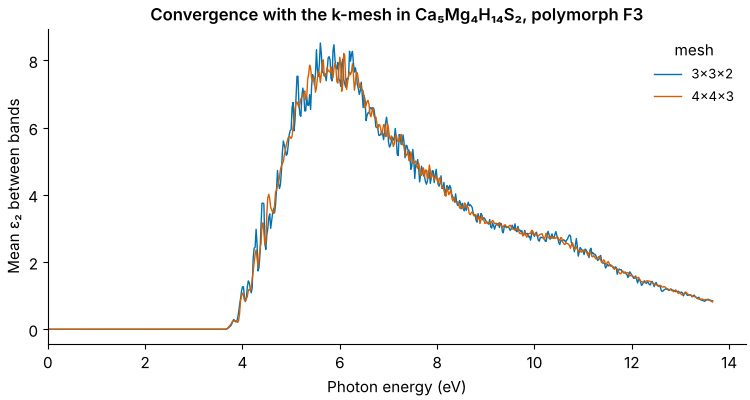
Ordering F3-5 (P1). The mean ε₂ of transitions between bands on each k-mesh, as calculated, with no shift and no further smoothing.

#### The gap

The band edges were sought on the finer mesh and in a further run at the held density, at Γ and at the band edges' own points. These are VASP's levels in eV round the gap, where the edges and the least direct gap lie.

```
 k-point     8 :       0.0000    0.5000    0.0000
  band No.  band energies     occupation
     83       2.1344      2.00000
     84       2.4403      2.00000
     85       6.3562      0.00000
     86       6.4081      0.00000
 k-point     3 :       0.5000    0.3333    0.3333
  band No.  band energies     occupation
     83       2.1426      2.00000
     84       2.3600      2.00000
     85       6.0301      0.00000
     86       6.2568      0.00000
```

So r²SCAN+rVV10 has the valence top at (0, 0.5, 0) and the conduction bottom at (0.5, 0.333, 0.333), and its gap is 6.0301 − 2.4403 = 3.590 eV. The least direct gap is 3.670 eV, at (0.5, 0.333, 0.333).

A semilocal functional tends to make gaps too narrow, so the levels were calculated again in the hybrid HSE06. A gap needs fewer k-points than a spectrum does. It was run at 500 eV on a 2×2×2 mesh, with the band edges' own points added at no weight where the mesh lacks them. r²SCAN was run first with the same settings and no rVV10, to give the starting orbitals and a gap to compare with.

```
 k-point     3 :       0.0000    0.5000    0.0000
  band No.  band energies     occupation
     83       2.1494      2.00000
     84       2.4500      2.00000
     85       6.3930      0.00000
     86       6.4406      0.00000
 k-point     8 :       0.5000    0.5000    0.5000
  band No.  band energies     occupation
     83       2.1765      2.00000
     84       2.3810      2.00000
     85       6.0298      0.00000
     86       6.3984      0.00000
 k-point     5 :       0.0000    0.0000    0.5000
  band No.  band energies     occupation
     83       2.2915      2.00000
     84       2.4045      2.00000
     85       6.0416      0.00000
     86       6.3563      0.00000
```

Its gap is 6.0298 − 2.4500 = 3.580 eV, and its least direct gap among these few points 3.637 eV. The hybrid then took these settings and cycles.

```
ENCUT = 500
NBANDS = 112
GGA = PE
LHFCALC = True
HFSCREEN = 0.20787
PRECFOCK = Fast
```

```
       N       E                     dE             d eps       ncg     rms          rms(c)
DAV:   1    -0.252552942607E+03   -0.25255E+03   -0.40580E+00  3208   0.103E+01    0.273E+00
DAV:   2    -0.252586337114E+03   -0.33395E-01   -0.14267E-01  3672   0.224E+00    0.239E+00
DAV:   3    -0.252580297370E+03    0.60397E-02   -0.72743E-03  3232   0.408E-01    0.182E+00
DAV:   4    -0.252576841024E+03    0.34563E-02   -0.30942E-03  2544   0.163E-01    0.135E+00
DAV:   5    -0.252575358515E+03    0.14825E-02   -0.19181E-03  2424   0.152E-01    0.997E-01
DAV:   6    -0.252574744760E+03    0.61376E-03   -0.82778E-04  1960   0.112E-01    0.736E-01
DAV:   7    -0.252574473885E+03    0.27088E-03   -0.32413E-04  1616   0.123E-01
   1 F= -.25257447E+03 E0= -.25257447E+03  d E =-.518929E-20
```

These are its levels at every point that was run.

```
 k-point     1 :       0.0000    0.0000    0.0000
  band No.  band energies     occupation
     83       1.7579      2.00000
     84       1.9026      2.00000
     85       6.4143      0.00000
     86       6.5857      0.00000
 k-point     2 :       0.5000    0.0000    0.0000
  band No.  band energies     occupation
     83       1.6025      2.00000
     84       1.8738      2.00000
     85       6.2236      0.00000
     86       6.3845      0.00000
 k-point     3 :       0.0000    0.5000    0.0000
  band No.  band energies     occupation
     83       1.7464      2.00000
     84       2.0707      2.00000
     85       6.5482      0.00000
     86       6.6109      0.00000
 k-point     4 :       0.5000    0.5000    0.0000
  band No.  band energies     occupation
     83       1.7120      2.00000
     84       1.8871      2.00000
     85       6.3865      0.00000
     86       6.4048      0.00000
 k-point     5 :       0.0000    0.0000    0.5000
  band No.  band energies     occupation
     83       1.9060      2.00000
     84       2.0192      2.00000
     85       6.1808      0.00000
     86       6.5502      0.00000
 k-point     6 :       0.5000    0.0000    0.5000
  band No.  band energies     occupation
     83       1.6937      2.00000
     84       1.9756      2.00000
     85       6.3541      0.00000
     86       6.5415      0.00000
 k-point     7 :       0.0000    0.5000    0.5000
  band No.  band energies     occupation
     83       1.8773      2.00000
     84       2.0334      2.00000
     85       6.3967      0.00000
     86       6.5396      0.00000
 k-point     8 :       0.5000    0.5000    0.5000
  band No.  band energies     occupation
     83       1.7822      2.00000
     84       1.9995      2.00000
     85       6.1729      0.00000
     86       6.5556      0.00000
 k-point     9 :       0.0000   -0.3333    0.3333
  band No.  band energies     occupation
     83       1.8880      2.00000
     84       2.0654      2.00000
     85       6.3393      0.00000
     86       6.5748      0.00000
 k-point    10 :       0.5000    0.3333    0.3333
  band No.  band energies     occupation
     83       1.7514      2.00000
     84       1.9880      2.00000
     85       6.2109      0.00000
     86       6.4555      0.00000
```

The valence top lies at (0, 0.5, 0) and the conduction bottom at (0.5, 0.5, 0.5), so the gap is 6.1729 − 2.0707 = 4.102 eV. Among these points the least direct gap is 4.162 eV, at (0, 0, 0.5). At the same settings the hybrid thus changes the gap by +0.522 eV. Those settings, with no rVV10, a lower cutoff and fewer points, take the gap from r²SCAN+rVV10's 3.590 to 3.580 eV, which no error bar here covers. Against the gap of the spectrum's own bands, HSE06's lies 4.1022 − 3.5898 = 0.5124 eV higher. Moving all their empty levels up by that puts their least direct gap at 3.670 + 0.512 = 4.18 eV.

For an error bar both were run again on a 2×1×1 mesh. First r²SCAN, then HSE06:

```
 k-point     3 :       0.0000   -0.3333    0.3333
  band No.  band energies     occupation
     83       2.2664      2.00000
     84       2.4402      1.50194
     85       6.2056      0.00000
     86       6.3855      0.00000
 k-point     4 :       0.5000    0.3333    0.3333
  band No.  band energies     occupation
     83       2.1504      2.00000
     84       2.3655      1.99997
     85       6.0705      0.00000
     86       6.2923      0.00000
```

```
 k-point     3 :       0.0000   -0.3333    0.3333
  band No.  band energies     occupation
     83       1.8962      2.00000
     84       2.0731      1.42441
     85       6.3343      0.00000
     86       6.5697      0.00000
 k-point     4 :       0.5000    0.3333    0.3333
  band No.  band energies     occupation
     83       1.7602      2.00000
     84       1.9926      1.99999
     85       6.2139      0.00000
     86       6.4516      0.00000
```

Filled bands are counted from the number of electrons, so the lower half of each point's levels is filled. VASP prints other occupations for some, since it smears them, and points of no weight don't set its Fermi level.

Here the gaps are 6.0705 − 2.4402 = 3.630 eV and 6.2139 − 2.0731 = 4.141 eV, so the hybrid's change is +0.510 eV. HSE06's gaps on the two meshes differ by |4.1022 − 4.1408| = 0.0386 eV.

Spin–orbit coupling was left out, since no p, d or f shell of arsenic or a heavier element makes up 5% of either band edge.

#### Which transitions are allowed

A transition's oscillator strength along an axis is f = ΔE |r|² / (ħ²/2m), with r the dipole between its two states, read from VASP's file WAVEDER. It is added up over degenerate levels, for one spin. ħ²/2m is 3.810 eV Å². Here and below, physical constants are CODATA's. V1 is the highest filled band and C1 the lowest empty one. Here a transition counts as allowed if f reaches 0.05 along some axis, as forbidden if it stays under 0.001, and as weak in between. These are the lowest at the points of the further run, among those from at most the 11 highest filled bands to at most the 7 lowest empty ones, with r²SCAN+rVV10's own energies.

At (0.5, 0.5, 0.333):

| ΔE (eV) | From | To | r² along x, y, z (Å²) | f along x | f along y | f along z | Kind |
| --- | --- | --- | --- | --- | --- | --- | --- |
| 3.679 | V1 (H s 69%, Ca d 14% and S p 11%) | C1 (Ca d 65% and Mg s 14%) | 0.0118, 0.0186, 0.0087 | 0.0114 | 0.0180 | 0.0084 | weak |
| 3.908 | V2 (H s 44% and S p 40%) | C1 (Ca d 65% and Mg s 14%) | 0.0027, 0.0050, 0.0201 | 0.0028 | 0.0051 | 0.0206 | weak |
| 3.922 | V1 (H s 69%, Ca d 14% and S p 11%) | C2 (Ca d 70%) | 0.0628, 0.0098, 0.0541 | 0.0647 | 0.0101 | 0.0556 | allowed |
| 3.962 | V3 (H s 58%, S p 23% and Ca d 13%) | C1 (Ca d 65% and Mg s 14%) | 0.0036, 0.1032, 0.0934 | 0.0037 | 0.1074 | 0.0971 | allowed |
| 4.044 | V4 (H s 44%, S p 38% and Ca d 11%) | C1 (Ca d 65% and Mg s 14%) | 0.0252, 0.0682, 0.0278 | 0.0267 | 0.0723 | 0.0295 | allowed |
| 4.124 | V5 (H s 65%, Ca d 15% and S p 12%) | C1 (Ca d 65% and Mg s 14%) | 0.1141, 0.0241, 0.0158 | 0.1235 | 0.0261 | 0.0171 | allowed |
| 4.151 | V2 (H s 44% and S p 40%) | C2 (Ca d 70%) | 0.0200, 0.0447, 0.0023 | 0.0218 | 0.0487 | 0.0025 | weak |
| 4.186 | V1 (H s 69%, Ca d 14% and S p 11%) | C3 (Ca d 68%) | 0.0205, 0.0278, 0.0428 | 0.0225 | 0.0305 | 0.0470 | weak |
| 4.205 | V3 (H s 58%, S p 23% and Ca d 13%) | C2 (Ca d 70%) | 0.0298, 0.0289, 0.0322 | 0.0329 | 0.0319 | 0.0355 | weak |
| 4.211 | V1 (H s 69%, Ca d 14% and S p 11%) | C4 (Ca d 70%) | 0.0573, 0.0075, 0.1487 | 0.0633 | 0.0083 | 0.1643 | allowed |
| 4.219 | V6 (H s 52%, S p 25% and Ca d 16%) | C1 (Ca d 65% and Mg s 14%) | 0.0296, 0.0081, 0.0024 | 0.0328 | 0.0090 | 0.0027 | weak |
| 4.287 | V4 (H s 44%, S p 38% and Ca d 11%) | C2 (Ca d 70%) | 0.0355, 0.0153, 0.0088 | 0.0400 | 0.0173 | 0.0099 | weak |

At (0, -0.333, 0.333):

| ΔE (eV) | From | To | r² along x, y, z (Å²) | f along x | f along y | f along z | Kind |
| --- | --- | --- | --- | --- | --- | --- | --- |
| 3.736 | V1 (H s 70%, Ca d 14% and S p 10%) | C1 (Ca d 58% and Mg s 15%) | 0.0011, 0.1077, 0.0696 | 0.0011 | 0.1056 | 0.0682 | allowed |
| 3.913 | V2 (H s 59%, S p 23% and Ca d 12%) | C1 (Ca d 58% and Mg s 15%) | 0.0023, 0.0003, 0.0499 | 0.0023 | 0.0003 | 0.0512 | allowed |
| 3.918 | V1 (H s 70%, Ca d 14% and S p 10%) | C2 (Ca d 69%) | 0.0022, 0.0048, 0.2175 | 0.0022 | 0.0050 | 0.2236 | allowed |
| 4.056 | V3 (S p 80%) | C1 (Ca d 58% and Mg s 15%) | 0.0208, 0.0054, 0.0069 | 0.0221 | 0.0058 | 0.0074 | weak |
| 4.095 | V2 (H s 59%, S p 23% and Ca d 12%) | C2 (Ca d 69%) | 0.0004, 0.0047, 0.0964 | 0.0004 | 0.0050 | 0.1036 | allowed |
| 4.157 | V4 (H s 42%, S p 39% and Ca d 12%) | C1 (Ca d 58% and Mg s 15%) | 0.0052, 0.0341, 0.0675 | 0.0056 | 0.0372 | 0.0736 | allowed |
| 4.164 | V1 (H s 70%, Ca d 14% and S p 10%) | C3 (Ca d 61% and Mg s 12%) | 0.0018, 0.0184, 0.0222 | 0.0020 | 0.0202 | 0.0243 | weak |
| 4.226 | V1 (H s 70%, Ca d 14% and S p 10%) | C4 (Ca d 72%) | 0.0024, 0.0735, 0.0706 | 0.0026 | 0.0815 | 0.0783 | allowed |
| 4.233 | V5 (S p 46%, H s 36% and Ca d 12%) | C1 (Ca d 58% and Mg s 15%) | 0.0544, 0.0481, 0.0208 | 0.0605 | 0.0535 | 0.0231 | allowed |
| 4.238 | V3 (S p 80%) | C2 (Ca d 69%) | 0.1347, 0.0047, 0.0050 | 0.1498 | 0.0052 | 0.0055 | allowed |
| 4.287 | V6 (S p 53%, H s 28% and Ca d 12%) | C1 (Ca d 58% and Mg s 15%) | 0.0848, 0.0033, 0.0343 | 0.0954 | 0.0037 | 0.0385 | allowed |
| 4.295 | V1 (H s 70%, Ca d 14% and S p 10%) | C5 (Ca d 71%) | 0.0074, 0.0336, 0.0261 | 0.0084 | 0.0379 | 0.0294 | weak |

At (0.5, 0.333, 0.333):

| ΔE (eV) | From | To | r² along x, y, z (Å²) | f along x | f along y | f along z | Kind |
| --- | --- | --- | --- | --- | --- | --- | --- |
| 3.670 | V1 (H s 69%, Ca d 14% and S p 11%) | C1 (Ca d 65% and Mg s 14%) | 0.0224, 0.0156, 0.0331 | 0.0216 | 0.0150 | 0.0319 | weak |
| 3.888 | V2 (H s 47%, S p 36% and Ca d 10%) | C1 (Ca d 65% and Mg s 14%) | 0.0019, 0.0587, 0.0555 | 0.0019 | 0.0599 | 0.0566 | allowed |
| 3.897 | V1 (H s 69%, Ca d 14% and S p 11%) | C2 (Ca d 68%) | 0.0800, 0.0028, 0.0411 | 0.0819 | 0.0028 | 0.0420 | allowed |
| 3.997 | V3 (H s 58%, S p 23% and Ca d 13%) | C1 (Ca d 65% and Mg s 14%) | 0.0109, 0.0038, 0.0671 | 0.0114 | 0.0040 | 0.0704 | allowed |
| 4.080 | V4 (H s 54%, S p 25% and Ca d 14%) | C1 (Ca d 65% and Mg s 14%) | 0.0152, 0.0540, 0.0073 | 0.0162 | 0.0578 | 0.0078 | allowed |
| 4.101 | V1 (H s 69%, Ca d 14% and S p 11%) | C3 (Ca d 74%) | 0.0704, 0.0358, 0.0235 | 0.0758 | 0.0385 | 0.0253 | allowed |
| 4.114 | V2 (H s 47%, S p 36% and Ca d 10%) | C2 (Ca d 68%) | 0.0200, 0.0072, 0.0106 | 0.0216 | 0.0078 | 0.0114 | weak |
| 4.126 | V5 (H s 62%, S p 17% and Ca d 15%) | C1 (Ca d 65% and Mg s 14%) | 0.0517, 0.0067, 0.0176 | 0.0560 | 0.0072 | 0.0191 | allowed |
| 4.224 | V3 (H s 58%, S p 23% and Ca d 13%) | C2 (Ca d 68%) | 0.0182, 0.0269, 0.0084 | 0.0202 | 0.0298 | 0.0094 | weak |
| 4.235 | V1 (H s 69%, Ca d 14% and S p 11%) | C4 (Ca d 71%) | 0.0162, 0.0086, 0.1232 | 0.0180 | 0.0096 | 0.1370 | allowed |
| 4.259 | V6 (H s 48%, S p 31% and Ca d 14%) | C1 (Ca d 65% and Mg s 14%) | 0.0304, 0.0105, 0.0026 | 0.0340 | 0.0118 | 0.0029 | weak |
| 4.307 | V4 (H s 54%, S p 25% and Ca d 14%) | C2 (Ca d 68%) | 0.0091, 0.0166, 0.0117 | 0.0103 | 0.0188 | 0.0133 | weak |

At Γ:

| ΔE (eV) | From | To | r² along x, y, z (Å²) | f along x | f along y | f along z | Kind |
| --- | --- | --- | --- | --- | --- | --- | --- |
| 3.934 | V1 (H s 63%, Ca d 16% and S p 14%) | C1 (Ca d 67%) | 0.0016, 0.0025, 0.0028 | 0.0017 | 0.0026 | 0.0029 | weak |
| 4.074 | V2 (S p 72% and H s 15%) | C1 (Ca d 67%) | 0.0166, 0.0010, 0.0052 | 0.0178 | 0.0011 | 0.0055 | weak |
| 4.100 | V1 (H s 63%, Ca d 16% and S p 14%) | C2 (Ca d 66% and Mg s 10%) | 0.0064, 0.0842, 0.0001 | 0.0069 | 0.0906 | 0.0001 | allowed |
| 4.119 | V3 (H s 62%, S p 17% and Ca d 14%) | C1 (Ca d 67%) | 0.0049, 0.0219, 0.0000 | 0.0053 | 0.0237 | 0.0000 | weak |
| 4.155 | V1 (H s 63%, Ca d 16% and S p 14%) | C3 (Ca d 59% and Ca s 15%) | 0.0005, 0.1002, 0.0142 | 0.0006 | 0.1093 | 0.0155 | allowed |
| 4.240 | V2 (S p 72% and H s 15%) | C2 (Ca d 66% and Mg s 10%) | 0.0463, 0.0008, 0.0006 | 0.0515 | 0.0009 | 0.0007 | allowed |
| 4.246 | V4 (H s 43%, S p 39% and Ca d 12%) | C1 (Ca d 67%) | 0.0019, 0.0030, 0.0190 | 0.0022 | 0.0034 | 0.0212 | weak |
| 4.255 | V1 (H s 63%, Ca d 16% and S p 14%) | C4 (Ca d 76%) | 0.0001, 0.1610, 0.0163 | 0.0001 | 0.1798 | 0.0182 | allowed |
| 4.285 | V3 (H s 62%, S p 17% and Ca d 14%) | C2 (Ca d 66% and Mg s 10%) | 0.0001, 0.0101, 0.0009 | 0.0001 | 0.0113 | 0.0010 | weak |
| 4.295 | V2 (S p 72% and H s 15%) | C3 (Ca d 59% and Ca s 15%) | 0.0339, 0.0011, 0.0467 | 0.0382 | 0.0013 | 0.0526 | allowed |
| 4.331 | V5 (S p 69% and H s 14%) | C1 (Ca d 67%) | 0.0017, 0.0021, 0.0113 | 0.0020 | 0.0024 | 0.0129 | weak |
| 4.341 | V3 (H s 62%, S p 17% and Ca d 14%) | C3 (Ca d 59% and Ca s 15%) | 0.0014, 0.0081, 0.0006 | 0.0016 | 0.0092 | 0.0007 | weak |

The lowest transition, at (0.5, 0.333, 0.333), goes from H s 69%, Ca d 14% and S p 11% to Ca d 65% and Mg s 14%. It is weak, with f = 0.032 along z. The lowest allowed one at the points listed lies 0.066 eV higher, at (0, -0.333, 0.333).

#### The spectrum

These are rows of VASP's imaginary part, every 0.1 eV and then every 0.5, on the 4×4×3 mesh, from just under the gap, before any shift.

```
  frequency dependent IMAGINARY DIELECTRIC FUNCTION (independent particle, no local field effects) density-density
     E(ev)      X         Y         Z        XY        YZ        ZX
    3.400000    0.000000    0.000000    0.000000    0.000000    0.000000    0.000000
    3.500000    0.000000    0.000000    0.000000    0.000000    0.000000    0.000000
    3.600000    0.000000    0.000000    0.000000    0.000000    0.000000    0.000000
    3.700000    0.010627    0.058664    0.051632    0.005259   -0.022486   -0.003588
    3.800000    0.073608    0.329848    0.320922    0.053181   -0.093166   -0.030826
    3.900000    0.058403    0.220488    0.336734    0.012304   -0.161020    0.009921
    4.000000    0.578488    0.762851    1.837261    0.132842    0.118409    0.051892
    4.100000    0.755497    0.788056    1.289654    0.161359    0.065173   -0.014622
    4.200000    1.212578    1.460587    1.889383    0.032909   -0.154396    0.043028
    4.300000    1.548752    2.528974    2.346677   -0.083557   -0.498847    0.003452
    4.400000    2.513477    3.124690    4.112396   -0.219093   -0.479987    0.147835
    4.500000    2.211887    3.302444    4.951411    0.109927   -0.412405   -0.239567
    4.600000    2.750015    3.970297    3.900875    0.086715   -0.181556    0.209943
    4.700000    3.302585    4.135197    4.699454    0.220629    0.055846    0.079045
    4.800000    3.763526    5.823643    5.230962   -0.381080    0.005963   -0.121130
    4.900000    4.567239    6.356360    5.504675   -0.128065   -0.342275   -0.389543
    5.000000    4.753319    6.825287    5.433238    0.359643   -0.479833    0.017756
    5.100000    5.521250    8.341678    6.391634    0.131889   -0.014481    0.019559
    5.200000    6.538998    7.424398    6.725537    0.150938   -0.328267    0.439683
    5.300000    6.411371    7.061030    6.983152    0.061361   -0.241364    0.371661
    5.400000    7.610256    7.979227    7.678540   -0.445400    0.012269    0.296251
    5.500000    6.673588    7.419954    6.998568    0.341996   -0.116373    0.256247
    5.600000    7.147585    7.518142    7.239214    0.123526    0.146675    0.044817
    5.700000    7.911026    7.536470    7.311320    0.138327    0.344692    0.135314
    5.800000    8.543332    7.085303    7.293146   -0.236977    0.142442   -0.058882
    5.900000    9.145913    7.072933    7.512526   -0.125959    0.270123   -0.035341
    6.000000    8.911928    7.692976    7.859018   -0.037741    0.202205    0.000804
    6.100000    8.893094    7.829297    7.976250   -0.233655    0.380429   -0.121691
    6.200000    8.706496    6.987527    7.254978    0.029428    0.650138    0.047624
    6.300000    7.750100    6.655802    6.965592    0.123795    0.286670    0.050341
    6.400000    7.930089    6.391552    7.010977   -0.146383    0.777293   -0.164158
    6.500000    7.716366    6.647776    6.480920   -0.044479    0.123695   -0.135093
    6.600000    7.474324    6.265862    6.463399    0.123816    0.356965   -0.247358
    6.700000    6.872014    5.987539    6.177770   -0.204622    0.496546   -0.100327
    6.800000    6.531675    5.615075    6.158397    0.064959    0.232333   -0.261970
    6.900000    6.331147    5.857259    6.034081    0.183955    0.075339   -0.044127
    7.000000    6.419600    5.858911    5.629447    0.127388    0.185754   -0.109411
    7.100000    5.669546    5.319328    5.201618   -0.031639    0.124360   -0.130057
    7.200000    6.059055    5.301917    5.324949    0.135744    0.208146   -0.233992
    7.300000    5.989228    5.229823    5.380089    0.152785    0.119069   -0.019318
    7.400000    5.668384    5.173941    5.156440   -0.060014    0.036861   -0.001132
    7.500000    5.416047    4.615204    4.780382   -0.045037    0.094248    0.023034
    7.600000    5.207222    4.565800    4.610034    0.074408    0.006345   -0.012381
    7.700000    5.195261    4.422307    4.792967   -0.002873   -0.065427   -0.026010
    7.800000    4.518394    4.415250    4.432240   -0.023969    0.178795    0.088750
    7.900000    4.775495    4.382312    4.756102    0.038263    0.162005   -0.003283
    8.000000    4.473922    4.326531    4.667539    0.138973   -0.126656    0.062095
    8.100000    4.132340    4.085504    4.307959   -0.008675    0.074349    0.096004
    8.200000    4.271284    3.977669    4.517963   -0.002816    0.029772   -0.011559
    8.300000    3.973727    3.782905    3.968865   -0.081011   -0.157680    0.196677
    8.400000    3.787504    3.595294    3.938240   -0.105566   -0.169121   -0.035085
    8.500000    3.474059    3.702162    3.793962   -0.084918   -0.285064    0.035504
    8.600000    3.495069    3.742104    3.674277   -0.065051   -0.144542   -0.029974
    8.700000    3.307855    3.613634    3.472868   -0.057460   -0.326948   -0.174527
    8.800000    3.289040    3.535665    3.457984    0.052531   -0.297107   -0.074363
    8.900000    3.026651    3.370439    3.327946    0.051479   -0.249733   -0.015578
    9.000000    2.957582    3.271802    3.219368   -0.113655   -0.321657    0.085006
    9.100000    3.028986    3.337648    3.046839    0.057579   -0.185147    0.017470
    9.200000    3.002763    3.400820    3.043805    0.186537   -0.305105    0.008890
    9.300000    2.950422    3.300588    3.040466    0.110053   -0.329128   -0.020077
    9.400000    3.076014    3.340228    2.930692   -0.044244   -0.309999   -0.044534
    9.500000    3.112199    3.286438    2.916112    0.109223   -0.289642    0.044112
    9.600000    2.854380    3.160694    2.806324   -0.009625   -0.332659   -0.021666
    9.700000    2.861466    2.994815    2.666933    0.064502   -0.204535   -0.096136
    9.800000    2.955819    3.035297    2.807568   -0.049089   -0.275688    0.028168
    9.900000    2.966281    3.037151    2.557773   -0.079921   -0.140721    0.021202
   10.000000    2.823938    2.999779    2.612491   -0.002081   -0.141978   -0.057095
   10.100000    2.830982    2.935525    2.703224    0.032494    0.066075   -0.029019
   10.200000    2.682833    2.678413    2.587377   -0.026773   -0.090116    0.021829
   10.300000    2.881751    2.657465    2.650104   -0.016234   -0.063708   -0.029144
   10.400000    2.808646    2.721120    2.528874   -0.036043   -0.047973    0.046893
   10.500000    2.759198    2.618782    2.616180   -0.098174   -0.025977    0.120334
   10.600000    2.628342    2.610993    2.427374   -0.061424    0.009069    0.050822
   10.700000    2.638846    2.529337    2.458453    0.017493    0.069312    0.070192
   10.800000    2.596074    2.307985    2.415933   -0.048456    0.029605    0.060762
   10.900000    2.286826    2.323721    2.284790   -0.026662    0.008865    0.046376
   11.000000    2.387978    2.357874    2.336200    0.008728    0.027970    0.007656
   11.100000    2.089394    2.149809    2.281113    0.050633    0.072711    0.005357
   11.200000    2.107468    2.087913    2.255395    0.020437    0.010360   -0.067283
   11.300000    2.077381    2.110627    2.187909    0.030668   -0.059565   -0.091278
   11.400000    1.886579    2.022352    2.049553    0.026512   -0.022776    0.047655
   11.500000    1.869183    2.061910    2.026463    0.039760    0.013797   -0.007354
   11.600000    1.839698    1.857329    1.924191    0.056831   -0.010169    0.069774
   11.700000    1.791730    1.821364    1.800739   -0.009626    0.063744   -0.036047
   11.800000    1.739139    1.711823    1.778223   -0.029915    0.016195    0.028293
   11.900000    1.693713    1.598126    1.752104    0.030819    0.040037    0.079206
   12.000000    1.458028    1.625590    1.690184   -0.030173    0.021873   -0.014420
   12.100000    1.421756    1.534748    1.630238   -0.015324    0.037018   -0.013399
   12.200000    1.336893    1.448469    1.471224   -0.021658    0.067700   -0.013583
   12.300000    1.361752    1.403783    1.519004   -0.009378    0.093177   -0.003035
   12.400000    1.287228    1.464236    1.494166    0.003542    0.067279   -0.022140
   12.500000    1.228451    1.368270    1.390769   -0.012341    0.049184   -0.009146
   12.600000    1.163513    1.300104    1.424399    0.025853    0.029333    0.008957
   12.700000    1.159864    1.226187    1.285160    0.028980    0.028753    0.000719
   12.800000    1.100503    1.200230    1.226960    0.007754    0.055720   -0.002502
   12.900000    1.071983    1.202611    1.251073    0.039822    0.019514   -0.006861
   13.000000    0.989172    1.096361    1.134372    0.008084    0.005139   -0.017769
   13.100000    0.999758    1.185805    1.155453   -0.001034    0.096464   -0.025885
   13.200000    0.949258    1.043364    1.092841    0.015115    0.050423   -0.008369
   13.300000    0.911961    0.952329    1.050565   -0.028195    0.040001   -0.034278
   13.400000    0.864536    0.886328    0.952307    0.017140    0.006656    0.004233
   13.500000    0.823383    0.873759    0.939263   -0.001094    0.032262   -0.012866
   13.600000    0.808468    0.857025    0.956227   -0.023635    0.050225    0.005501
   14.000000    0.716427    0.666423    0.735193   -0.000871    0.037575    0.003199
   14.500000    0.618146    0.596818    0.599432   -0.004124    0.034356   -0.018235
   15.000000    0.493095    0.495220    0.520142   -0.008137    0.035626    0.007213
   15.500000    0.377660    0.427658    0.419759    0.005068    0.011720   -0.005477
   16.000000    0.349011    0.365724    0.356372    0.006481    0.009920   -0.002330
   16.500000    0.318174    0.339421    0.298753   -0.007101   -0.010508   -0.001859
   17.000000    0.268739    0.285570    0.259864    0.000442   -0.002508   -0.006386
   17.500000    0.241048    0.248497    0.242959    0.003449   -0.006412    0.005328
   18.000000    0.213120    0.234977    0.225966    0.002425   -0.012523    0.000553
   18.500000    0.209729    0.208614    0.204585    0.001091   -0.006935   -0.005253
   19.000000    0.184631    0.192642    0.183221    0.000093   -0.003192   -0.001285
   19.500000    0.157765    0.168464    0.164747    0.005074   -0.000560    0.000062
   20.000000    0.140406    0.146356    0.159054   -0.002292   -0.002910   -0.001452
   20.500000    0.134851    0.129698    0.136478    0.005597   -0.002820   -0.002375
   21.000000    0.120162    0.119959    0.124979    0.000482    0.003390    0.000023
   21.500000    0.104460    0.104573    0.111957   -0.002166    0.000353   -0.001654
```

Every transition under 30 eV was moved up by the 0.512 eV that brings the gap to HSE06's, with its dipole kept, and ε₁ was found again. That takes the mean static permittivity from 4.50 to 4.26, with principal values from 4.22 to 4.29.

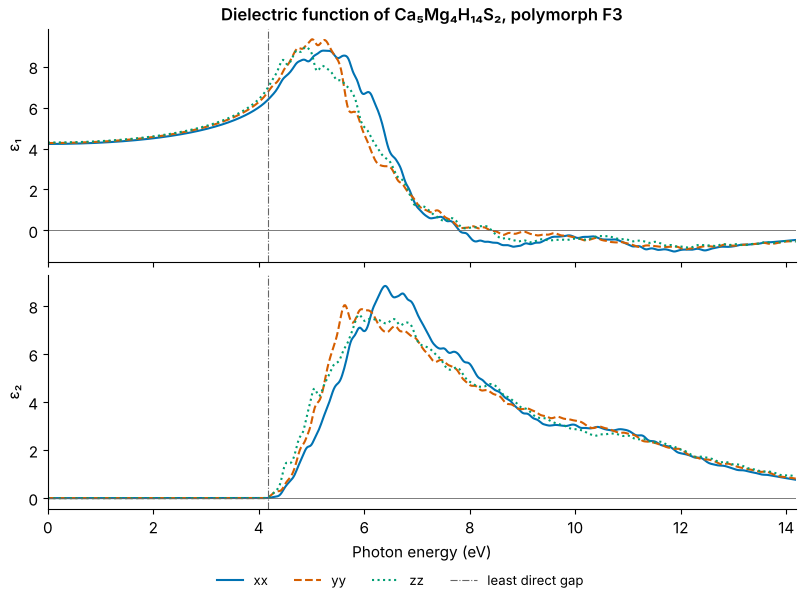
Ordering F3-5 (P1). The real (top) and imaginary (bottom) diagonal parts of the dielectric tensor from independent transitions in r²SCAN+rVV10, moved up by 0.51 eV to HSE06's gap, smoothed by 0.05 eV.

The table gives the tensor that results, in the axes above, each value as a mean over 0.02 eV. The complex index is n + ik = √ε, the absorption coefficient is α = 4πk/λ, and the reflectance face on is |(√ε − 1)/(√ε + 1)|². In the table n, k and α are those of the mean of the tensor's diagonal, and R is the mean over its three principal polarisations.

| Energy (eV) | ε₁ xx | ε₁ yy | ε₁ zz | ε₁ xy | ε₁ xz | ε₁ yz | ε₂ xx | ε₂ yy | ε₂ zz | ε₂ xy | ε₂ xz | ε₂ yz | n | k | α (1/µm) | R (%) |
| --- | --- | --- | --- | --- | --- | --- | --- | --- | --- | --- | --- | --- | --- | --- | --- | --- |
| 0.0 | 4.22 | 4.27 | 4.29 | 0.00 | 0.01 | -0.01 | 0.00 | 0.00 | 0.00 | 0.00 | 0.00 | 0.00 | 2.064 | 0.000 | 0.00 | 12.1 |
| 0.5 | 4.24 | 4.28 | 4.31 | 0.00 | 0.01 | -0.01 | 0.00 | 0.00 | 0.00 | 0.00 | 0.00 | 0.00 | 2.068 | 0.000 | 0.00 | 12.1 |
| 1.0 | 4.29 | 4.34 | 4.36 | 0.00 | 0.01 | -0.01 | 0.00 | 0.00 | 0.00 | 0.00 | 0.00 | 0.00 | 2.080 | 0.000 | 0.00 | 12.3 |
| 1.5 | 4.37 | 4.43 | 4.45 | 0.00 | 0.01 | -0.01 | 0.00 | 0.00 | 0.00 | 0.00 | 0.00 | 0.00 | 2.101 | 0.000 | 0.00 | 12.6 |
| 2.0 | 4.50 | 4.56 | 4.59 | 0.00 | 0.01 | -0.01 | 0.00 | 0.00 | 0.00 | 0.00 | 0.00 | 0.00 | 2.133 | 0.000 | 0.00 | 13.1 |
| 2.5 | 4.68 | 4.76 | 4.80 | 0.00 | 0.01 | -0.02 | 0.00 | 0.00 | 0.00 | 0.00 | 0.00 | 0.00 | 2.179 | 0.000 | 0.00 | 13.8 |
| 3.0 | 4.95 | 5.05 | 5.10 | 0.00 | 0.01 | -0.02 | 0.00 | 0.00 | 0.00 | 0.00 | 0.00 | 0.00 | 2.244 | 0.000 | 0.00 | 14.7 |
| 3.2 | 5.09 | 5.21 | 5.26 | 0.01 | 0.01 | -0.03 | 0.00 | 0.00 | 0.00 | 0.00 | 0.00 | 0.00 | 2.277 | 0.000 | 0.00 | 15.2 |
| 3.3 | 5.17 | 5.29 | 5.35 | 0.01 | 0.01 | -0.03 | 0.00 | 0.00 | 0.00 | 0.00 | 0.00 | 0.00 | 2.296 | 0.000 | 0.00 | 15.5 |
| 3.4 | 5.25 | 5.39 | 5.45 | 0.01 | 0.01 | -0.03 | 0.00 | 0.00 | 0.00 | 0.00 | 0.00 | 0.00 | 2.316 | 0.000 | 0.00 | 15.8 |
| 3.5 | 5.35 | 5.50 | 5.56 | 0.01 | 0.01 | -0.04 | 0.00 | 0.00 | 0.00 | 0.00 | 0.00 | 0.00 | 2.339 | 0.000 | 0.00 | 16.1 |
| 3.6 | 5.45 | 5.61 | 5.69 | 0.01 | 0.01 | -0.04 | 0.00 | 0.00 | 0.00 | 0.00 | 0.00 | 0.00 | 2.363 | 0.000 | 0.00 | 16.4 |
| 3.7 | 5.57 | 5.74 | 5.83 | 0.01 | 0.01 | -0.04 | 0.00 | 0.00 | 0.00 | 0.00 | 0.00 | 0.00 | 2.390 | 0.000 | 0.00 | 16.8 |
| 3.8 | 5.69 | 5.89 | 5.99 | 0.01 | 0.02 | -0.05 | 0.00 | 0.00 | 0.00 | 0.00 | 0.00 | 0.00 | 2.421 | 0.000 | 0.00 | 17.2 |
| 3.9 | 5.84 | 6.06 | 6.18 | 0.01 | 0.02 | -0.06 | 0.00 | 0.00 | 0.00 | 0.00 | 0.00 | 0.00 | 2.455 | 0.000 | 0.00 | 17.7 |
| 4.0 | 6.00 | 6.26 | 6.40 | 0.02 | 0.02 | -0.07 | 0.00 | 0.00 | 0.00 | 0.00 | 0.00 | 0.00 | 2.494 | 0.000 | 0.00 | 18.3 |
| 4.1 | 6.20 | 6.51 | 6.68 | 0.02 | 0.02 | -0.09 | 0.00 | 0.00 | 0.00 | 0.00 | 0.00 | 0.00 | 2.542 | 0.000 | 0.00 | 18.9 |
| 4.2 | 6.45 | 6.87 | 7.10 | 0.04 | 0.01 | -0.13 | 0.01 | 0.03 | 0.02 | 0.00 | 0.00 | -0.01 | 2.609 | 0.004 | 0.16 | 19.9 |
| 4.3 | 6.72 | 7.16 | 7.53 | 0.04 | 0.02 | -0.17 | 0.07 | 0.30 | 0.28 | 0.04 | -0.03 | -0.07 | 2.672 | 0.040 | 1.74 | 20.7 |
| 4.4 | 7.12 | 7.36 | 7.99 | 0.02 | 0.04 | -0.03 | 0.06 | 0.26 | 0.36 | 0.02 | 0.01 | -0.18 | 2.737 | 0.041 | 1.83 | 21.6 |
| 4.5 | 7.52 | 8.01 | 8.17 | 0.07 | 0.10 | 0.08 | 0.52 | 0.68 | 1.88 | 0.10 | 0.03 | 0.06 | 2.817 | 0.183 | 8.33 | 22.9 |
| 4.6 | 7.75 | 8.29 | 8.30 | -0.01 | -0.07 | -0.26 | 0.74 | 0.80 | 1.27 | 0.15 | 0.05 | 0.13 | 2.853 | 0.164 | 7.64 | 23.3 |
| 4.7 | 8.22 | 8.87 | 8.90 | -0.12 | 0.09 | -0.35 | 0.99 | 1.33 | 1.71 | 0.05 | -0.01 | -0.14 | 2.952 | 0.227 | 10.82 | 24.6 |
| 4.8 | 8.17 | 8.77 | 8.21 | -0.12 | 0.13 | -0.21 | 1.64 | 2.48 | 2.69 | -0.03 | -0.07 | -0.48 | 2.921 | 0.388 | 18.90 | 24.8 |
| 4.9 | 8.34 | 9.37 | 9.27 | -0.15 | 0.05 | -0.08 | 2.24 | 2.45 | 3.56 | -0.09 | 0.13 | -0.37 | 3.033 | 0.453 | 22.50 | 26.3 |
| 5.0 | 8.50 | 9.74 | 9.40 | 0.14 | -0.11 | -0.07 | 1.95 | 2.76 | 4.04 | 0.07 | -0.15 | -0.29 | 3.072 | 0.475 | 24.06 | 26.9 |
| 5.1 | 8.54 | 8.82 | 7.27 | -0.04 | 0.10 | 0.32 | 2.71 | 4.00 | 4.09 | 0.11 | 0.22 | -0.22 | 2.931 | 0.614 | 31.73 | 26.0 |
| 5.2 | 8.81 | 9.22 | 8.29 | 0.02 | 0.10 | 0.16 | 3.30 | 4.33 | 4.68 | 0.16 | 0.06 | 0.07 | 3.038 | 0.675 | 35.58 | 27.5 |
| 5.3 | 8.69 | 9.26 | 7.94 | -0.29 | -0.22 | 0.05 | 3.83 | 5.52 | 5.02 | -0.29 | 0.01 | -0.18 | 3.041 | 0.787 | 42.30 | 28.2 |
| 5.4 | 8.69 | 8.75 | 7.70 | 0.21 | 0.14 | 0.11 | 4.55 | 6.20 | 5.44 | -0.19 | -0.32 | -0.36 | 3.029 | 0.891 | 48.76 | 28.9 |
| 5.5 | 8.22 | 8.33 | 7.14 | 0.35 | 0.10 | 0.28 | 4.76 | 6.85 | 5.51 | 0.22 | 0.09 | -0.52 | 2.970 | 0.961 | 53.57 | 28.8 |
| 5.6 | 8.62 | 7.44 | 7.28 | 0.05 | 0.43 | 0.51 | 5.35 | 8.14 | 6.40 | 0.06 | -0.03 | -0.07 | 3.000 | 1.105 | 62.73 | 30.5 |
| 5.7 | 8.68 | 5.58 | 7.12 | -0.04 | 0.21 | 0.12 | 6.22 | 7.55 | 6.51 | 0.15 | 0.43 | -0.15 | 2.911 | 1.161 | 67.08 | 30.3 |
| 5.8 | 7.38 | 5.74 | 6.54 | -0.25 | 0.11 | 0.25 | 6.68 | 7.21 | 7.09 | 0.11 | 0.28 | -0.09 | 2.840 | 1.231 | 72.37 | 30.2 |
| 5.9 | 7.09 | 5.42 | 5.49 | 0.00 | -0.15 | 0.59 | 7.57 | 7.98 | 7.92 | -0.44 | 0.39 | 0.00 | 2.816 | 1.389 | 83.08 | 31.8 |
| 6.0 | 6.61 | 4.45 | 4.84 | 0.01 | -0.47 | 0.29 | 6.77 | 7.77 | 7.25 | 0.37 | 0.33 | -0.03 | 2.673 | 1.358 | 82.59 | 30.5 |
| 6.1 | 6.80 | 3.89 | 4.54 | -0.01 | -0.22 | 0.31 | 7.23 | 7.84 | 7.48 | 0.00 | 0.00 | 0.30 | 2.660 | 1.414 | 87.40 | 31.2 |
| 6.2 | 5.99 | 3.34 | 4.10 | -0.29 | -0.19 | 0.44 | 7.85 | 7.49 | 7.27 | 0.14 | 0.08 | 0.33 | 2.573 | 1.465 | 92.03 | 31.2 |
| 6.3 | 5.57 | 3.22 | 3.79 | -0.26 | -0.32 | 0.08 | 8.59 | 7.05 | 7.37 | -0.21 | 0.03 | 0.22 | 2.543 | 1.508 | 96.26 | 31.5 |
| 6.4 | 4.67 | 3.22 | 3.68 | 0.05 | 0.02 | 0.25 | 9.08 | 7.04 | 7.34 | -0.23 | -0.15 | 0.28 | 2.508 | 1.559 | 101.14 | 31.8 |
| 6.5 | 3.86 | 3.35 | 3.60 | 0.00 | -0.45 | 0.26 | 8.68 | 7.31 | 7.59 | -0.02 | 0.00 | 0.15 | 2.475 | 1.588 | 104.61 | 32.2 |
| 6.6 | 3.65 | 2.76 | 2.80 | -0.19 | -0.01 | 0.55 | 8.84 | 7.75 | 7.97 | -0.20 | -0.22 | 0.29 | 2.430 | 1.684 | 112.68 | 33.5 |
| 6.7 | 3.18 | 2.47 | 2.59 | 0.19 | 0.01 | 0.30 | 8.59 | 6.93 | 7.23 | -0.05 | 0.04 | 0.68 | 2.325 | 1.631 | 110.73 | 32.1 |
| 6.8 | 1.94 | 1.79 | 1.92 | 0.12 | -0.18 | 0.01 | 8.07 | 6.85 | 7.28 | 0.00 | 0.07 | 0.45 | 2.182 | 1.696 | 116.89 | 32.8 |
| 6.9 | 1.56 | 1.65 | 1.35 | -0.04 | -0.03 | -0.03 | 8.23 | 6.54 | 7.28 | -0.16 | -0.18 | 0.76 | 2.124 | 1.730 | 120.98 | 33.2 |
| 7.0 | 1.04 | 1.22 | 1.04 | 0.03 | -0.16 | -0.40 | 7.78 | 6.68 | 6.59 | -0.03 | -0.12 | 0.21 | 2.025 | 1.732 | 122.90 | 33.3 |
| 7.1 | 0.86 | 0.97 | 1.17 | 0.19 | -0.09 | -0.02 | 7.46 | 6.35 | 6.47 | 0.07 | -0.25 | 0.35 | 1.979 | 1.709 | 122.95 | 32.8 |
| 7.2 | 0.68 | 0.90 | 1.02 | -0.02 | -0.06 | -0.23 | 6.97 | 6.12 | 6.39 | -0.13 | -0.10 | 0.48 | 1.926 | 1.686 | 123.04 | 32.4 |
| 7.3 | 0.71 | 0.87 | 0.83 | 0.28 | -0.02 | -0.36 | 6.38 | 5.57 | 6.09 | 0.01 | -0.23 | 0.24 | 1.853 | 1.622 | 120.04 | 31.2 |
| 7.4 | 0.73 | 1.16 | 0.75 | 0.14 | 0.07 | -0.25 | 6.29 | 5.71 | 5.97 | 0.19 | -0.10 | 0.07 | 1.862 | 1.608 | 120.62 | 30.9 |
| 7.5 | 0.74 | 0.72 | 0.40 | 0.04 | 0.02 | -0.20 | 6.46 | 5.95 | 5.82 | 0.14 | -0.11 | 0.20 | 1.834 | 1.656 | 125.88 | 31.9 |
| 7.6 | 0.34 | 0.50 | 0.52 | -0.10 | 0.02 | -0.13 | 5.83 | 5.50 | 5.31 | 0.06 | -0.14 | 0.12 | 1.735 | 1.599 | 123.15 | 30.8 |
| 7.7 | 0.27 | 0.33 | 0.57 | -0.03 | 0.06 | -0.24 | 6.11 | 5.39 | 5.34 | 0.16 | -0.26 | 0.22 | 1.734 | 1.619 | 126.31 | 31.2 |
| 7.8 | -0.02 | 0.07 | 0.16 | 0.02 | 0.29 | -0.31 | 5.91 | 5.19 | 5.38 | 0.06 | -0.08 | 0.12 | 1.668 | 1.647 | 130.22 | 32.1 |
| 7.9 | -0.08 | 0.22 | 0.09 | -0.03 | 0.09 | -0.30 | 5.59 | 5.01 | 5.13 | -0.12 | 0.00 | 0.06 | 1.631 | 1.607 | 128.67 | 31.4 |
| 8.0 | -0.45 | 0.08 | 0.10 | 0.01 | 0.11 | -0.33 | 5.61 | 4.66 | 4.88 | -0.07 | 0.03 | 0.11 | 1.576 | 1.603 | 129.96 | 31.5 |
| 8.1 | -0.57 | 0.22 | 0.12 | -0.02 | 0.00 | -0.27 | 5.20 | 4.62 | 4.65 | 0.07 | 0.00 | -0.02 | 1.540 | 1.565 | 128.50 | 30.8 |
| 8.2 | -0.29 | 0.14 | 0.29 | 0.01 | 0.02 | -0.10 | 5.00 | 4.35 | 4.63 | 0.00 | -0.01 | -0.10 | 1.534 | 1.519 | 126.22 | 29.7 |
| 8.3 | -0.67 | 0.10 | 0.15 | 0.09 | 0.03 | -0.08 | 4.73 | 4.55 | 4.62 | -0.06 | 0.11 | 0.16 | 1.498 | 1.545 | 130.01 | 30.6 |
| 8.4 | -0.58 | -0.04 | 0.02 | -0.05 | 0.04 | -0.26 | 4.61 | 4.33 | 4.70 | 0.13 | 0.06 | 0.20 | 1.475 | 1.542 | 131.25 | 30.6 |
| 8.5 | -0.59 | -0.05 | -0.27 | 0.05 | 0.08 | -0.32 | 4.43 | 4.40 | 4.74 | 0.10 | 0.01 | -0.04 | 1.454 | 1.555 | 134.00 | 31.2 |
| 8.6 | -0.78 | -0.26 | -0.45 | -0.12 | -0.04 | -0.25 | 4.30 | 4.23 | 4.39 | 0.06 | 0.08 | 0.09 | 1.386 | 1.555 | 135.50 | 31.7 |
| 8.7 | -0.63 | -0.11 | -0.19 | -0.20 | 0.07 | -0.30 | 4.09 | 3.84 | 4.25 | 0.03 | -0.03 | 0.00 | 1.372 | 1.479 | 130.45 | 29.9 |
| 8.8 | -0.85 | -0.22 | -0.51 | -0.06 | 0.02 | -0.38 | 4.12 | 3.98 | 4.09 | -0.11 | 0.16 | -0.10 | 1.336 | 1.521 | 135.64 | 31.4 |
| 8.9 | -0.70 | -0.20 | -0.57 | -0.09 | -0.10 | -0.30 | 3.73 | 3.64 | 3.97 | -0.07 | -0.03 | -0.18 | 1.289 | 1.466 | 132.26 | 30.4 |
| 9.0 | -0.70 | -0.05 | -0.40 | 0.05 | 0.01 | -0.35 | 3.47 | 3.68 | 3.72 | -0.11 | 0.01 | -0.25 | 1.276 | 1.418 | 129.36 | 29.3 |
| 9.1 | -0.66 | -0.12 | -0.58 | 0.07 | -0.16 | -0.15 | 3.58 | 3.77 | 3.73 | -0.07 | -0.01 | -0.18 | 1.278 | 1.445 | 133.24 | 29.9 |
| 9.2 | -0.61 | -0.12 | -0.54 | 0.08 | -0.05 | -0.21 | 3.25 | 3.58 | 3.46 | -0.05 | -0.12 | -0.30 | 1.231 | 1.393 | 129.92 | 29.1 |
| 9.3 | -0.64 | -0.26 | -0.41 | 0.08 | 0.00 | -0.15 | 3.35 | 3.49 | 3.37 | 0.05 | -0.07 | -0.28 | 1.224 | 1.391 | 131.15 | 29.0 |
| 9.4 | -0.45 | -0.19 | -0.39 | 0.02 | 0.14 | -0.09 | 2.97 | 3.33 | 3.26 | 0.04 | -0.04 | -0.23 | 1.196 | 1.332 | 126.88 | 27.6 |
| 9.5 | -0.36 | -0.27 | -0.49 | 0.00 | 0.05 | -0.09 | 2.94 | 3.31 | 3.21 | -0.08 | 0.08 | -0.32 | 1.185 | 1.331 | 128.20 | 27.7 |
| 9.6 | -0.28 | -0.11 | -0.48 | 0.12 | -0.02 | -0.06 | 3.03 | 3.36 | 3.10 | 0.06 | 0.02 | -0.19 | 1.202 | 1.317 | 128.16 | 27.1 |
| 9.7 | -0.30 | -0.23 | -0.48 | 0.11 | -0.02 | -0.13 | 2.98 | 3.41 | 3.05 | 0.14 | 0.00 | -0.27 | 1.190 | 1.322 | 130.01 | 27.5 |
| 9.8 | -0.30 | -0.24 | -0.44 | -0.04 | 0.01 | -0.04 | 3.02 | 3.35 | 3.08 | 0.09 | -0.03 | -0.31 | 1.191 | 1.322 | 131.28 | 27.3 |
| 9.9 | -0.22 | -0.31 | -0.41 | -0.04 | 0.01 | 0.01 | 3.07 | 3.35 | 2.90 | -0.04 | -0.05 | -0.28 | 1.185 | 1.309 | 131.37 | 27.0 |
| 10.0 | -0.32 | -0.30 | -0.38 | 0.01 | 0.02 | 0.03 | 3.10 | 3.26 | 2.90 | 0.09 | 0.04 | -0.28 | 1.177 | 1.311 | 132.88 | 27.1 |
| 10.1 | -0.35 | -0.42 | -0.39 | -0.05 | -0.08 | 0.10 | 2.88 | 3.20 | 2.83 | 0.00 | -0.01 | -0.33 | 1.141 | 1.300 | 133.08 | 27.2 |
| 10.2 | -0.34 | -0.54 | -0.51 | -0.05 | 0.06 | 0.17 | 2.90 | 3.02 | 2.72 | 0.07 | -0.12 | -0.22 | 1.108 | 1.299 | 134.29 | 27.6 |
| 10.3 | -0.26 | -0.40 | -0.36 | -0.08 | 0.10 | 0.12 | 2.89 | 2.94 | 2.70 | -0.06 | -0.01 | -0.23 | 1.123 | 1.265 | 132.08 | 26.4 |
| 10.4 | -0.33 | -0.29 | -0.25 | -0.06 | -0.02 | 0.14 | 3.00 | 2.98 | 2.57 | -0.05 | 0.04 | -0.14 | 1.134 | 1.256 | 132.34 | 26.0 |
| 10.5 | -0.45 | -0.47 | -0.31 | 0.07 | 0.03 | 0.27 | 2.84 | 2.95 | 2.64 | -0.04 | -0.06 | -0.18 | 1.101 | 1.275 | 135.68 | 27.0 |
| 10.6 | -0.43 | -0.47 | -0.24 | -0.02 | 0.06 | 0.22 | 2.80 | 2.91 | 2.66 | 0.03 | -0.04 | 0.04 | 1.103 | 1.264 | 135.79 | 26.7 |
| 10.7 | -0.49 | -0.60 | -0.36 | -0.04 | 0.02 | 0.10 | 2.75 | 2.73 | 2.66 | -0.03 | 0.02 | -0.08 | 1.066 | 1.273 | 138.04 | 27.6 |
| 10.8 | -0.44 | -0.62 | -0.43 | -0.04 | 0.05 | 0.16 | 2.84 | 2.68 | 2.66 | 0.00 | -0.03 | -0.06 | 1.067 | 1.278 | 139.88 | 27.8 |
| 10.9 | -0.59 | -0.54 | -0.43 | -0.04 | 0.10 | 0.16 | 2.87 | 2.75 | 2.58 | -0.03 | 0.05 | -0.05 | 1.064 | 1.285 | 141.92 | 28.0 |
| 11.0 | -0.72 | -0.67 | -0.46 | 0.00 | 0.03 | 0.17 | 2.83 | 2.65 | 2.65 | -0.10 | 0.12 | -0.05 | 1.040 | 1.303 | 145.23 | 29.0 |
| 11.1 | -0.84 | -0.74 | -0.60 | 0.08 | 0.02 | 0.23 | 2.66 | 2.61 | 2.46 | -0.05 | 0.04 | -0.02 | 0.988 | 1.305 | 146.83 | 30.1 |
| 11.2 | -0.74 | -0.84 | -0.52 | 0.02 | 0.02 | 0.12 | 2.60 | 2.54 | 2.49 | 0.03 | 0.07 | 0.06 | 0.984 | 1.291 | 146.59 | 29.8 |
| 11.3 | -0.94 | -0.77 | -0.56 | 0.02 | -0.01 | 0.09 | 2.70 | 2.38 | 2.51 | -0.03 | 0.07 | 0.02 | 0.970 | 1.303 | 149.27 | 30.5 |
| 11.4 | -0.90 | -0.75 | -0.69 | 0.03 | -0.04 | 0.07 | 2.33 | 2.36 | 2.39 | -0.03 | 0.06 | 0.00 | 0.923 | 1.277 | 147.59 | 30.7 |
| 11.5 | -0.89 | -0.73 | -0.51 | 0.05 | -0.09 | 0.10 | 2.40 | 2.32 | 2.30 | 0.01 | 0.01 | 0.05 | 0.932 | 1.255 | 146.33 | 29.8 |
| 11.6 | -1.01 | -0.78 | -0.62 | 0.01 | -0.08 | 0.10 | 2.20 | 2.18 | 2.32 | 0.06 | 0.02 | 0.05 | 0.887 | 1.260 | 148.15 | 31.2 |
| 11.7 | -0.92 | -0.83 | -0.76 | 0.08 | -0.03 | 0.02 | 2.14 | 2.09 | 2.27 | 0.01 | -0.07 | 0.00 | 0.862 | 1.256 | 148.98 | 31.7 |
| 11.8 | -0.99 | -0.77 | -0.62 | -0.03 | 0.03 | 0.05 | 2.13 | 2.10 | 2.13 | 0.04 | -0.09 | -0.04 | 0.858 | 1.236 | 147.77 | 31.1 |
| 11.9 | -1.06 | -0.72 | -0.79 | 0.03 | 0.02 | 0.13 | 1.92 | 1.99 | 2.06 | 0.00 | 0.04 | -0.03 | 0.809 | 1.229 | 148.19 | 32.4 |
| 12.0 | -0.92 | -0.81 | -0.73 | 0.01 | 0.03 | 0.05 | 1.87 | 2.03 | 2.00 | 0.02 | -0.03 | 0.03 | 0.809 | 1.215 | 147.72 | 31.9 |
| 12.1 | -0.93 | -0.92 | -0.83 | -0.01 | 0.00 | 0.07 | 1.85 | 1.87 | 1.97 | 0.05 | 0.06 | 0.00 | 0.775 | 1.222 | 149.91 | 33.3 |
| 12.2 | -0.95 | -0.85 | -0.85 | -0.06 | 0.00 | 0.08 | 1.79 | 1.81 | 1.82 | 0.00 | -0.04 | 0.06 | 0.751 | 1.203 | 148.81 | 33.5 |
| 12.3 | -0.83 | -0.82 | -0.67 | 0.03 | 0.03 | 0.07 | 1.67 | 1.68 | 1.71 | -0.04 | 0.02 | 0.02 | 0.736 | 1.147 | 142.98 | 32.0 |
| 12.4 | -0.94 | -0.78 | -0.68 | 0.01 | 0.01 | 0.04 | 1.69 | 1.60 | 1.73 | 0.03 | 0.07 | 0.05 | 0.727 | 1.153 | 144.93 | 32.6 |
| 12.5 | -0.97 | -0.74 | -0.70 | -0.05 | -0.06 | 0.07 | 1.49 | 1.63 | 1.68 | -0.01 | 0.00 | 0.02 | 0.703 | 1.139 | 144.32 | 33.2 |
| 12.6 | -0.86 | -0.78 | -0.73 | 0.00 | -0.03 | 0.09 | 1.41 | 1.56 | 1.64 | -0.02 | -0.02 | 0.03 | 0.684 | 1.122 | 143.33 | 33.4 |
| 12.7 | -0.83 | -0.81 | -0.77 | -0.01 | -0.01 | 0.08 | 1.34 | 1.46 | 1.47 | -0.02 | -0.02 | 0.06 | 0.645 | 1.104 | 142.10 | 34.4 |
| 12.8 | -0.78 | -0.67 | -0.62 | 0.02 | -0.01 | 0.07 | 1.36 | 1.38 | 1.51 | -0.02 | -0.01 | 0.08 | 0.666 | 1.065 | 138.15 | 32.0 |
| 12.9 | -0.80 | -0.71 | -0.72 | 0.00 | -0.01 | 0.01 | 1.30 | 1.46 | 1.49 | 0.01 | -0.02 | 0.08 | 0.655 | 1.083 | 141.55 | 33.2 |
| 13.0 | -0.77 | -0.73 | -0.65 | 0.03 | 0.01 | 0.01 | 1.22 | 1.37 | 1.38 | -0.01 | -0.01 | 0.05 | 0.627 | 1.054 | 138.94 | 33.4 |
| 13.1 | -0.70 | -0.71 | -0.68 | 0.03 | -0.01 | 0.01 | 1.15 | 1.30 | 1.42 | 0.02 | 0.01 | 0.03 | 0.620 | 1.040 | 138.08 | 33.2 |
| 13.2 | -0.70 | -0.70 | -0.74 | 0.03 | 0.00 | 0.03 | 1.18 | 1.25 | 1.32 | 0.02 | 0.00 | 0.02 | 0.602 | 1.037 | 138.70 | 33.9 |
| 13.3 | -0.67 | -0.68 | -0.68 | -0.01 | -0.03 | 0.02 | 1.10 | 1.21 | 1.23 | 0.02 | 0.01 | 0.05 | 0.585 | 1.009 | 136.01 | 33.8 |
| 13.4 | -0.65 | -0.64 | -0.62 | 0.00 | -0.02 | 0.02 | 1.06 | 1.19 | 1.23 | 0.04 | -0.01 | 0.01 | 0.586 | 0.988 | 134.24 | 33.0 |
| 13.5 | -0.65 | -0.62 | -0.63 | -0.02 | -0.01 | 0.06 | 1.01 | 1.10 | 1.14 | 0.01 | -0.02 | 0.00 | 0.557 | 0.971 | 132.90 | 33.9 |
| 13.6 | -0.56 | -0.57 | -0.54 | 0.00 | 0.00 | 0.04 | 0.98 | 1.15 | 1.13 | 0.00 | -0.02 | 0.09 | 0.576 | 0.943 | 130.00 | 31.9 |
| 13.7 | -0.57 | -0.66 | -0.58 | -0.02 | -0.02 | 0.01 | 0.94 | 1.05 | 1.10 | 0.02 | 0.00 | 0.05 | 0.543 | 0.947 | 131.52 | 33.8 |
| 13.8 | -0.55 | -0.63 | -0.61 | -0.01 | 0.00 | 0.00 | 0.91 | 0.96 | 1.05 | -0.03 | -0.03 | 0.05 | 0.523 | 0.931 | 130.26 | 34.4 |
| 13.9 | -0.53 | -0.56 | -0.55 | 0.00 | 0.01 | -0.01 | 0.86 | 0.88 | 0.94 | 0.01 | 0.00 | 0.01 | 0.501 | 0.894 | 126.02 | 34.4 |
| 14.0 | -0.51 | -0.53 | -0.50 | 0.00 | 0.00 | 0.05 | 0.82 | 0.86 | 0.94 | -0.01 | -0.02 | 0.02 | 0.500 | 0.874 | 123.96 | 33.7 |
| 14.1 | -0.48 | -0.52 | -0.52 | 0.00 | 0.02 | 0.04 | 0.80 | 0.85 | 0.95 | -0.02 | 0.00 | 0.04 | 0.500 | 0.869 | 124.25 | 33.6 |
| 14.5 | -0.38 | -0.41 | -0.44 | 0.00 | 0.01 | 0.00 | 0.72 | 0.67 | 0.74 | 0.00 | 0.00 | 0.04 | 0.453 | 0.783 | 115.03 | 33.5 |
| 15.0 | -0.24 | -0.23 | -0.29 | -0.01 | 0.01 | -0.01 | 0.62 | 0.59 | 0.60 | -0.01 | -0.02 | 0.04 | 0.448 | 0.672 | 102.17 | 29.7 |
| 15.5 | -0.17 | -0.14 | -0.19 | -0.01 | 0.01 | -0.03 | 0.50 | 0.50 | 0.52 | -0.01 | 0.01 | 0.04 | 0.428 | 0.589 | 92.48 | 28.2 |
| 16.0 | -0.04 | -0.02 | -0.05 | 0.01 | -0.01 | -0.02 | 0.38 | 0.43 | 0.42 | 0.00 | 0.00 | 0.01 | 0.433 | 0.474 | 76.84 | 24.0 |
| 16.5 | 0.08 | 0.08 | 0.04 | -0.01 | 0.00 | -0.02 | 0.35 | 0.36 | 0.36 | 0.01 | 0.00 | 0.01 | 0.465 | 0.384 | 64.14 | 18.9 |
| 17.0 | 0.16 | 0.14 | 0.14 | -0.01 | 0.00 | -0.02 | 0.32 | 0.34 | 0.30 | -0.01 | 0.00 | -0.01 | 0.499 | 0.321 | 55.38 | 15.1 |
| 17.5 | 0.23 | 0.21 | 0.22 | 0.00 | 0.00 | -0.02 | 0.27 | 0.29 | 0.26 | 0.00 | 0.00 | 0.00 | 0.537 | 0.257 | 45.56 | 11.5 |
| 18.0 | 0.32 | 0.31 | 0.28 | 0.00 | -0.01 | -0.01 | 0.24 | 0.25 | 0.25 | 0.00 | 0.01 | -0.01 | 0.587 | 0.209 | 38.06 | 8.4 |
| 18.5 | 0.37 | 0.36 | 0.36 | 0.00 | 0.00 | -0.01 | 0.22 | 0.24 | 0.23 | 0.00 | 0.00 | -0.01 | 0.629 | 0.182 | 34.08 | 6.4 |
| 19.0 | 0.43 | 0.43 | 0.41 | 0.00 | 0.00 | 0.00 | 0.21 | 0.21 | 0.20 | 0.00 | -0.01 | -0.01 | 0.670 | 0.153 | 29.46 | 4.7 |
| 19.5 | 0.48 | 0.49 | 0.49 | 0.00 | 0.00 | 0.00 | 0.18 | 0.19 | 0.18 | 0.00 | 0.00 | 0.00 | 0.710 | 0.127 | 25.19 | 3.4 |
| 20.0 | 0.54 | 0.53 | 0.54 | 0.00 | 0.00 | 0.00 | 0.16 | 0.17 | 0.17 | 0.00 | 0.00 | 0.00 | 0.741 | 0.111 | 22.42 | 2.6 |
| 20.5 | 0.59 | 0.58 | 0.59 | 0.00 | 0.00 | 0.00 | 0.14 | 0.14 | 0.16 | 0.00 | 0.00 | 0.00 | 0.772 | 0.095 | 19.78 | 1.9 |
| 21.0 | 0.65 | 0.65 | 0.65 | 0.00 | 0.00 | 0.00 | 0.13 | 0.13 | 0.13 | 0.01 | 0.00 | 0.00 | 0.809 | 0.082 | 17.36 | 1.3 |
| 21.5 | 0.70 | 0.70 | 0.69 | 0.00 | 0.00 | 0.01 | 0.12 | 0.12 | 0.13 | 0.00 | 0.00 | 0.00 | 0.837 | 0.073 | 15.90 | 0.9 |
| 22.0 | 0.75 | 0.75 | 0.75 | 0.00 | 0.00 | 0.00 | 0.11 | 0.11 | 0.11 | 0.00 | 0.00 | 0.00 | 0.868 | 0.063 | 13.95 | 0.6 |

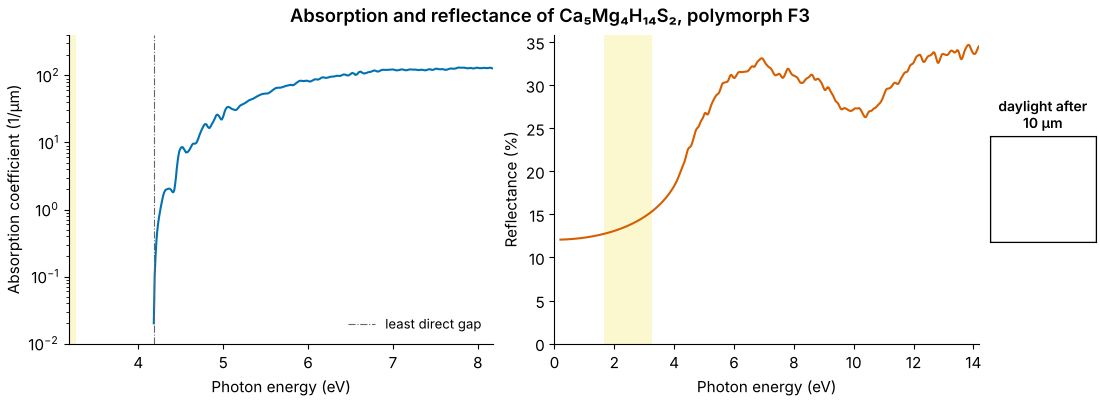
Ordering F3-5 (P1). The absorption coefficient of the mean permittivity (left), and the reflectance face on as a mean over polarisations, smoothed by 0.05 eV (middle), moved up by 0.51 eV to HSE06's gap. Yellow marks the visible range. The square is the colour of daylight after 10 µm of the crystal, with no loss to reflection.

Daylight that has passed 10 µm of the crystal has the CIELAB coordinates L* 100, a* 0, b* 0, which is colourless. With no shift it has L* 100, a* 0, b* 0, which is colourless. Daylight and the eye are the CIE's standards, D65 and the observer of 1931. Excitons, which are left out, absorb below the gap, and so could colour it.

These are the most prominent peaks of the mean ε₂ between bands below 14 eV, after smoothing by 0.1 eV. The shares are those of the transitions within 0.25 eV of each, by the shells on which they start and end.

| Energy (eV) | ε₂ | Largest shares |
| --- | --- | --- |
| 6.32 | 7.68 | H s → Ca d 39%, S p → Ca d 18% and Ca d → Ca d 10% |

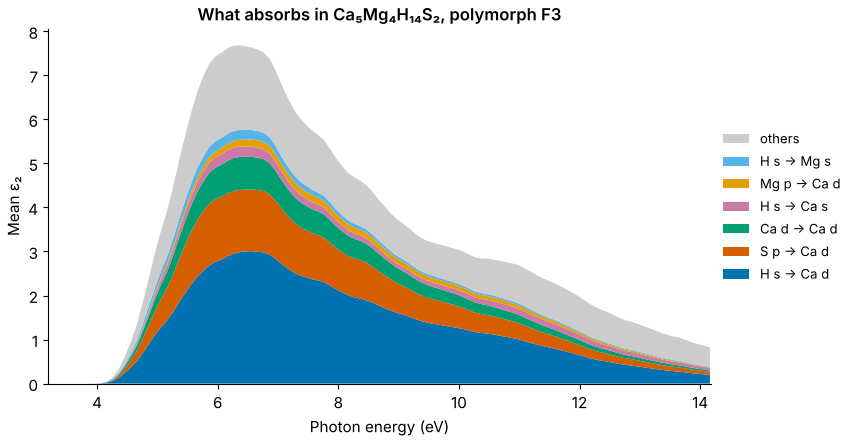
Ordering F3-5 (P1). The mean ε₂, moved up by 0.51 eV to HSE06's gap, smoothed by 0.1 eV and split by the shells on which its transitions start and end. The shares are those at the coarser mesh's points, by the states' weights in the atoms' spheres.

#### Energy loss and films

A fast electron loses energy in proportion to −Im(1/ε), which peaks at a plasmon, where ε₁ passes through zero. A peak at which ε₁ stays far from zero comes from transitions between bands, and the main plasmon can lie above the range shown. Local fields, which are left out, move such peaks, and transitions above 30 eV count here only by their static part.

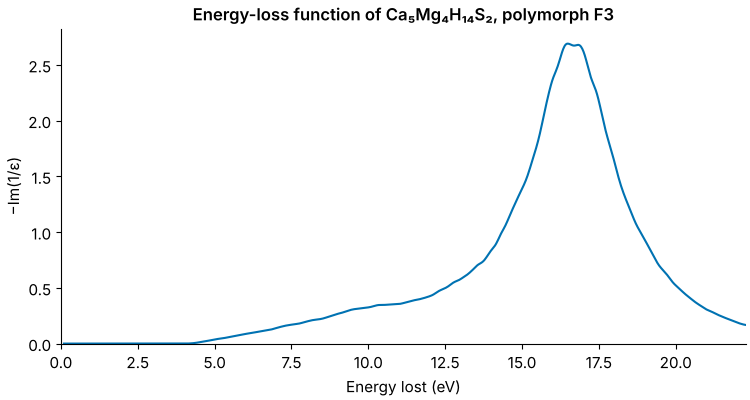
Ordering F3-5 (P1). The loss function of the mean permittivity, as fast electrons would see it at small angles, moved up by 0.51 eV to HSE06's gap, smoothed by 0.1 eV.

| Peak (eV) | −Im(1/ε) | ε₁ there | ε₂ there |
| --- | --- | --- | --- |
| 16.48 | 2.69 | 0.06 | 0.36 |

A free-standing film of thickness d passes the share |(1 − r²) e^(iδ) / (1 − r² e^(2iδ))|² of the light, with r = (√ε − 1)/(√ε + 1) and δ = 2π √ε d/λ. The table gives it in %, for the mean permittivity.

| Wavelength (nm) | 50 nm | 200 nm | 1000 nm |
| --- | --- | --- | --- |
| 193 | 0.4 | 0.0 | 0.0 |
| 248 | 16.0 | 0.5 | 0.0 |
| 355 | 58.7 | 56.8 | 81.6 |
| 405 | 55.8 | 74.3 | 88.9 |
| 486 | 57.9 | 79.2 | 99.9 |
| 589 | 63.3 | 59.3 | 71.5 |
| 656 | 66.9 | 69.5 | 59.5 |
| 1064 | 82.3 | 79.8 | 96.3 |
| 1550 | 90.5 | 61.5 | 68.6 |
| 2500 | 96.0 | 68.2 | 67.1 |

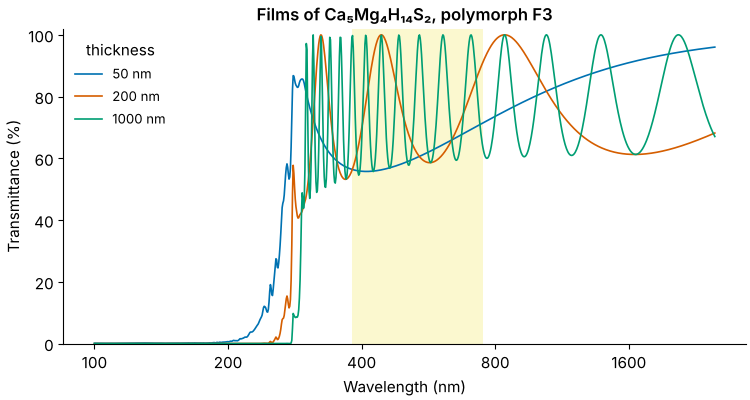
Ordering F3-5 (P1). The transmittance of free-standing films of fine grains, with their interference fringes, moved up by 0.51 eV to HSE06's gap. Yellow marks the visible range.

#### Refractive index

Under the gap the principal indices are the roots of the tensor's eigenvalues, and the birefringence is the greatest less the least. The lattice's part, which lowers the index in the infrared, is left out.

| Wavelength (nm) | Least | Middle | Greatest | Mean | Birefringence |
| --- | --- | --- | --- | --- | --- |
| 355 | 2.311 | 2.339 | 2.360 | 2.337 | 0.050 |
| 405 | 2.234 | 2.255 | 2.271 | 2.253 | 0.037 |
| 486 | 2.169 | 2.186 | 2.198 | 2.184 | 0.029 |
| 589 | 2.129 | 2.143 | 2.153 | 2.142 | 0.024 |
| 656 | 2.113 | 2.126 | 2.136 | 2.125 | 0.023 |
| 1064 | 2.076 | 2.087 | 2.095 | 2.086 | 0.019 |
| 1550 | 2.064 | 2.075 | 2.083 | 2.074 | 0.019 |
| 2500 | 2.058 | 2.069 | 2.076 | 2.068 | 0.018 |
| 5000 | 2.056 | 2.066 | 2.073 | 2.065 | 0.018 |

The Abbe number is (n₅₈₉ − 1)/(n₄₈₆ − n₆₅₆) = 1.1416/0.05933 = 19. Infrared phonons and excitons, which are missing, would both lower it.

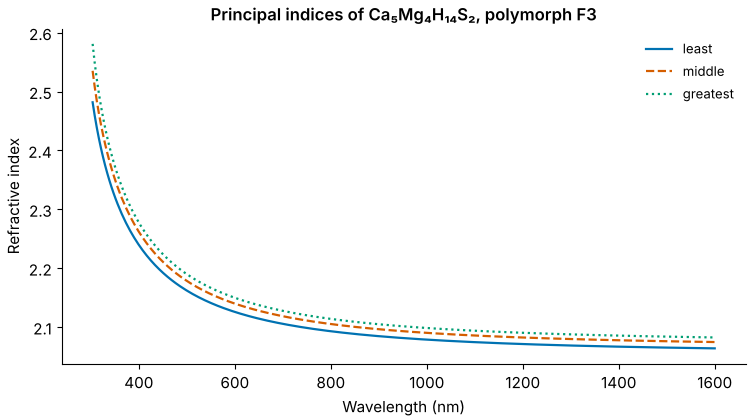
Ordering F3-5 (P1). The three principal refractive indices where the crystal doesn't absorb by direct transitions, moved up by 0.51 eV to HSE06's gap. The lattice's part is left out.

Up to 3.14 eV the mean permittivity fits Sellmeier's form n² = 1.9420 + 2.3185 λ²/(λ² − 0.04273), with λ in µm, and misses by 3.4e-04 as a root mean square. From it come the group index, n − λ dn/dλ, and the dispersion of the group velocity, λ³/(2πc²) d²n/dλ². The lattice's part, which turns the dispersion negative in the infrared, is left out.

| Wavelength (nm) | Index | Group index | Dispersion (fs²/mm) |
| --- | --- | --- | --- |
| 405 | 2.253 | 2.743 | 1474 |
| 486 | 2.185 | 2.471 | 924 |
| 589 | 2.142 | 2.315 | 630 |
| 656 | 2.125 | 2.259 | 524 |
| 1064 | 2.086 | 2.131 | 268 |
| 1550 | 2.074 | 2.095 | 173 |
| 2500 | 2.068 | 2.076 | 104 |

#### Excitons

The gap is indirect, so this is the exciton between the two band edges, and not the one that light makes directly. The band structure's run gave the edges' curvatures along x, y and z, as inverse masses in units of the free electron's: 0.415, 0.850, 0.147 for holes and 1.612, 0.157, 0.394 for electrons. Their means are 0.471 and 0.721, so the reduced mass is μ = 1/(0.471 + 0.721) = 0.839. With the electronic permittivity ε = 4.26, the hydrogen model binds an exciton by 13.606 eV × μ/ε² = 629 meV, at a radius of 0.529 Å × ε/μ = 2.7 Å. That radius is under 8 Å, the least at which the model is trusted here, so the number only says that the exciton is tightly bound.

#### Error bars

Each value was found again from the coarser mesh's spectrum, and with the gap raised by its own error bar. Its error bar is the root of the sum of the two changes' squares. That covers the sampling of the Brillouin zone alone. The last column has each value with r²SCAN+rVV10's own gap, and so shows how much it hangs on the functional. Neither covers excitons, local fields or the lattice's motion.

|  | Finer mesh | Coarser mesh | Gap raised by its error bar | ± | With no shift |
| --- | --- | --- | --- | --- | --- |
| Mean electronic permittivity after the shift | 4.260 | 4.270 | 4.243 | 0.020 | 4.504 |
| Least principal permittivity | 4.222 | 4.239 | 4.205 | 0.024 | 4.458 |
| Greatest principal permittivity | 4.295 | 4.303 | 4.278 | 0.019 | 4.544 |
| Mean index at 589 nm | 2.1416 | 2.1444 | 2.1361 | 0.0062 | 2.2221 |
| Birefringence at 589 nm without local fields | 0.0243 | 0.0218 | 0.0240 | 0.0026 | 0.0302 |
| Abbe number | 19.2 | 19.2 | 19.5 | 0.3 | 15.3 |
| Energy at which absorption first reaches 1 per µm (eV) | 4.260 | 4.279 | 4.297 | 0.043 | 3.757 |
| Absorption 0.5 eV above the least direct gap (1/µm) | 9.80 | 9.52 | 9.85 | 0.28 | 8.63 |
| Absorption 1 eV above the least direct gap (1/µm) | 33.51 | 31.09 | 33.82 | 2.43 | 30.18 |
| Reflectance at 589 nm (%) | 13.20 | 13.25 | 13.12 | 0.09 | 14.39 |

The error bar of HSE06's gaps is the 0.0386 eV between its two meshes, and covers the mesh alone.

### Means over the orderings

The weights are scaled to add to one: 0.640 and 0.360. The spread is the weighted standard deviation, and the error bar is the weighted mean of the orderings' own.

|  | F3-1 (P1) | F3-5 (P1) | Weighted mean | Spread |
| --- | --- | --- | --- | --- |
| Gap in r²SCAN+rVV10 (eV) | 3.41 | 3.59 | 3.47 | 0.09 |
| Least direct gap in r²SCAN+rVV10 (eV) | 3.60 | 3.67 | 3.62 | 0.03 |
| Gap in HSE06 (eV) | 3.96 | 4.10 | 4.01 ± 0.02 | 0.07 |
| Least direct gap after the shift (eV) | 4.15 | 4.18 | 4.16 ± 0.02 | 0.01 |
| Mean electronic permittivity after the shift | 4.22 | 4.26 | 4.23 ± 0.01 | 0.02 |
| Most that the missing bands could add to it, by the sum rule | 0.16 | 0.16 | 0.16 | 0.00 |
| Least principal permittivity | 4.18 | 4.22 | 4.20 ± 0.01 | 0.02 |
| Greatest principal permittivity | 4.25 | 4.29 | 4.26 ± 0.01 | 0.02 |
| Mean permittivity with no shift | 4.48 | 4.50 | 4.49 | 0.01 |
| Mean index at 589 nm | 2.130 | 2.142 | 2.134 ± 0.003 | 0.006 |
| Birefringence at 589 nm without local fields | 0.021 | 0.024 | 0.022 ± 0.001 | 0.002 |
| Abbe number | 19 | 19 | 19 ± 1 | 0 |
| Energy at which absorption first reaches 1 per µm (eV) | 4.21 | 4.26 | 4.23 ± 0.03 | 0.03 |
| Absorption 0.5 eV above the least direct gap (1/µm) | 8.4 | 9.8 | 8.9 ± 0.2 | 0.7 |
| Absorption 1 eV above the least direct gap (1/µm) | 31.5 | 33.5 | 32.3 ± 3.5 | 0.9 |
| Exciton's radius in the hydrogen model (Å) | 2.9 | 2.7 | 2.8 | 0.1 |
| Reflectance at 589 nm (%) | 13.0 | 13.2 | 13.1 ± 0.1 | 0.1 |

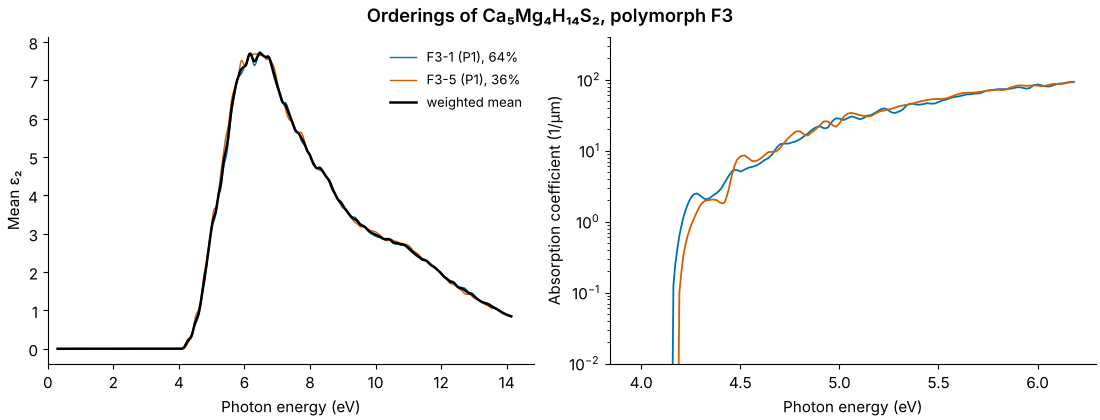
The mean ε₂ of each ordering, with the weight that it stands for at 300 K, and their weighted mean, smoothed by 0.05 eV (left), and each one's absorption near its edge (right). Any shift is each ordering's own.

### Limits

The least gap is 0.19 eV under the least direct one, and absorption between the two, which needs a phonon, is left out.

HSE06's own direct gap in ordering F3-1 (P1) is as low as 4.11 eV at its few points, so the single shift's 4.15 eV is too high.

The shift rests on HSE06. Another hybrid can give another gap, which the error bars don't cover.

The exciton's radius is too small for the hydrogen model, so its binding is only a rough size.

Local fields differ between the axes, so they can change the birefringence by far more than its error bar here. A self-consistent response to a field includes them, and this spectrum doesn't.

The search for the band edges in F3-1 (P1) left out the ground state's mesh and the spectrum's coarser one. With them r²SCAN+rVV10's least direct gap is 3.52 eV, not 3.60 (2% narrower). After the shift that is 4.08 eV. The spectra and the other values, such as the onset, the colour and any mean, solar efficiency or gap with spin–orbit coupling, keep the first edges.

VASP, r²SCAN+rVV10's band edges in F3-1 (P1) on each set of k-points (eV; the other values and the pictures go by the last two sets alone)

| k-points | Valence top | Conduction bottom | Gap | Least direct gap |
| --- | --- | --- | --- | --- |
| the ground state's 3×2×2 | 2.419 at (0, 0, 0.5) | 5.909 at (0.333, 0, 0) | 3.490 | 3.524 at (0, 0, 0.5) |
| the spectrum's coarser 3×3×2 | 2.436 at (0, 0.333, 0.5) | 5.909 at (0.333, 0, 0) | 3.474 | 3.524 at (0, 0, 0.5) |
| its finer 4×4×3 | 2.415 at (0, -0.25, 0.333) | 5.830 at (0.5, 0, 0) | 3.416 | 3.598 at (0, 0, 0.333) |
| its further single points | 2.424 at (0, -0.333, 0.333) | 5.830 at (0.5, 0, 0) | 3.406 | 3.598 at (0, 0, 0.333) |
| all together | 2.436 | 5.830 | 3.395 | 3.524 |



Further known sources of error: the limited number of empty bands; the mesh of k-points or wave vectors.

## Carrier masses of Ca5Mg4H14S2 (F3)

The bands are VASP's, in r²SCAN, with a Hubbard U where the polymorph has one.

The values are those of one ordering, F3-1, which stands for 64% of the polymorph at 300 K. The other orderings are left out, and so is the scattering by disorder.

### The bands

The cell, in Å, is the one relaxed in r²SCAN+rVV10, with 50 atoms. Tensors below are in its Cartesian frame, directions in square brackets are the nearest short multiples of its vectors, within 8°, and k-points are fractions of its reciprocal vectors.

```
    7.3213     0.0024     0.0140
    1.8787     8.6981     0.0103
    1.9835     1.3721     9.4448
```

The density was found in r²SCAN without spin–orbit coupling, in VASP, with plane waves to 500 eV on a 4×3×3 mesh. rVV10, which serves the forces, is left out.

VASP printed these iterations, with the energy, its change and the residuals:

```
       N       E                     dE             d eps       ncg     rms          rms(c)
DAV:   1    -0.318069722604E+03   -0.31807E+03   -0.60596E+00  5776   0.846E+00    0.232E+00
DAV:   2    -0.318088573808E+03   -0.18851E-01   -0.41339E-01  8320   0.343E+00    0.185E+00
DAV:   3    -0.318075581863E+03    0.12992E-01   -0.34690E-02  8600   0.773E-01    0.144E+00
DAV:   4    -0.318070227318E+03    0.53545E-02   -0.14226E-02  8240   0.373E-01    0.390E-01
DAV:   5    -0.318070032515E+03    0.19480E-03   -0.48626E-03  8208   0.208E-01    0.918E-02
DAV:   6    -0.318070036922E+03   -0.44072E-05   -0.52670E-04  6712   0.900E-02    0.588E-02
DAV:   7    -0.318070043567E+03   -0.66445E-05   -0.14243E-04  4816   0.430E-02    0.321E-02
DAV:   8    -0.318070031728E+03    0.11839E-04   -0.18518E-05  3936   0.287E-02    0.201E-02
DAV:   9    -0.318070028004E+03    0.37236E-05   -0.16609E-05  3856   0.226E-02
   1 F= -.31807003E+03 E0= -.31807003E+03  d E =-.372287E-30
```

Transport needs the bands' slopes within a few kT of each edge, which a uniform mesh smooths over where a valley is narrow. So the levels were found on a 6×6×6 mesh, and its spacing was then halved, up to three times, wherever a band bends sharply near an edge. That gave 202 distinct k-points, 112 of them on the uniform mesh. 13 valence and 9 conduction bands come within 1.2 eV of the edges, and BoltzTraP2 fitted each by a Fourier series that reaches 105 Å in real space. The density, the levels and the fit took 3884 s on 16 CPUs (AMD EPYC).

These are the levels in eV that VASP returned at the 160 k-points that come nearest to either edge, with the nearest first. V1 is the highest valence level and C1 the lowest conduction level.

| k | V3 | V2 | V1 | C1 | C2 | C3 |
| --- | --- | --- | --- | --- | --- | --- |
| (0.5, 0, 0) | 1.8644 | 1.9262 | 2.1886 | 5.8690 | 6.2678 | 6.3430 |
| (0.5, 0.083, 0.083) | 1.8969 | 1.9481 | 2.1987 | 5.8700 | 6.2621 | 6.3718 |
| (0.5, 0.083, 0.167) | 1.9027 | 1.9784 | 2.2235 | 5.8703 | 6.2642 | 6.4333 |
| (0.5, 0, 0.083) | 1.8735 | 1.9492 | 2.1957 | 5.8715 | 6.2642 | 6.3772 |
| (0, 0.167, 0.5) | 2.0428 | 2.2191 | 2.4474 | 6.0302 | 6.3522 | 6.4389 |
| (0.417, 0.083, 0.167) | 1.8981 | 1.9779 | 2.2177 | 5.8748 | 6.3334 | 6.4544 |
| (0.417, 0.083, 0.083) | 1.8873 | 1.9590 | 2.1989 | 5.8775 | 6.3269 | 6.3851 |
| (0, 0.333, 0.5) | 2.0672 | 2.1842 | 2.4435 | 6.1403 | 6.2995 | 6.4935 |
| (0.5, 0.083, 0) | 1.8882 | 1.9354 | 2.1848 | 5.8784 | 6.2729 | 6.3426 |
| (0.083, 0.25, 0.5) | 2.0147 | 2.2041 | 2.4427 | 6.0791 | 6.3042 | 6.4286 |
| (0.5, 0.167, 0.167) | 1.9383 | 1.9950 | 2.2259 | 5.8791 | 6.2582 | 6.4219 |
| (0.5, 0, 0.167) | 1.8714 | 1.9854 | 2.2135 | 5.8797 | 6.2736 | 6.4470 |
| (0.5, 0.083, 0.25) | 1.9150 | 1.9995 | 2.2477 | 5.8811 | 6.2876 | 6.4730 |
| (0.083, 0.333, 0.5) | 2.0381 | 2.1857 | 2.4384 | 6.1402 | 6.2853 | 6.4480 |
| (0.417, 0.167, 0.167) | 1.9174 | 1.9990 | 2.2181 | 5.8832 | 6.3118 | 6.4518 |
| (0.417, 0, 0.083) | 1.8671 | 1.9535 | 2.1932 | 5.8852 | 6.3229 | 6.3900 |
| (0.5, 0.167, 0.25) | 1.9517 | 2.0120 | 2.2563 | 5.8852 | 6.2718 | 6.4554 |
| (0.5, 0.167, 0.083) | 1.9266 | 1.9790 | 2.1946 | 5.8872 | 6.2662 | 6.3657 |
| (0.417, 0, 0.167) | 1.8794 | 1.9739 | 2.2078 | 5.8879 | 6.3502 | 6.4593 |
| (0, 0.333, −0.333) | 2.0558 | 2.1779 | 2.4328 | 6.1985 | 6.3056 | 6.4841 |
| (0.417, 0, 0) | 1.8907 | 1.9425 | 2.1873 | 5.8901 | 6.2778 | 6.3847 |
| (0.417, 0.083, 0) | 1.9055 | 1.9501 | 2.1865 | 5.8906 | 6.2935 | 6.3829 |
| (0.5, 0.083, −0.083) | 1.8804 | 1.9607 | 2.1866 | 5.8918 | 6.2728 | 6.3835 |
| (0.417, 0.167, 0.083) | 1.9255 | 1.9748 | 2.1930 | 5.8919 | 6.3235 | 6.3839 |
| (0.5, 0, 0.25) | 1.8826 | 2.0071 | 2.2332 | 5.8935 | 6.3022 | 6.4963 |
| (0, 0, 0.5) | 2.0354 | 2.2249 | 2.4270 | 5.9795 | 6.3976 | 6.4294 |
| (0.417, 0, −0.083) | 1.8928 | 1.9792 | 2.1948 | 5.9007 | 6.2450 | 6.4201 |
| (0.167, 0.333, −0.417) | 1.9947 | 2.1868 | 2.4201 | 6.1558 | 6.2759 | 6.4120 |
| (0.083, 0.25, 0.417) | 2.0179 | 2.1786 | 2.4185 | 6.0741 | 6.3159 | 6.4561 |
| (0.5, 0.167, 0.333) | 1.9764 | 2.0220 | 2.2738 | 5.9036 | 6.3021 | 6.4643 |
| (0.5, 0.25, 0.25) | 1.9617 | 2.0546 | 2.2575 | 5.9042 | 6.2539 | 6.4473 |
| (0.167, 0.333, 0.5) | 1.9939 | 2.1720 | 2.4168 | 6.1299 | 6.2881 | 6.4426 |
| (0.167, −0.333, 0.5) | 2.0913 | 2.1746 | 2.4163 | 6.1878 | 6.3478 | 6.5628 |
| (0.5, 0.25, 0.167) | 1.9419 | 2.0416 | 2.2225 | 5.9053 | 6.2524 | 6.4123 |
| (0.167, 0.417, −0.417) | 2.0675 | 2.1800 | 2.4157 | 6.2161 | 6.2640 | 6.4482 |
| (0.5, 0.167, 0) | 1.9157 | 1.9703 | 2.1773 | 5.9064 | 6.2837 | 6.3395 |
| (0.5, 0.083, −0.167) | 1.8643 | 1.9952 | 2.2008 | 5.9072 | 6.2847 | 6.4603 |
| (0.167, 0.25, 0.5) | 1.9692 | 2.1830 | 2.4113 | 6.0756 | 6.2900 | 6.4359 |
| (0.417, −0.083, 0) | 1.9022 | 1.9495 | 2.1776 | 5.9102 | 6.2673 | 6.3849 |
| (0.417, −0.083, −0.083) | 1.9292 | 1.9658 | 2.1942 | 5.9102 | 6.2340 | 6.4065 |
| (0.5, 0, 0.333) | 1.9210 | 2.0128 | 2.2466 | 5.9103 | 6.3394 | 6.5122 |
| (0.417, 0.083, −0.083) | 1.8921 | 1.9898 | 2.1860 | 5.9105 | 6.2603 | 6.4315 |
| (0.167, −0.167, 0.5) | 1.9868 | 2.1858 | 2.4097 | 6.0770 | 6.3513 | 6.5207 |
| (0.417, 0.25, 0.25) | 1.9525 | 2.0457 | 2.2386 | 5.9117 | 6.2738 | 6.4749 |
| (0.417, 0.167, 0) | 1.9426 | 1.9609 | 2.1753 | 5.9128 | 6.3042 | 6.3802 |
| (0.417, −0.083, 0.083) | 1.8723 | 1.9638 | 2.1803 | 5.9143 | 6.3183 | 6.3984 |
| (0.167, 0.417, 0.5) | 2.0757 | 2.1652 | 2.4061 | 6.1859 | 6.2841 | 6.4784 |
| (0.083, 0.333, 0.417) | 2.0513 | 2.1572 | 2.4055 | 6.1331 | 6.3005 | 6.4725 |
| (0.417, 0, −0.167) | 1.8778 | 2.0240 | 2.2145 | 5.9159 | 6.2387 | 6.4597 |
| (0.417, −0.083, −0.167) | 1.9193 | 2.0091 | 2.2257 | 5.9165 | 6.2276 | 6.4370 |
| (0.5, 0.25, 0.333) | 1.9902 | 2.0653 | 2.2795 | 5.9174 | 6.2734 | 6.4567 |
| (0, 0.167, −0.333) | 2.0407 | 2.1982 | 2.4008 | 6.0677 | 6.3474 | 6.4484 |
| (0.167, 0.333, −0.333) | 2.0041 | 2.1838 | 2.3997 | 6.1872 | 6.2661 | 6.4123 |
| (0.417, −0.083, 0.167) | 1.8767 | 1.9835 | 2.1958 | 5.9217 | 6.3623 | 6.4672 |
| (0.5, 0.25, 0.083) | 1.9339 | 2.0240 | 2.1898 | 5.9225 | 6.2699 | 6.3554 |
| (0, 0.5, 0.5) | 2.1288 | 2.1862 | 2.3966 | 6.2110 | 6.2782 | 6.5595 |
| (0.417, 0.25, 0.333) | 2.0038 | 2.0614 | 2.2589 | 5.9267 | 6.2731 | 6.4709 |
| (0, 0.167, 0.333) | 2.0470 | 2.1698 | 2.3938 | 6.0446 | 6.3833 | 6.4336 |
| (0.167, 0.167, 0.5) | 1.9628 | 2.1895 | 2.3932 | 6.0313 | 6.2923 | 6.4622 |
| (0.5, 0.167, −0.083) | 1.9048 | 1.9797 | 2.1796 | 5.9300 | 6.2801 | 6.3874 |
| (0.5, 0, 0.5) | 1.9744 | 2.0093 | 2.2515 | 5.9301 | 6.3796 | 6.5489 |
| (0.417, −0.083, −0.25) | 1.9204 | 2.0362 | 2.2579 | 5.9302 | 6.2440 | 6.4566 |
| (0.167, 0.5, 0.5) | 2.1198 | 2.1873 | 2.3901 | 6.2287 | 6.2907 | 6.5101 |
| (0.417, −0.167, −0.167) | 1.9809 | 2.0016 | 2.2283 | 5.9323 | 6.2239 | 6.4177 |
| (0.167, −0.167, −0.333) | 1.9793 | 2.1581 | 2.3876 | 6.0791 | 6.3236 | 6.4912 |
| (0.25, 0.417, −0.417) | 2.0167 | 2.1601 | 2.3873 | 6.1551 | 6.2797 | 6.4625 |
| (0.417, 0, −0.25) | 1.8793 | 2.0494 | 2.2382 | 5.9340 | 6.2540 | 6.4752 |
| (0.167, 0.25, 0.417) | 1.9797 | 2.1569 | 2.3870 | 6.0649 | 6.3079 | 6.4709 |
| (0.5, 0.333, 0.25) | 1.9614 | 2.0829 | 2.2545 | 5.9353 | 6.2368 | 6.4456 |
| (0.167, −0.333, 0.333) | 2.0576 | 2.1409 | 2.3849 | 6.2354 | 6.3649 | 6.5597 |
| (0.417, −0.167, −0.083) | 1.9498 | 1.9983 | 2.1870 | 5.9364 | 6.2327 | 6.3900 |
| (0, 0.5, 0) | 2.0062 | 2.0457 | 2.3843 | 6.3241 | 6.3864 | 6.4508 |
| (0.5, 0.333, 0.333) | 1.9956 | 2.0941 | 2.2803 | 5.9369 | 6.2507 | 6.4554 |
| (0.167, 0.333, 0.417) | 2.0139 | 2.1439 | 2.3830 | 6.1162 | 6.3054 | 6.4822 |
| (0.333, 0, 0.167) | 1.9467 | 1.9843 | 2.1995 | 5.9382 | 6.4333 | 6.4968 |
| (0.167, 0.5, −0.333) | 2.1080 | 2.1876 | 2.3821 | 6.2247 | 6.3231 | 6.4829 |
| (0.333, 0.167, 0.167) | 1.9488 | 2.0078 | 2.2090 | 5.9391 | 6.3572 | 6.4736 |
| (0, 0.5, 0.083) | 2.0280 | 2.0500 | 2.3819 | 6.3170 | 6.3881 | 6.4636 |
| (0.417, −0.167, −0.25) | 1.9819 | 2.0262 | 2.2699 | 5.9400 | 6.2371 | 6.4414 |
| (0.417, 0.167, −0.083) | 1.9160 | 2.0003 | 2.1723 | 5.9405 | 6.2696 | 6.4354 |
| (0, 0, 0.333) | 2.0395 | 2.1984 | 2.3805 | 6.0063 | 6.3932 | 6.4383 |
| (0, 0.417, −0.083) | 2.0365 | 2.0639 | 2.3798 | 6.2997 | 6.3433 | 6.4993 |
| (0.25, 0.333, −0.417) | 1.9676 | 2.1556 | 2.3793 | 6.1211 | 6.2778 | 6.4179 |
| (0.25, 0.417, 0.5) | 2.0363 | 2.1475 | 2.3773 | 6.1272 | 6.3082 | 6.4935 |
| (0.083, 0.5, −0.083) | 2.0017 | 2.0784 | 2.3772 | 6.2892 | 6.3999 | 6.4626 |
| (0.25, 0.333, 0.5) | 1.9842 | 2.1434 | 2.3768 | 6.0948 | 6.2962 | 6.4423 |
| (0, 0.5, 0.167) | 2.0525 | 2.0758 | 2.3756 | 6.2970 | 6.3878 | 6.4943 |
| (0, 0.333, −0.167) | 2.0433 | 2.1172 | 2.3749 | 6.2460 | 6.2961 | 6.5412 |
| (0.083, 0.5, 0) | 1.9889 | 2.0522 | 2.3748 | 6.3021 | 6.4041 | 6.4464 |
| (0.5, 0.333, 0.167) | 1.9405 | 2.0678 | 2.2182 | 5.9467 | 6.2435 | 6.4024 |
| (0.333, 0, 0) | 1.9049 | 1.9857 | 2.1906 | 5.9470 | 6.3112 | 6.4840 |
| (0.417, 0.333, 0.25) | 1.9638 | 2.0549 | 2.2301 | 5.9470 | 6.2454 | 6.4817 |
| (0.083, −0.417, 0.083) | 2.0151 | 2.0417 | 2.3731 | 6.3199 | 6.3722 | 6.4680 |
| (0.417, −0.167, 0) | 1.9093 | 1.9943 | 2.1683 | 5.9484 | 6.2654 | 6.3773 |
| (0.5, 0.333, 0.417) | 2.0276 | 2.1043 | 2.2888 | 5.9488 | 6.2827 | 6.4563 |
| (0.167, 0, 0.5) | 1.9791 | 2.1898 | 2.3721 | 6.0053 | 6.3310 | 6.4916 |
| (0, 0.5, 0.333) | 2.1169 | 2.1631 | 2.3720 | 6.2377 | 6.3349 | 6.5405 |
| (0.417, 0.333, 0.333) | 2.0154 | 2.0724 | 2.2590 | 5.9509 | 6.2460 | 6.4792 |
| (0.5, 0.25, 0) | 1.9299 | 2.0014 | 2.1767 | 5.9516 | 6.2860 | 6.3325 |
| (0.5, 0.167, −0.167) | 1.8945 | 2.0036 | 2.1956 | 5.9517 | 6.2882 | 6.4592 |
| (0.5, 0.167, 0.5) | 2.0123 | 2.0296 | 2.2661 | 5.9527 | 6.3667 | 6.4606 |
| (0.5, 0.417, 0.417) | 2.0320 | 2.1037 | 2.2913 | 5.9531 | 6.2859 | 6.4437 |
| (0.083, 0.5, 0.083) | 1.9914 | 2.0492 | 2.3677 | 6.3070 | 6.4040 | 6.4558 |
| (0.167, −0.333, −0.333) | 2.1035 | 2.1462 | 2.3673 | 6.1581 | 6.3664 | 6.5276 |
| (0.5, 0.5, 0.5) | 2.0469 | 2.0992 | 2.2940 | 5.9539 | 6.3324 | 6.4250 |
| (0.083, 0.417, −0.083) | 2.0130 | 2.0956 | 2.3669 | 6.2639 | 6.3420 | 6.5004 |
| (0.333, 0.167, 0.333) | 2.0161 | 2.0607 | 2.2494 | 5.9564 | 6.3226 | 6.4684 |
| (0.333, 0, 0.333) | 1.9905 | 2.0458 | 2.2252 | 5.9572 | 6.4254 | 6.4999 |
| (0.5, 0.417, 0.333) | 2.0005 | 2.0958 | 2.2776 | 5.9593 | 6.2455 | 6.4476 |
| (0.417, −0.25, −0.25) | 2.0045 | 2.0675 | 2.2731 | 5.9600 | 6.2343 | 6.4343 |
| (0.417, −0.25, −0.167) | 1.9745 | 2.0664 | 2.2263 | 5.9605 | 6.2282 | 6.4031 |
| (0, 0.417, 0) | 2.0086 | 2.0532 | 2.3599 | 6.2999 | 6.3514 | 6.4705 |
| (0.083, −0.417, 0) | 1.9921 | 2.0409 | 2.3589 | 6.3107 | 6.3837 | 6.4390 |
| (0, 0.333, 0.333) | 2.0831 | 2.1293 | 2.3578 | 6.1467 | 6.3472 | 6.4845 |
| (0.167, 0.5, −0.167) | 2.0365 | 2.1269 | 2.3565 | 6.2395 | 6.3781 | 6.4954 |
| (0.167, 0, −0.333) | 1.9614 | 2.1864 | 2.3552 | 6.0342 | 6.2908 | 6.4824 |
| (0.333, 0.167, 0) | 1.9312 | 2.0073 | 2.1694 | 5.9669 | 6.3297 | 6.4466 |
| (0.167, 0.167, −0.333) | 1.9805 | 2.1910 | 2.3539 | 6.0763 | 6.2543 | 6.4674 |
| (0.167, 0.5, −0.083) | 1.9864 | 2.0898 | 2.3519 | 6.2543 | 6.3849 | 6.4634 |
| (0.5, 0.333, 0.5) | 2.0363 | 2.1136 | 2.2831 | 5.9699 | 6.3145 | 6.4334 |
| (0.167, −0.417, 0.083) | 1.9994 | 2.0210 | 2.3481 | 6.2998 | 6.3759 | 6.4609 |
| (0.5, 0.167, −0.333) | 1.9532 | 2.0283 | 2.2377 | 5.9741 | 6.3446 | 6.4570 |
| (0.333, 0, −0.167) | 1.8776 | 2.0736 | 2.2238 | 5.9756 | 6.2480 | 6.4805 |
| (0.417, −0.25, −0.083) | 1.9424 | 2.0534 | 2.1879 | 5.9759 | 6.2402 | 6.3706 |
| (0.167, 0.5, 0) | 1.9755 | 2.0535 | 2.3451 | 6.2630 | 6.3978 | 6.4453 |
| (0.083, 0.417, 0) | 2.0072 | 2.0675 | 2.3421 | 6.2607 | 6.3542 | 6.4832 |
| (0.167, −0.167, 0.333) | 1.9941 | 2.1470 | 2.3413 | 6.0959 | 6.3954 | 6.5671 |
| (0.333, −0.333, 0.5) | 2.0869 | 2.1323 | 2.3399 | 6.0986 | 6.3421 | 6.5032 |
| (0.167, −0.333, 0.167) | 2.0098 | 2.0588 | 2.3391 | 6.2659 | 6.3706 | 6.5040 |
| (0.167, −0.417, 0) | 1.9721 | 2.0413 | 2.3390 | 6.2873 | 6.3698 | 6.4519 |
| (0.167, 0.167, 0.333) | 1.9822 | 2.1321 | 2.3368 | 6.0269 | 6.3412 | 6.5065 |
| (0.333, 0.5, −0.333) | 2.0157 | 2.1509 | 2.3360 | 6.1100 | 6.2506 | 6.4786 |
| (0.333, 0.5, 0.5) | 2.0676 | 2.1458 | 2.3349 | 6.0650 | 6.3324 | 6.4921 |
| (0.5, 0.5, 0.333) | 2.0158 | 2.1010 | 2.2687 | 5.9865 | 6.2539 | 6.4268 |
| (0.167, 0.5, 0.083) | 1.9881 | 2.0321 | 2.3346 | 6.2620 | 6.4091 | 6.4506 |
| (0.417, −0.333, −0.333) | 2.0278 | 2.1178 | 2.3053 | 5.9887 | 6.2519 | 6.4567 |
| (0.167, 0.417, −0.083) | 1.9922 | 2.0993 | 2.3322 | 6.2306 | 6.3460 | 6.4740 |
| (0.333, −0.333, −0.333) | 2.0608 | 2.1360 | 2.3320 | 6.0845 | 6.2580 | 6.4783 |
| (0.333, 0, 0.5) | 1.9743 | 2.0883 | 2.2695 | 5.9931 | 6.3433 | 6.4671 |
| (0.333, 0.333, 0.5) | 2.0077 | 2.1160 | 2.3278 | 6.0460 | 6.2779 | 6.4295 |
| (0.167, 0.333, −0.167) | 2.0065 | 2.1318 | 2.3262 | 6.2122 | 6.2736 | 6.4879 |
| (0.417, −0.417, −0.417) | 2.0447 | 2.1343 | 2.3157 | 5.9963 | 6.2942 | 6.4638 |
| (0.417, −0.333, −0.417) | 2.0520 | 2.1205 | 2.3147 | 5.9964 | 6.2945 | 6.4674 |
| (0.333, −0.167, −0.333) | 1.9790 | 2.0886 | 2.3245 | 6.0377 | 6.2583 | 6.4535 |
| (0.167, 0.333, 0.333) | 2.0408 | 2.1048 | 2.3213 | 6.1149 | 6.3259 | 6.4971 |
| (0.167, 0.5, 0.167) | 2.0174 | 2.0559 | 2.3212 | 6.2545 | 6.3976 | 6.4836 |
| (0.417, −0.25, 0) | 1.9199 | 2.0203 | 2.1820 | 6.0005 | 6.2672 | 6.3585 |
| (0.333, −0.167, 0.5) | 2.0138 | 2.0921 | 2.3190 | 6.0520 | 6.3521 | 6.4881 |
| (0.167, 0.5, 0.333) | 2.0953 | 2.1789 | 2.3169 | 6.2320 | 6.3485 | 6.5090 |
| (0.333, 0.167, 0.5) | 1.9965 | 2.0950 | 2.2815 | 6.0046 | 6.2978 | 6.4315 |
| (0.333, 0, −0.333) | 1.8932 | 2.1093 | 2.2752 | 6.0055 | 6.2614 | 6.4639 |
| (0.417, −0.417, −0.333) | 2.0143 | 2.1315 | 2.3055 | 6.0059 | 6.2483 | 6.4602 |
| (0.5, 0.333, 0) | 1.9411 | 2.0119 | 2.1824 | 6.0103 | 6.2657 | 6.3218 |
| (0.333, 0.333, 0.333) | 2.0291 | 2.0729 | 2.2569 | 6.0104 | 6.2599 | 6.4943 |
| (0.167, 0, 0.333) | 1.9844 | 2.1529 | 2.3077 | 6.0114 | 6.3921 | 6.5199 |
| (0.333, −0.167, −0.167) | 1.9825 | 2.0368 | 2.2375 | 6.0124 | 6.2304 | 6.4385 |
| (0.25, −0.417, 0.083) | 1.9565 | 2.0033 | 2.3082 | 6.2543 | 6.3219 | 6.4499 |
| (0.333, 0.167, −0.167) | 1.8962 | 2.0923 | 2.1802 | 6.0153 | 6.2552 | 6.5076 |
| (0.333, 0.333, −0.333) | 1.9573 | 2.1187 | 2.3058 | 6.1076 | 6.2366 | 6.4114 |
| (0.333, 0.333, 0.167) | 2.0004 | 2.0173 | 2.1637 | 6.0159 | 6.2905 | 6.4501 |

BoltzTraP2 returned 2.4565 eV for the valence band's top and 5.8646 eV for the conduction band's bottom. Their difference is a gap of 3.408 eV, against 3.406 eV in the run that relaxed the cell, which had rVV10 and other settings. A semilocal gap is too narrow, and a hybrid functional widens it by mixing in exact exchange. In separate runs in our DFT code, the dielectric-dependent hybrid of r²SCAN made this state's gap 1.473 eV wider than r²SCAN did, so for transport the two sides were moved that much further apart. That matters only for carriers that heat excites across it, and leaves the masses as they are.

A series can swing between its points, so 40 further k-points beside the edges were calculated and kept out of the fit:

| k | V1 calculated | V1 fitted | C1 calculated | C1 fitted |
| --- | --- | --- | --- | --- |
| (0.005, −0.012, 0.493) | 2.4269 | 2.4270 | 5.9800 | 5.9799 |
| (−0.026, −0.009, −0.481) | 2.4245 | 2.4246 | 5.9805 | 5.9803 |
| (−0.016, 0.032, 0.453) | 2.4253 | 2.4254 | 5.9840 | 5.9844 |
| (−0.068, 0.059, −0.462) | 2.4169 | 2.4171 | 5.9972 | 5.9956 |
| (0.005, 0.155, 0.493) | 2.4452 | 2.4451 | 6.0226 | 6.0227 |
| (−0.026, 0.158, −0.481) | 2.4449 | 2.4453 | 6.0314 | 6.0308 |
| (−0.016, 0.199, 0.453) | 2.4465 | 2.4467 | 6.0489 | 6.0483 |
| (−0.068, 0.226, −0.462) | 2.4467 | 2.4485 | 6.0893 | 6.0899 |
| (0.005, 0.322, 0.493) | 2.4449 | 2.4453 | 6.1306 | 6.1302 |
| (−0.026, 0.325, −0.481) | 2.4469 | 2.4469 | 6.1430 | 6.1437 |
| (−0.016, 0.365, 0.453) | 2.4208 | 2.4198 | 6.1533 | 6.1573 |
| (−0.068, 0.392, −0.462) | 2.4227 | 2.4197 | 6.2010 | 6.2032 |
| (0.005, 0.322, −0.341) | 2.4349 | 2.4354 | 6.1850 | 6.1868 |
| (−0.026, 0.325, −0.315) | 2.4253 | 2.4257 | 6.2044 | 6.2063 |
| (−0.016, 0.365, −0.38) | 2.4353 | 2.4327 | 6.2071 | 6.2027 |
| (−0.068, 0.392, −0.295) | 2.4066 | 2.4037 | 6.2831 | 6.2635 |
| (0.171, 0.322, 0.493) | 2.4135 | 2.4135 | 6.1189 | 6.1188 |
| (0.14, 0.325, −0.481) | 2.4294 | 2.4294 | 6.1344 | 6.1345 |
| (0.15, 0.365, 0.453) | 2.4023 | 2.4020 | 6.1474 | 6.1469 |
| (0.099, 0.392, −0.462) | 2.4305 | 2.4293 | 6.1938 | 6.1931 |
| (−0.495, −0.012, −0.007) | 2.1887 | 2.1887 | 5.8690 | 5.8690 |
| (0.474, −0.009, 0.019) | 2.1884 | 2.1885 | 5.8713 | 5.8713 |
| (0.484, 0.032, −0.047) | 2.1892 | 2.1891 | 5.8746 | 5.8746 |
| (0.432, 0.059, 0.038) | 2.1915 | 2.1912 | 5.8766 | 5.8766 |
| (−0.495, −0.012, 0.159) | 2.2100 | 2.2100 | 5.8824 | 5.8824 |
| (0.474, −0.009, 0.185) | 2.2155 | 2.2157 | 5.8817 | 5.8818 |
| (0.484, 0.032, 0.12) | 2.2057 | 2.2058 | 5.8679 | 5.8679 |
| (0.432, 0.059, 0.205) | 2.2256 | 2.2249 | 5.8748 | 5.8749 |
| (−0.495, 0.155, −0.007) | 2.1774 | 2.1773 | 5.9043 | 5.9043 |
| (0.474, 0.158, 0.019) | 2.1811 | 2.1812 | 5.8941 | 5.8941 |
| (0.484, 0.199, −0.047) | 2.1749 | 2.1750 | 5.9346 | 5.9348 |
| (0.432, 0.226, 0.038) | 2.1734 | 2.1713 | 5.9229 | 5.9224 |
| (−0.495, 0.155, 0.159) | 2.2234 | 2.2234 | 5.8785 | 5.8784 |
| (0.474, 0.158, 0.185) | 2.2312 | 2.2311 | 5.8723 | 5.8723 |
| (0.484, 0.199, 0.12) | 2.2052 | 2.2051 | 5.8880 | 5.8880 |
| (0.432, 0.226, 0.205) | 2.2290 | 2.2284 | 5.8946 | 5.8946 |
| (−0.495, 0.155, 0.326) | 2.2727 | 2.2729 | 5.9020 | 5.9021 |
| (0.474, 0.158, 0.352) | 2.2679 | 2.2666 | 5.9034 | 5.9036 |
| (0.484, 0.199, 0.286) | 2.2642 | 2.2641 | 5.8930 | 5.8929 |
| (0.432, 0.226, 0.371) | 2.2652 | 2.2646 | 5.9261 | 5.9260 |

Over all the bands, weighted by how near each level is to its edge, the root mean square miss is 1.5 meV. The series overshoots the calculated edges by 9 meV at most.

### Valleys and band edges

A valley is a minimum of a band's distance from the gap. Minima with a barrier of under 15 meV between them count as one valley, which is placed at a point of symmetry if it holds one, and its depth is that of its lowest point. These lie within 0.3 eV of their edge. Copies are those that symmetry makes, less any that are joined in that way, and more copies or bands hold more carriers at the same energy.

| Carriers | k | Depth (eV) | Copies | Bands |
| --- | --- | --- | --- | --- |
| holes | (−0.017, 0.25, −0.479) | 0.000 | 2 | 1 |
| holes | (0, 0, 0.5) | 0.231 | 1 | 1 |
| electrons | (0.5, 0, 0) | 0.000 | 1 | 1 |
| electrons | (0, 0, 0.5) | 0.115 | 1 | 1 |

The highest valence band is 0.32 eV wide among the calculated points, and the lowest conduction band 0.46 eV.

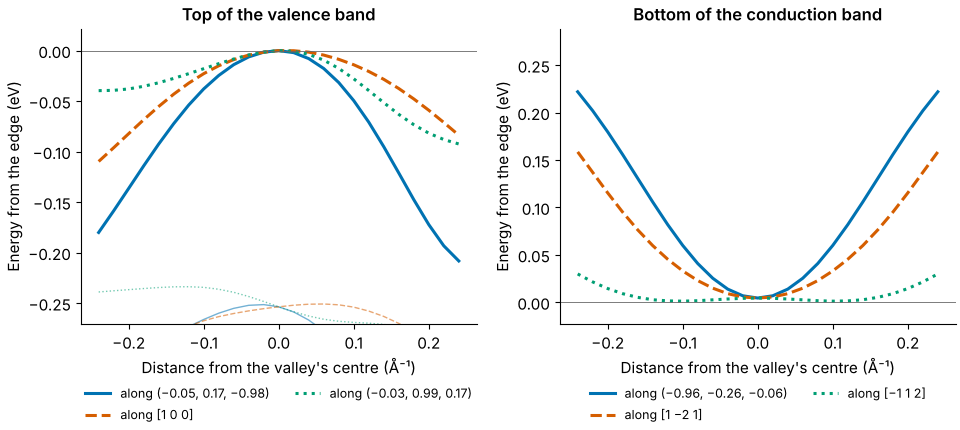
The interpolated bands of Ca5Mg4H14S2 (F3) near each edge, in r²SCAN, along the three principal axes of that side's conductivity. Thick lines are the band at the edge, and thin ones any of the next three that come into view. The two panels have their own scales.

The band at the holes' edge, in eV from that edge, through k = (−0.017, 0.25, −0.479):

| Distance (Å⁻¹) | Along (−0.05, 0.17, −0.98) | Along [1 0 0] | Along (−0.03, 0.99, 0.17) |
| --- | --- | --- | --- |
| −0.24 | −0.1801 | −0.1098 | −0.0397 |
| −0.22 | −0.1587 | −0.0962 | −0.0394 |
| −0.20 | −0.1365 | −0.0823 | −0.0380 |
| −0.18 | −0.1142 | −0.0685 | −0.0354 |
| −0.16 | −0.0926 | −0.0554 | −0.0319 |
| −0.14 | −0.0724 | −0.0432 | −0.0276 |
| −0.12 | −0.0540 | −0.0323 | −0.0229 |
| −0.10 | −0.0380 | −0.0229 | −0.0180 |
| −0.08 | −0.0247 | −0.0151 | −0.0130 |
| −0.06 | −0.0140 | −0.0090 | −0.0084 |
| −0.04 | −0.0063 | −0.0045 | −0.0044 |
| −0.02 | −0.0016 | −0.0016 | −0.0015 |
| 0.00 | −0.0001 | −0.0001 | −0.0001 |
| 0.02 | −0.0021 | −0.0002 | −0.0008 |
| 0.04 | −0.0080 | −0.0016 | −0.0038 |
| 0.06 | −0.0178 | −0.0045 | −0.0095 |
| 0.08 | −0.0317 | −0.0087 | −0.0177 |
| 0.10 | −0.0496 | −0.0141 | −0.0280 |
| 0.12 | −0.0709 | −0.0207 | −0.0396 |
| 0.14 | −0.0952 | −0.0285 | −0.0516 |
| 0.16 | −0.1212 | −0.0376 | −0.0632 |
| 0.18 | −0.1476 | −0.0479 | −0.0734 |
| 0.20 | −0.1723 | −0.0591 | −0.0818 |
| 0.22 | −0.1933 | −0.0712 | −0.0881 |
| 0.24 | −0.2083 | −0.0838 | −0.0925 |

Its rise is its mean move away from the gap at ±0.04 Å⁻¹, and a parabola has m/mₑ = 3.81 eV Å² × k² over that rise. These masses are the fitted series' at this one point, and the next section's average over all the warm carriers.

| Along | Rise (meV) | Mass (mₑ) |
| --- | --- | --- |
| (−0.05, 0.17, −0.98) | 7.05 | 0.86 |
| [1 0 0] | 2.95 | 2.1 |
| (−0.03, 0.99, 0.17) | 4.00 | 1.5 |

The band at the electrons' edge, in eV from that edge, through k = (0.5, 0, 0):

| Distance (Å⁻¹) | Along (−0.96, −0.26, −0.06) | Along [1 −2 1] | Along [−1 1 2] |
| --- | --- | --- | --- |
| −0.24 | 0.2219 | 0.1585 | 0.0298 |
| −0.22 | 0.2019 | 0.1369 | 0.0214 |
| −0.20 | 0.1796 | 0.1153 | 0.0144 |
| −0.18 | 0.1556 | 0.0949 | 0.0090 |
| −0.16 | 0.1306 | 0.0763 | 0.0051 |
| −0.14 | 0.1057 | 0.0597 | 0.0026 |
| −0.12 | 0.0818 | 0.0453 | 0.0014 |
| −0.10 | 0.0599 | 0.0330 | 0.0011 |
| −0.08 | 0.0408 | 0.0228 | 0.0016 |
| −0.06 | 0.0253 | 0.0148 | 0.0025 |
| −0.04 | 0.0138 | 0.0090 | 0.0034 |
| −0.02 | 0.0068 | 0.0055 | 0.0041 |
| 0.00 | 0.0044 | 0.0044 | 0.0044 |
| 0.02 | 0.0068 | 0.0055 | 0.0041 |
| 0.04 | 0.0138 | 0.0090 | 0.0034 |
| 0.06 | 0.0253 | 0.0148 | 0.0025 |
| 0.08 | 0.0408 | 0.0228 | 0.0016 |
| 0.10 | 0.0599 | 0.0330 | 0.0011 |
| 0.12 | 0.0818 | 0.0453 | 0.0014 |
| 0.14 | 0.1057 | 0.0597 | 0.0026 |
| 0.16 | 0.1306 | 0.0763 | 0.0051 |
| 0.18 | 0.1556 | 0.0949 | 0.0090 |
| 0.20 | 0.1796 | 0.1153 | 0.0144 |
| 0.22 | 0.2019 | 0.1369 | 0.0214 |
| 0.24 | 0.2219 | 0.1585 | 0.0298 |

Its rises and masses are found in the same way.

| Along | Rise (meV) | Mass (mₑ) |
| --- | --- | --- |
| (−0.96, −0.26, −0.06) | 9.40 | 0.65 |
| [1 −2 1] | 4.60 | 1.3 |
| [−1 1 2] | −1.00 | bends towards the gap |

### Effective masses

The mass that counts for conduction averages over every valley and band that the carriers occupy. With one time τ between collisions, σ = ne²τ/m, so the calculated σ/τ and n give the tensor 1/m without any knowledge of τ.

For holes at 300 K, BoltzTraP2 returned these densities and conductivities, with σ/τ in 10¹⁶ S/(m s):

| Fermi level into the band (eV) | Holes per cm³ | xx | xy | xz | yy | yz | zz |
| --- | --- | --- | --- | --- | --- | --- | --- |
| −0.240 | 1.05×10¹⁶ | 0.0128 | 0.0000 | 0.0007 | 0.0108 | −0.0025 | 0.0253 |
| −0.220 | 2.27×10¹⁶ | 0.0278 | −0.0001 | 0.0015 | 0.0234 | −0.0055 | 0.0549 |
| −0.200 | 4.91×10¹⁶ | 0.0603 | −0.0002 | 0.0033 | 0.0506 | −0.0120 | 0.1191 |
| −0.180 | 1.06×10¹⁷ | 0.1307 | −0.0005 | 0.0073 | 0.1097 | −0.0260 | 0.2581 |
| −0.160 | 2.31×10¹⁷ | 0.2832 | −0.0010 | 0.0157 | 0.2377 | −0.0562 | 0.5592 |
| −0.140 | 4.99×10¹⁷ | 0.6133 | −0.0022 | 0.0341 | 0.5148 | −0.1218 | 1.2111 |
| −0.120 | 1.08×10¹⁸ | 1.3271 | −0.0047 | 0.0737 | 1.1135 | −0.2633 | 2.6203 |
| −0.100 | 2.33×10¹⁸ | 2.8659 | −0.0103 | 0.1593 | 2.4024 | −0.5681 | 5.6570 |
| −0.080 | 5.02×10¹⁸ | 6.1621 | −0.0225 | 0.3429 | 5.1554 | −1.2189 | 12.1563 |
| −0.060 | 1.07×10¹⁹ | 13.1306 | −0.0498 | 0.7324 | 10.9405 | −2.5860 | 25.8719 |
| −0.040 | 2.25×10¹⁹ | 27.4780 | −0.1118 | 1.5402 | 22.7081 | −5.3641 | 54.0072 |
| −0.020 | 4.57×10¹⁹ | 55.5935 | −0.2560 | 3.1484 | 45.2558 | −10.6796 | 108.7520 |
| 0.000 | 8.81×10¹⁹ | 106.3650 | −0.5894 | 6.1523 | 84.5346 | −19.9308 | 206.3890 |

Between those rows, the 1.0×10¹⁷ holes per cm³ of a net doping of 10¹⁷ have this σ/τ, in the same unit:

```
    0.1228    -0.0004     0.0068
   -0.0004     0.1031    -0.0244
    0.0068    -0.0244     0.2425
```

Dividing by ne²/mₑ = 0.2818, also in that unit, gives 1/m in 1/mₑ:

```
    0.436    -0.002     0.024
   -0.002     0.366    -0.087
    0.024    -0.087     0.861
```

Its principal masses are 1.1 along (0.05, −0.17, 0.98), 2.3 along [1 0 0] and 2.8 along (−0.03, 0.99, 0.17). The conductivity mass of grains side by side is their harmonic mean, 1.80 mₑ. The Fermi level lies 0.182 eV from the edge, inside the gap, where one parabolic band of free electrons would hold 2.23×10¹⁶ per cm³. The density-of-states mass is therefore (1.00×10¹⁷/2.23×10¹⁶)^(2/3) = 2.72 mₑ.

With four different tenths of the k-points left out of the fit, though never the two at the edges, the conductivity mass is 1.791, 1.796, 1.808 and 1.826. Its largest change, 0.022 mₑ, is taken as the error from the sampling.

For electrons at 300 K, BoltzTraP2 returned these densities and conductivities, with σ/τ in 10¹⁶ S/(m s):

| Fermi level into the band (eV) | Electrons per cm³ | xx | xy | xz | yy | yz | zz |
| --- | --- | --- | --- | --- | --- | --- | --- |
| −0.230 | 1.07×10¹⁶ | 0.0372 | 0.0062 | 0.0030 | 0.0170 | −0.0046 | 0.0092 |
| −0.210 | 2.31×10¹⁶ | 0.0807 | 0.0135 | 0.0066 | 0.0368 | −0.0100 | 0.0199 |
| −0.190 | 5.00×10¹⁶ | 0.1748 | 0.0293 | 0.0142 | 0.0798 | −0.0217 | 0.0432 |
| −0.170 | 1.08×10¹⁷ | 0.3788 | 0.0635 | 0.0308 | 0.1730 | −0.0471 | 0.0936 |
| −0.150 | 2.35×10¹⁷ | 0.8205 | 0.1375 | 0.0668 | 0.3747 | −0.1020 | 0.2027 |
| −0.130 | 5.09×10¹⁷ | 1.7759 | 0.2976 | 0.1444 | 0.8111 | −0.2207 | 0.4387 |
| −0.110 | 1.10×10¹⁸ | 3.8375 | 0.6429 | 0.3119 | 1.7529 | −0.4767 | 0.9477 |
| −0.090 | 2.37×10¹⁸ | 8.2623 | 1.3837 | 0.6703 | 3.7751 | −1.0255 | 2.0392 |
| −0.070 | 5.07×10¹⁸ | 17.6543 | 2.9544 | 1.4271 | 8.0714 | −2.1869 | 4.3518 |
| −0.050 | 1.07×10¹⁹ | 37.1406 | 6.2058 | 2.9796 | 17.0024 | −4.5821 | 9.1317 |
| −0.030 | 2.20×10¹⁹ | 75.8346 | 12.6327 | 5.9908 | 34.8076 | −9.2809 | 18.5495 |
| −0.010 | 4.32×10¹⁹ | 147.0480 | 24.3619 | 11.2768 | 67.8381 | −17.7359 | 35.6215 |
| +0.010 | 7.96×10¹⁹ | 264.3030 | 43.4119 | 19.2342 | 123.0450 | −31.1550 | 62.9870 |

Between those rows, the 1.0×10¹⁷ electrons per cm³ of a net doping of 10¹⁷ have this σ/τ, in the same unit:

```
    0.3493     0.0585     0.0284
    0.0585     0.1595    -0.0434
    0.0284    -0.0434     0.0863
```

Dividing by ne²/mₑ = 0.2818, also in that unit, gives 1/m in 1/mₑ:

```
    1.240     0.208     0.101
    0.208     0.566    -0.154
    0.101    -0.154     0.306
```

Its principal masses are 0.77 along (0.96, 0.26, 0.06), 1.6 along [−1 2 −1] and 4.9 along [−1 1 2]. The conductivity mass of grains side by side is their harmonic mean, 1.42 mₑ. The Fermi level lies 0.172 eV from the edge, inside the gap, where one parabolic band of free electrons would hold 3.22×10¹⁶ per cm³. The density-of-states mass is therefore (1.00×10¹⁷/3.22×10¹⁶)^(2/3) = 2.13 mₑ.

With four different tenths of the k-points left out of the fit, though never the two at the edges, the conductivity mass is 1.416, 1.421, 1.419 and 1.419. Its largest change, 0.0048 mₑ, is taken as the error from the sampling. BoltzTraP2's four fits and sums, for both carriers, took 16 s on 4 CPUs (Intel Xeon).

Hotter carriers reach further from the edge, where a band is no longer a parabola and other valleys begin:

| Carriers | T (K) | Lightest | Middle | Heaviest | Conductivity mass | Density-of-states mass |
| --- | --- | --- | --- | --- | --- | --- |
| holes | 300 | 1.14 | 2.30 | 2.85 | 1.80 | 2.72 |
| holes | 600 | 1.54 | 3.03 | 3.88 | 2.43 | 2.84 |
| holes | 900 | 2.12 | 4.17 | 5.13 | 3.31 | 2.91 |
| electrons | 300 | 0.768 | 1.64 | 4.95 | 1.42 | 2.13 |
| electrons | 600 | 1.09 | 2.10 | 6.02 | 1.92 | 2.22 |
| electrons | 900 | 1.52 | 2.62 | 7.23 | 2.54 | 2.28 |

### The undoped crystal

A band holds carriers as N = 2(m kT/2πħ²)^(3/2) levels at its edge would, with m the density-of-states mass above. Heat then excites nᵢ = √(N_c N_v) exp(−E_g/2kT) of each kind. The gap is 3.408 + 1.473 = 4.881 eV, with the correction from the dielectric-dependent hybrid of r²SCAN, and is kept at its value for atoms at rest. Hybrids differ in how much exact exchange they mix in, and so in the gap. In the calculation of this polymorph's optics, HSE06 widens it by 4.012 − 3.472 = 0.540 eV. That would multiply nᵢ at 300 K by exp((1.473 − 0.540) eV/2kT), which is about 6.9×10⁷, and shows how uncertain nᵢ is.

| T (K) | N_c (per cm³) | N_v (per cm³) | E_g/2kT | nᵢ (per cm³) | Fermi level above the valence top (eV) |
| --- | --- | --- | --- | --- | --- |
| 300 | 7.78×10¹⁹ | 1.12×10²⁰ | 94.40 | 9.37×10⁻²² | 2.445 |
| 600 | 2.34×10²⁰ | 3.39×10²⁰ | 47.20 | 0.892 | 2.450 |
| 900 | 4.48×10²⁰ | 6.47×10²⁰ | 31.47 | 1.16×10⁷ | 2.455 |

### The Hall effect

With one kind of carrier alone, a Hall measurement gives n/r in place of the carriers' density n. With one time between collisions, the factor r is 1 for a single parabolic band, and departs from it where bands are warped or where light and heavy carriers conduct together. The sums were taken on a mesh of 75×63×55. For each carrier, S is the sum of v²(−∂f/∂E) along an axis, in 1/mₑ, and A is that of the slopes times the band's curvature in the plane of two axes, in 1/mₑ². For a field along axis 3, r₃ = A₁₂/(S₁S₂), and likewise for the others. None is given where the carriers would have to move along an axis with a mass over 3, since they would hop. A time that changes with energy would raise r. The fit and these sums took 15 s on 16 CPUs (AMD EPYC).

For holes, axes 1, 2 and 3 lie along (−0.05, 0.17, −0.98), [1 0 0] and (−0.03, 0.99, 0.17).

| T (K) | Per cm³ | S₁ | S₂ | S₃ | A₂₃ | A₁₃ | A₁₂ | r₁ | r₂ | r₃ |
| --- | --- | --- | --- | --- | --- | --- | --- | --- | --- | --- |
| 300 | 10¹⁷ | 0.8767 | 0.4345 | 0.3511 | 0.1263 | 0.1511 | 0.3714 | 0.83 | 0.49 | 0.97 |
| 300 | 10¹⁹ | 0.8730 | 0.4337 | 0.3481 | 0.1247 | 0.1444 | 0.3692 | 0.83 | 0.48 | 0.97 |
| 300 | 10²⁰ | 0.8416 | 0.4259 | 0.3251 | 0.1130 | 0.09007 | 0.3496 | 0.82 | 0.33 | 0.98 |
| 600 | 10¹⁷ | 0.6469 | 0.3309 | 0.2579 | 0.07568 | −0.01431 | 0.2287 | 0.89 | −0.09 | 1.07 |
| 600 | 10¹⁹ | 0.6446 | 0.3299 | 0.2570 | 0.07520 | −0.01590 | 0.2273 | 0.89 | −0.10 | 1.07 |
| 600 | 10²⁰ | 0.6247 | 0.3207 | 0.2493 | 0.07096 | −0.02915 | 0.2150 | 0.89 | −0.19 | 1.07 |
| 900 | 10¹⁷ | 0.4699 | 0.2416 | 0.1953 | 0.04648 | −0.04358 | 0.1400 | 0.98 | −0.48 | 1.24 |
| 900 | 10¹⁹ | 0.4684 | 0.2409 | 0.1948 | 0.04622 | −0.04399 | 0.1393 | 0.98 | −0.48 | 1.24 |
| 900 | 10²⁰ | 0.4553 | 0.2343 | 0.1901 | 0.04394 | −0.04739 | 0.1323 | 0.99 | −0.55 | 1.24 |

For electrons, axes 1, 2 and 3 lie along (−0.96, −0.26, −0.06), [1 −2 1] and [−1 1 2].

| T (K) | Per cm³ | S₁ | S₂ | S₃ | A₂₃ | A₁₃ | A₁₂ | r₃ |
| --- | --- | --- | --- | --- | --- | --- | --- | --- |
| 300 | 10¹⁷ | 1.302 | 0.6082 | 0.2022 | 0.09473 | 0.2297 | 0.7908 | 1.00 |
| 300 | 10¹⁹ | 1.294 | 0.6041 | 0.2016 | 0.09297 | 0.2263 | 0.7801 | 1.00 |
| 300 | 10²⁰ | 1.219 | 0.5684 | 0.1951 | 0.07677 | 0.1933 | 0.6866 | 0.99 |
| 600 | 10¹⁷ | 0.9185 | 0.4704 | 0.1718 | 0.04580 | 0.09719 | 0.4356 | 1.01 |
| 600 | 10¹⁹ | 0.9131 | 0.4685 | 0.1714 | 0.04512 | 0.09534 | 0.4306 | 1.01 |
| 600 | 10²⁰ | 0.8657 | 0.4518 | 0.1677 | 0.03938 | 0.07929 | 0.3879 | 0.99 |
| 900 | 10¹⁷ | 0.6573 | 0.3725 | 0.1504 | 0.02445 | 0.03883 | 0.2474 | 1.01 |
| 900 | 10¹⁹ | 0.6541 | 0.3714 | 0.1501 | 0.02416 | 0.03801 | 0.2450 | 1.01 |
| 900 | 10²⁰ | 0.6258 | 0.3611 | 0.1478 | 0.02166 | 0.03093 | 0.2234 | 0.99 |

### Limits

A mass's error bar is its largest change when a tenth of the k-points is left out of the fit. That covers the sampling alone, and not the functional or the model. Along [−1 1 2] the electrons' mass is over 3, so their motion that way would be by hopping, and band transport's values along it aren't to be believed. No Boltzmann mobility is given. It would need the static permittivity and the elastic constants of this cell from DFT. Whether the crystal can be doped is a question for its defects.
